# Simulated properties of YbUCr2Se6, polymorph F2

The nominal charges in YbUCr2Se6 are Yb +3, U +3, Cr +3 and Se -2. A structure search gave the polymorphs and their orderings their names. “The learned potential” is the interatomic potential of that search. PET-MAD and PET-OMat are open learned potentials, and are named wherever they're used. Our DFT code, like VASP, is a plane-wave DFT code. These logs supplement a report on the compound, whose other calculations supply the inputs that aren't derived here.

F2-1, one ordering of polymorph F2, as partly relaxed in r²SCAN+rVV10 with no U, in fractional coordinates:
Pmma; a 9.315, b 3.833, c 12.015, α 90.0, β 90.0, γ 90.0
Yb 2f 0.250 0.500 0.749
U 2e 0.250 0.000 0.245
Cr 2a 0.000 0.000 0.000
Cr 2d 0.500 0.500 0.500
Se 2e 0.750 0.000 0.076
Se 4j 0.450 0.500 0.139
Se 4i 0.548 0.000 0.362
Se 2f 0.750 0.500 0.577
Yb has 8 Se at 2.84–3.10 Å; U has 8 Se at 2.88–3.12 Å; Cr has 6 Se at 2.50–2.59 Å.
By those neighbours, the Yb polyhedra share faces with one another and form chains; the U polyhedra share faces with one another and form chains; the Cr polyhedra share corners and edges with one another and form sheets. All the bonds between cations and anions together form a three-dimensional network.

F2-4, an ordering of polymorph F2, as partly relaxed in r²SCAN+rVV10 with no U, in fractional coordinates:
Pm; a 7.658, b 9.321, c 11.983, α 90.0, β 90.0, γ 90.0
Yb 1a 0.249 0.000 0.748
Yb 1a 0.501 0.000 0.246
Yb 1b 0.750 0.500 0.255
Yb 1a 0.750 0.000 0.748
U 1b 0.999 0.500 0.754
U 1a 0.998 0.000 0.247
U 1b 0.252 0.500 0.250
U 1b 0.499 0.500 0.756
Cr 2c 0.250 0.751 0.501
Cr 2c 0.999 0.249 0.000
Cr 2c 0.750 0.749 0.500
Cr 2c 0.500 0.246 0.001
Se 1a 0.249 0.000 0.422
Se 1b 0.249 0.500 0.576
Se 2c 0.002 0.299 0.362
Se 2c 0.248 0.200 0.138
Se 2c 0.249 0.701 0.862
Se 2c 0.000 0.798 0.637
Se 1a 0.000 0.000 0.923
Se 1b 0.997 0.500 0.076
Se 1a 0.750 0.000 0.422
Se 1b 0.748 0.500 0.575
Se 2c 0.498 0.300 0.362
Se 2c 0.752 0.200 0.139
Se 2c 0.750 0.701 0.862
Se 2c 0.500 0.798 0.637
Se 1a 0.499 0.000 0.922
Se 1b 0.504 0.500 0.075
Yb has 8 Se at 2.83–3.12 Å; U has 8 Se at 2.83–3.12 Å; Cr has 6 Se at 2.48–2.59 Å.
By those neighbours, the Yb polyhedra share edges and faces with one another and form chains; the U polyhedra share edges and faces with one another and form chains; the Cr polyhedra share corners and edges with one another and form sheets. All the bonds between cations and anions together form a three-dimensional network.

F2-2, an ordering of polymorph F2, as relaxed in r²SCAN+rVV10 with no U, in fractional coordinates:
Amm2; a 9.306, b 3.837, c 11.999, α 90.0, β 90.0, γ 90.0
Yb 2a 0.000 0.500 0.253
U 2b 0.500 0.000 0.247
Cr 4c 0.247 0.500 0.500
Se 2a 0.000 0.000 0.079
Se 2b 0.500 0.500 0.425
Se 4c 0.699 0.500 0.139
Se 4c 0.798 0.000 0.363
Yb has 8 Se at 2.84–3.12 Å; U has 8 Se at 2.87–3.10 Å; Cr has 6 Se at 2.49–2.59 Å.
By those neighbours, the Yb polyhedra share faces with one another and form chains; the U polyhedra share faces with one another and form chains; the Cr polyhedra share corners and edges with one another and form sheets. All the bonds between cations and anions together form a three-dimensional network.

A calculation below may use another cell or other axes, or relax the structure again.

## The Hubbard U of YbUCr2Se6, polymorph F2

Semilocal functionals spread the electrons of a partly filled d or f shell too far, because each electron partly repels itself. DFT+U adds a penalty on fractional occupations of that shell, and its strength U has to come from somewhere. Here it is calculated in two ways, in VASP 6.6.1 with r²SCAN.

The structure is state F2-2 of polymorph F2. These are its lattice vectors in Å, and its atoms with their fractional coordinates:

```
   0.0000    3.8371    0.0000
   0.0000   -1.9185   -5.9997
  -9.3057    0.0000    0.0000
1 Cr 0.9996 0.9992 0.2475
2 Cr 0.9996 0.9992 0.7525
3 Se 0.0787 0.1574 0.0000
4 Se 0.9251 0.8501 0.5000
5 Se 0.6390 0.2780 0.6989
6 Se 0.3628 0.7257 0.7978
7 Se 0.6390 0.2780 0.3011
8 Se 0.3628 0.7257 0.2022
9 Yb 0.7529 0.5059 0.0000
10 U 0.2468 0.4936 0.5000
```

### The U that matches a hybrid functional

A hybrid functional removes part of the same self-interaction error as a U does, with no parameter for each element. So one way to fix U is to ask at which value r²SCAN+U leaves the same moment on the open shell as HSE06 does. That moment measures how far the shell's electrons are shared with its neighbours. All these runs have the cell of 10 atoms, a 4×2×2 k-mesh and a cutoff of 500 eV, so that they can be compared directly. The U has Dudarev's form, in which it stands for U − J, and is the same on every open shell. Every run starts from the orbitals at U = 4 eV, directly or through its neighbours in U, and is restarted if it doesn't settle, sometimes from free atoms. The inputs shown are excerpts, and the cycles shown are the last start's last. HSE06 has PRECFOCK = Fast. In the tables of moments, ion 1 is Cr, ion 2 is Cr, ion 9 is Yb, ion 10 is U.

#### r²SCAN+U at U = 2 eV

```
DAV:  44    -0.244625816448E+03    0.41162E-04   -0.18406E-05  2835   0.273E-02    0.149E+00
DAV:  45    -0.244625816248E+03    0.20005E-06   -0.15161E-05  2700   0.701E-02
   1 F= -.24462582E+03 E0= -.24462204E+03  d E =-.756091E-02  mag=     9.1461

 magnetization (x)
# of ion       s       p       d       f       tot
    1        0.018   0.022   2.920  -0.000   2.960
    2        0.018   0.022   2.920  -0.000   2.960
    9       -0.002  -0.034   0.006   0.492   0.462
   10        0.021  -0.020   0.103   2.551   2.655
```

| Spin | Highest filled level (eV) | Lowest empty level (eV) |
| --- | --- | --- |
| 1 | 5.7966 | 5.8118 |
| 2 | 5.7980 | 5.8117 |

The number of filled bands differs between k-points. A band crosses the Fermi level on this mesh, so there is no gap.

#### r²SCAN+U at U = 4 eV

```
ENCUT = 500
LASPH = True
LMAXMIX = 6
EDIFF = 9.999999999999999e-06
ISMEAR = 0
SIGMA = 0.03
ISPIN = 2
LDAU = True
LDAUTYPE = 2
LDAUL = 2 -1 3 3
LDAUU = 4 0 4 4
LDAUJ = 0 0 0 0
METAGGA = R2SCAN
ISTART = 1
ICHARG = 0
```

```
DAV:   4    -0.241645369394E+03   -0.81437E-05   -0.11458E-05  3000   0.339E-02    0.140E-01
DAV:   5    -0.241645370332E+03   -0.93770E-06   -0.61339E-06  2415   0.112E-01
   1 F= -.24164537E+03 E0= -.24164205E+03  d E =-.664367E-02  mag=     9.5238

 magnetization (x)
# of ion       s       p       d       f       tot
    1        0.018   0.023   2.982  -0.000   3.023
    2        0.018   0.023   2.982  -0.000   3.023
    9       -0.003  -0.039   0.006   0.664   0.629
   10        0.017  -0.019   0.094   2.797   2.889
```

| Spin | Highest filled level (eV) | Lowest empty level (eV) |
| --- | --- | --- |
| 1 | 5.7301 | 5.7665 |
| 2 | 5.7523 | 5.7601 |

The number of filled bands differs between k-points. A band crosses the Fermi level on this mesh, so there is no gap.

#### r²SCAN+U at U = 6 eV

```
DAV:  31    -0.239144988790E+03   -0.24238E-04   -0.22565E-04  5010   0.492E-02    0.451E-01
DAV:  32    -0.239144994317E+03   -0.55264E-05   -0.26722E-05  3585   0.348E-02
   1 F= -.23914499E+03 E0= -.23914494E+03  d E =-.116552E-03  mag=     9.9987

 magnetization (x)
# of ion       s       p       d       f       tot
    1        0.018   0.024   3.011   0.000   3.054
    2        0.018   0.024   3.011   0.000   3.054
    9       -0.005  -0.050   0.009   0.968   0.922
   10        0.016  -0.018   0.085   2.912   2.995
```

| Spin | Highest filled level (eV) | Lowest empty level (eV) |
| --- | --- | --- |
| 1 | 5.9346 | 6.5362 |
| 2 | 5.8605 | 6.0387 |

The gap is 6.0387 − (5.9346) = 0.1041 eV.

#### r²SCAN+U at U = 8 eV

```
DAV:  14    -0.237069392846E+03   -0.50739E-04   -0.63266E-05  4350   0.799E-02    0.124E-01
DAV:  15    -0.237069400459E+03   -0.76137E-05   -0.32764E-05  3300   0.245E-02
   1 F= -.23706940E+03 E0= -.23706940E+03  d E =-.283319E-56  mag=    10.0000

 magnetization (x)
# of ion       s       p       d       f       tot
    1        0.018   0.024   3.021   0.000   3.063
    2        0.018   0.024   3.021   0.000   3.063
    9       -0.005  -0.051   0.007   0.990   0.941
   10        0.016  -0.017   0.081   2.989   3.068
```

| Spin | Highest filled level (eV) | Lowest empty level (eV) |
| --- | --- | --- |
| 1 | 5.9640 | 6.6916 |
| 2 | 5.8907 | 7.0045 |

The gap is 6.6916 − (5.9640) = 0.7276 eV.

#### r²SCAN+U at U = 10 eV

```
DAV:  14    -0.235244935812E+03   -0.19996E-04   -0.41972E-05  3690   0.850E-02    0.843E-02
DAV:  15    -0.235244934710E+03    0.11018E-05   -0.12693E-05  2745   0.717E-02
   1 F= -.23524493E+03 E0= -.23524493E+03  d E =-.192782E-53  mag=    10.0000

 magnetization (x)
# of ion       s       p       d       f       tot
    1        0.018   0.024   3.007   0.000   3.049
    2        0.018   0.024   3.007   0.000   3.049
    9       -0.005  -0.052   0.006   0.995   0.944
   10        0.016  -0.016   0.080   3.070   3.150
```

| Spin | Highest filled level (eV) | Lowest empty level (eV) |
| --- | --- | --- |
| 1 | 5.9898 | 6.9335 |
| 2 | 5.9271 | 7.0776 |

The gap is 6.9335 − (5.9898) = 0.9437 eV.

#### HSE06

```
ENCUT = 500
LASPH = True
LMAXMIX = 6
EDIFF = 3.9999999999999996e-05
ISMEAR = 0
SIGMA = 0.03
ISPIN = 2
GGA = PE
LHFCALC = True
HFSCREEN = 0.20787
PRECFOCK = Fast
ISTART = 1
ICHARG = 0
```

```
DAV:  24    -0.853526743436E+02   -0.52361E-04   -0.15803E-04  3510   0.797E-02    0.302E-01
DAV:  25    -0.853526991784E+02   -0.24835E-04   -0.13051E-04  3345   0.739E-02
   1 F= -.85352699E+02 E0= -.85352699E+02  d E =-.403064E-13  mag=     8.0000

 magnetization (x)
# of ion       s       p       d       f       tot
    1        0.015   0.020   2.902   0.000   2.936
    2        0.015   0.020   2.902   0.000   2.936
    9        0.002   0.001   0.000  -0.054  -0.051
   10        0.017  -0.005   0.079   2.001   2.092
```

| Spin | Highest filled level (eV) | Lowest empty level (eV) |
| --- | --- | --- |
| 1 | 5.9617 | 6.2556 |
| 2 | 5.7349 | 6.4440 |

The gap is 6.2556 − (5.9617) = 0.2939 eV.

The electrons didn't settle at U = 0 eV.

#### Matching

At U = 2, 4, 6, 8, 10 eV the cell's net moment isn't HSE06's 8 μB, so those runs are in another spin state, and are left out of the match.

HSE06's gap is 0.2939 eV, and the scan's gaps run from 0.0000 to 0.9437 eV. No two neighbouring runs with a gap and HSE06's spin state lie on either side of it, so the gap fixes no U.

Too few runs of the scan have HSE06's net moment for Cr to be matched.

Every Yb has under 0.3 μB in HSE06, which is too little to match.

Too few runs of the scan have HSE06's net moment for uranium to be matched.

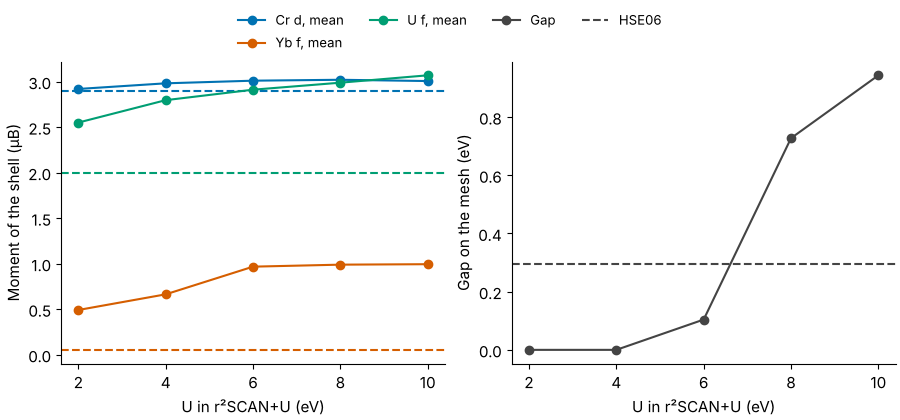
The open shell's moment (left) and the gap (right) in r²SCAN+U against U. The dashed lines are HSE06's values on the same cell and k-mesh.

### Linear response

The exact energy is straight between whole numbers of electrons, and a semilocal functional's is curved. DFT+U assumes that the same should hold for one shell. Linear response measures that curvature. The levels of one atom's shell are lowered by a small amount α, and the shell's electrons N are counted. With the density held the answer is χ₀ = dN/dα, which comes from the orbitals mixing anew, and in a metal also from their refilling. Once the density is self-consistent it is χ, which the electrons' repulsion has made smaller. Then U = 1/χ − 1/χ₀. In VASP the shift is LDAUTYPE = 3, whose LDAUU and LDAUJ lower the two spins' levels. It can't be joined with a U, so the state that answers is plain r²SCAN's. A meta-GGA's potential depends on the kinetic-energy density too, so that is held along with the density. The occupation matrices are held with them, which is why the bare count is read from the table of charges. Only the shifted atom's own answer is inverted, and not the matrix over all sites.

#### Cr (atom 2), in a cell of 10 atoms

The cell is the primitive one, which puts the shifted atom's nearest image 3.84 Å away, and the k-mesh is 8×5×3. The shifted atom is made a species of its own, so these outputs number the ions anew, with it as ion 1. Of the other Cr, ion 10 lies 4.61 Å from it.

The main lines of the ground state's input and its cycles, both from its last start if it needed several, the shell's occupation matrix for each spin, and the charges and moments:

```
ENCUT = 500
LASPH = True
LMAXMIX = 6
EDIFF = 3e-06
ISMEAR = 0
SIGMA = 0.1
ISPIN = 2
METAGGA = R2SCAN
LDAU = True
LDAUTYPE = 3
LDAUL = 2 -1 -1 -1 2
LDAUU = 0 0 0 0 0
LDAUJ = 0 0 0 0 0
ISTART = 1
ICHARG = 0
```

```
       N       E                     dE             d eps       ncg     rms          rms(c)
DAV:   1    -0.248232853222E+03   -0.24823E+03   -0.26588E-05 22456   0.401E-02    0.660E-02
DAV:   2    -0.248232863097E+03   -0.98753E-05   -0.12893E-05 16648   0.171E-01    0.126E-01
DAV:   3    -0.248232842239E+03    0.20859E-04   -0.61069E-06 14544   0.118E-01    0.120E-02
DAV:   4    -0.248232848303E+03   -0.60641E-05   -0.94827E-07 12128   0.183E-02    0.538E-03
DAV:   5    -0.248232848840E+03   -0.53691E-06   -0.47248E-07 11752   0.148E-02
   1 F= -.24823285E+03 E0= -.24820906E+03  d E =-.475753E-01  mag=     8.8813
```

```
spin component  1
  0.7923  0.1458 -0.0000 -0.0000  0.0000
  0.1458  0.4264 -0.0000 -0.0000  0.0000
 -0.0000 -0.0000  0.7745  0.0863  0.1254
 -0.0000 -0.0000  0.0863  0.7029 -0.1864
  0.0000  0.0000  0.1254 -0.1864  0.5433
spin component  2
  0.0479 -0.0386 -0.0000 -0.0000 -0.0000
 -0.0386  0.1374  0.0000  0.0000  0.0000
 -0.0000  0.0000  0.0399 -0.0220 -0.0347
 -0.0000  0.0000 -0.0220  0.0653  0.0553
 -0.0000  0.0000 -0.0347  0.0553  0.1079
```

```
 total charge
# of ion       s       p       d       f       tot
    1        2.078   6.063   3.613   0.006  11.759
   10        2.078   6.063   3.613   0.006  11.759

 magnetization (x)
# of ion       s       p       d       f       tot
    1        0.018   0.021   2.826  -0.000   2.864
   10        0.018   0.021   2.826  -0.000   2.864
```

The two traces add to 3.2394 + 0.3984 = 3.6378 d electrons. The table of charges is a slightly different projection, and has 3.613. A run with the density held has this input, and a self-consistent one ICHARG = 1 in place of 11:

```
ENCUT = 500
LASPH = True
LMAXMIX = 6
EDIFF = 3e-06
ISMEAR = 0
SIGMA = 0.1
ISPIN = 2
METAGGA = R2SCAN
LDAU = True
LDAUTYPE = 3
LDAUL = 2 -1 -1 -1 2
LDAUU = 0.1 0.0 0.0 0.0 0.0
LDAUJ = 0.1 0.0 0.0 0.0 0.0
ISTART = 1
ICHARG = 11
```

With the density held, and LDAUU = 0 and LDAUJ = 0, which should give back the ground state:

```
DAV:   5    -0.248232848927E+03   -0.15352E-07   -0.15386E-07 11712   0.666E-03
DAV:   6    -0.248232848941E+03   -0.13997E-07   -0.13772E-07 11712   0.598E-03
   1 F= -.24823285E+03 E0= -.24820906E+03  d E =-.475734E-01  mag=     8.8813

 total charge
# of ion       s       p       d       f       tot
    1        2.078   6.063   3.613   0.006  11.759
   10        2.078   6.063   3.613   0.006  11.759

 magnetization (x)
# of ion       s       p       d       f       tot
    1        0.018   0.021   2.826  -0.000   2.864
   10        0.018   0.021   2.826  -0.000   2.864
```

With the density held, and LDAUU = 0.1 and LDAUJ = 0.1:

```
DAV:   5    -0.248598566229E+03   -0.58244E-07   -0.58178E-07 14704   0.105E-02
DAV:   6    -0.248598566260E+03   -0.30810E-07   -0.30250E-07 12936   0.862E-03
   1 F= -.24859857E+03 E0= -.24857480E+03  d E =-.475391E-01  mag=     8.8813

 total charge
# of ion       s       p       d       f       tot
    1        2.078   6.063   3.651   0.006  11.798
   10        2.078   6.063   3.612   0.006  11.759

 magnetization (x)
# of ion       s       p       d       f       tot
    1        0.018   0.021   2.843  -0.000   2.882
   10        0.018   0.021   2.825  -0.000   2.864
```

With the density held, and LDAUU = -0.1 and LDAUJ = -0.1:

```
DAV:   5    -0.247870978426E+03   -0.59472E-07   -0.60157E-07 14632   0.105E-02
DAV:   6    -0.247870978458E+03   -0.31778E-07   -0.31299E-07 13008   0.881E-03
   1 F= -.24787098E+03 E0= -.24784718E+03  d E =-.475917E-01  mag=     8.8813

 total charge
# of ion       s       p       d       f       tot
    1        2.078   6.063   3.575   0.006  11.722
   10        2.078   6.063   3.614   0.006  11.760

 magnetization (x)
# of ion       s       p       d       f       tot
    1        0.018   0.021   2.808  -0.000   2.847
   10        0.018   0.021   2.826  -0.000   2.865
```

Self-consistent, with LDAUU = 0.1 and LDAUJ = 0.1:

```
DAV:  10    -0.248597042117E+03    0.32241E-05   -0.45961E-06 17216   0.369E-02    0.140E-02
DAV:  11    -0.248597040299E+03    0.18179E-05   -0.16840E-06 11712   0.360E-02
   1 F= -.24859704E+03 E0= -.24857327E+03  d E =-.475329E-01  mag=     8.8818

spin component  1
  0.7929  0.1450 -0.0000 -0.0000  0.0000
  0.1450  0.4293 -0.0000 -0.0000  0.0000
 -0.0000 -0.0000  0.7752  0.0859  0.1248
 -0.0000 -0.0000  0.0859  0.7039 -0.1855
  0.0000  0.0000  0.1248 -0.1855  0.5451
spin component  2
  0.0482 -0.0388 -0.0000 -0.0000 -0.0000
 -0.0388  0.1378  0.0000  0.0000  0.0000
 -0.0000  0.0000  0.0401 -0.0221 -0.0348
 -0.0000  0.0000 -0.0221  0.0656  0.0555
 -0.0000  0.0000 -0.0348  0.0555  0.1083
```

The traces are 3.2464 + 0.4000 = 3.6464.

Self-consistent, with LDAUU = -0.1 and LDAUJ = -0.1:

```
DAV:   9    -0.247869511242E+03   -0.12099E-05   -0.84010E-06 14824   0.384E-02    0.218E-02
DAV:  10    -0.247869512323E+03   -0.10813E-05   -0.23480E-06 12088   0.287E-02
   1 F= -.24786951E+03 E0= -.24784571E+03  d E =-.476090E-01  mag=     8.8809

spin component  1
  0.7916  0.1465 -0.0000 -0.0000  0.0000
  0.1465  0.4236 -0.0000 -0.0000  0.0000
 -0.0000 -0.0000  0.7737  0.0867  0.1260
 -0.0000 -0.0000  0.0867  0.7019 -0.1872
  0.0000  0.0000  0.1260 -0.1872  0.5417
spin component  2
  0.0477 -0.0385 -0.0000 -0.0000 -0.0000
 -0.0385  0.1370  0.0000  0.0000  0.0000
 -0.0000  0.0000  0.0398 -0.0220 -0.0346
 -0.0000  0.0000 -0.0220  0.0651  0.0552
 -0.0000  0.0000 -0.0346  0.0552  0.1076
```

The traces are 3.2325 + 0.3972 = 3.6297.

With the density held, and LDAUU = 0.05 and LDAUJ = 0.05:

```
DAV:   5    -0.248415221940E+03   -0.36340E-07   -0.36194E-07 12312   0.880E-03
DAV:   6    -0.248415221963E+03   -0.23017E-07   -0.22747E-07 11736   0.768E-03
   1 F= -.24841522E+03 E0= -.24839144E+03  d E =-.475583E-01  mag=     8.8813

 total charge
# of ion       s       p       d       f       tot
    1        2.078   6.063   3.632   0.006  11.779
   10        2.078   6.063   3.612   0.006  11.759

 magnetization (x)
# of ion       s       p       d       f       tot
    1        0.018   0.021   2.834  -0.000   2.873
   10        0.018   0.021   2.825  -0.000   2.864
```

With the density held, and LDAUU = -0.05 and LDAUJ = -0.05:

```
DAV:   5    -0.248051437581E+03   -0.38655E-07   -0.38011E-07 12424   0.907E-03
DAV:   6    -0.248051437604E+03   -0.23283E-07   -0.23785E-07 11800   0.777E-03
   1 F= -.24805144E+03 E0= -.24802765E+03  d E =-.475844E-01  mag=     8.8813

 total charge
# of ion       s       p       d       f       tot
    1        2.078   6.063   3.594   0.006  11.740
   10        2.078   6.063   3.613   0.006  11.760

 magnetization (x)
# of ion       s       p       d       f       tot
    1        0.018   0.021   2.817  -0.000   2.856
   10        0.018   0.021   2.826  -0.000   2.865
```

Self-consistent, with LDAUU = 0.05 and LDAUJ = 0.05:

```
DAV:   9    -0.248414839932E+03    0.56692E-06   -0.16707E-06 12024   0.222E-02    0.113E-02
DAV:  10    -0.248414837419E+03    0.25123E-05   -0.17367E-06 11808   0.274E-02
   1 F= -.24841484E+03 E0= -.24839106E+03  d E =-.475601E-01  mag=     8.8816

spin component  1
  0.7926  0.1454 -0.0000 -0.0000  0.0000
  0.1454  0.4278 -0.0000 -0.0000  0.0000
 -0.0000 -0.0000  0.7748  0.0861  0.1251
 -0.0000 -0.0000  0.0861  0.7034 -0.1860
  0.0000  0.0000  0.1251 -0.1860  0.5442
spin component  2
  0.0480 -0.0387 -0.0000 -0.0000 -0.0000
 -0.0387  0.1376  0.0000  0.0000  0.0000
 -0.0000  0.0000  0.0400 -0.0221 -0.0347
 -0.0000  0.0000 -0.0221  0.0655  0.0554
 -0.0000  0.0000 -0.0347  0.0554  0.1081
```

The traces are 3.2428 + 0.3992 = 3.6420.

Self-consistent, with LDAUU = -0.05 and LDAUJ = -0.05:

```
DAV:   9    -0.248051072899E+03   -0.30239E-06   -0.15233E-06 11864   0.199E-02    0.123E-02
DAV:  10    -0.248051074617E+03   -0.17185E-05   -0.14936E-06 11712   0.249E-02
   1 F= -.24805107E+03 E0= -.24802728E+03  d E =-.475913E-01  mag=     8.8812

spin component  1
  0.7920  0.1461 -0.0000 -0.0000  0.0000
  0.1461  0.4249 -0.0000 -0.0000  0.0000
 -0.0000 -0.0000  0.7741  0.0865  0.1258
 -0.0000 -0.0000  0.0865  0.7024 -0.1868
  0.0000  0.0000  0.1258 -0.1868  0.5425
spin component  2
  0.0478 -0.0386 -0.0000 -0.0000 -0.0000
 -0.0386  0.1372  0.0000  0.0000  0.0000
 -0.0000  0.0000  0.0398 -0.0220 -0.0346
 -0.0000  0.0000 -0.0220  0.0652  0.0553
 -0.0000  0.0000 -0.0346  0.0553  0.1077
```

The traces are 3.2359 + 0.3977 = 3.6336.

With the density held, and LDAUU = 0.1 and LDAUJ = -0.1:

```
DAV:   5    -0.248518860147E+03   -0.58126E-07   -0.58659E-07 14608   0.105E-02
DAV:   6    -0.248518860178E+03   -0.31710E-07   -0.30681E-07 13008   0.869E-03
   1 F= -.24851886E+03 E0= -.24849509E+03  d E =-.475464E-01  mag=     8.8813

 total charge
# of ion       s       p       d       f       tot
    1        2.078   6.063   3.631   0.006  11.777
   10        2.078   6.063   3.612   0.006  11.759

 magnetization (x)
# of ion       s       p       d       f       tot
    1        0.018   0.021   2.864  -0.000   2.903
   10        0.018   0.021   2.825  -0.000   2.864
```

With the density held, and LDAUU = -0.1 and LDAUJ = 0.1:

```
DAV:   5    -0.247950690823E+03   -0.59727E-07   -0.59676E-07 14728   0.105E-02
DAV:   6    -0.247950690854E+03   -0.31148E-07   -0.30868E-07 12936   0.875E-03
   1 F= -.24795069E+03 E0= -.24792690E+03  d E =-.475801E-01  mag=     8.8813

 total charge
# of ion       s       p       d       f       tot
    1        2.078   6.063   3.596   0.006  11.742
   10        2.078   6.063   3.613   0.006  11.760

 magnetization (x)
# of ion       s       p       d       f       tot
    1        0.018   0.021   2.787  -0.000   2.826
   10        0.018   0.021   2.826  -0.000   2.865
```

Self-consistent, with LDAUU = 0.1 and LDAUJ = -0.1:

```
DAV:   9    -0.248519537222E+03   -0.12108E-04   -0.94515E-06 19952   0.573E-02    0.273E-02
DAV:  10    -0.248519539947E+03   -0.27252E-05   -0.88443E-06 18168   0.352E-02
   1 F= -.24851954E+03 E0= -.24849580E+03  d E =-.474861E-01  mag=     8.8858

spin component  1
  0.7948  0.1424 -0.0000 -0.0000  0.0000
  0.1424  0.4379 -0.0000 -0.0000  0.0000
 -0.0000 -0.0000  0.7771  0.0846  0.1228
 -0.0000 -0.0000  0.0846  0.7070 -0.1828
  0.0000  0.0000  0.1228 -0.1828  0.5504
spin component  2
  0.0451 -0.0361 -0.0000 -0.0000 -0.0000
 -0.0361  0.1292  0.0000  0.0000  0.0000
 -0.0000  0.0000  0.0377 -0.0207 -0.0326
 -0.0000  0.0000 -0.0207  0.0618  0.0524
 -0.0000  0.0000 -0.0326  0.0524  0.1022
```

The traces are 3.2672 + 0.3760 = 3.6432.

Self-consistent, with LDAUU = -0.1 and LDAUJ = 0.1:

```
DAV:  12    -0.247951486317E+03   -0.35459E-05   -0.85527E-06 16048   0.313E-02    0.940E-03
DAV:  13    -0.247951487746E+03   -0.14291E-05   -0.35759E-06 13752   0.283E-02
   1 F= -.24795149E+03 E0= -.24792766E+03  d E =-.476620E-01  mag=     8.8766

spin component  1
  0.7898  0.1498 -0.0000 -0.0000  0.0000
  0.1498  0.4132 -0.0000 -0.0000  0.0000
 -0.0000 -0.0000  0.7719  0.0883  0.1286
 -0.0000 -0.0000  0.0883  0.6986 -0.1907
  0.0000  0.0000  0.1286 -0.1907  0.5355
spin component  2
  0.0510 -0.0415 -0.0000 -0.0000 -0.0000
 -0.0415  0.1466  0.0000  0.0000  0.0000
 -0.0000  0.0000  0.0424 -0.0235 -0.0370
 -0.0000  0.0000 -0.0235  0.0692  0.0587
 -0.0000  0.0000 -0.0370  0.0587  0.1143
```

The traces are 3.2090 + 0.4235 = 3.6325.

For shifts of ±0.1 eV, χ₀ = (3.651 − 3.575) / 0.2 = 0.38000 and χ = (3.6464 − 3.6297) / 0.2 = 0.08350 electrons per eV. So U = 1/χ − 1/χ₀ = 11.98 − 2.63 = 9.34 eV, which the rounding of the printed numbers leaves uncertain by 0.09.

The energy falls by Nα + χα²/2, so the last cycles' energies give the same quantities by another road: χ₀ = (2 × (-248.2328489) − (-248.5985663) − (-247.8709785)) / 0.1² = 0.38468, and χ = (2 × (-248.2328488) − (-248.5970403) − (-247.8695123)) / 0.1² = 0.08549. From these U = 9.10 eV.

For shifts of ±0.05 eV, χ₀ = (3.632 − 3.594) / 0.1 = 0.38000 and χ = (3.6420 − 3.6336) / 0.1 = 0.08400 electrons per eV. So U = 1/χ − 1/χ₀ = 11.90 − 2.63 = 9.27 eV, which the rounding of the printed numbers leaves uncertain by 0.19.

The energy falls by Nα + χα²/2, so the last cycles' energies give the same quantities by another road: χ₀ = (2 × (-248.2328489) − (-248.4152220) − (-248.0514376)) / 0.05² = 0.38467, and χ = (2 × (-248.2328488) − (-248.4148374) − (-248.0510746)) / 0.05² = 0.08574. From these U = 9.06 eV.

For Hund's J the two spins are counted apart. With the density held they are half the sum and half the difference of the charge and the moment.

| Run | Lowering of ↑ (eV) | Of ↓ (eV) | ↑ electrons | ↓ electrons |
| --- | --- | --- | --- | --- |
| bare | 0.1 | 0.1 | 3.2470 | 0.4040 |
| bare | -0.1 | -0.1 | 3.1915 | 0.3835 |
| bare | 0.1 | -0.1 | 3.2475 | 0.3835 |
| bare | -0.1 | 0.1 | 3.1915 | 0.4045 |
| screened | 0.1 | 0.1 | 3.2464 | 0.4000 |
| screened | -0.1 | -0.1 | 3.2325 | 0.3972 |
| screened | 0.1 | -0.1 | 3.2672 | 0.3760 |
| screened | -0.1 | 0.1 | 3.2090 | 0.4235 |

Half the sum of the two kinds of shift's slopes is the answer to ↑ alone, and half their difference that to ↓ alone. With a row for each spin that answers and a column for each that is shifted, χ₀ = [[0.2787, -0.0012], [-0.0013, 0.1037]] and χ = [[0.1802, -0.1107], [-0.1117, 0.1258]]. Then f = χ⁻¹ − χ₀⁻¹ = [[8.63, 10.72], [10.82, 7.88]] eV, and J = (f↑↓ + f↓↑ − f↑↑ − f↓↓) / 4 = 1.26 eV. With no numerical error f↑↓ and f↓↑ would be equal. That formula weighs the two spins equally. Under opposite shifts they really change by a = 0.2910 and b = -0.2375 per eV, and with those weights J = −((f↑↑ − f↓↑)a + (f↑↓ − f↓↓)b) / (2(a − b)) = 1.24 eV. The latter is the one quoted, and moving the printed numbers at random by their rounding moves it by 0.025 eV.

#### Yb (atom 9), in a cell of 10 atoms

The cell is the primitive one, which puts the shifted atom's nearest image 3.84 Å away, and the k-mesh is 8×5×3. The shifted atom is made a species of its own, so these outputs number the ions anew, with it as ion 1.

The main lines of the ground state's input and its cycles, both from its last start if it needed several, the shell's occupation matrix for each spin, and the charges and moments:

```
ENCUT = 500
LASPH = True
LMAXMIX = 6
EDIFF = 3e-06
ISMEAR = 0
SIGMA = 0.1
ISPIN = 2
METAGGA = R2SCAN
LDAU = True
LDAUTYPE = 3
LDAUL = 3 -1 -1 -1
LDAUU = 0 0 0 0
LDAUJ = 0 0 0 0
ISTART = 1
ICHARG = 0
```

```
       N       E                     dE             d eps       ncg     rms          rms(c)
DAV:   1    -0.248232873831E+03   -0.24823E+03   -0.13930E-05 12848   0.264E-02    0.225E-02
DAV:   2    -0.248232874963E+03   -0.11313E-05   -0.17469E-06  9192   0.632E-02    0.439E-02
DAV:   3    -0.248232872772E+03    0.21906E-05   -0.83703E-07  9096   0.435E-02    0.523E-03
DAV:   4    -0.248232873425E+03   -0.65331E-06   -0.40165E-07  8944   0.101E-02    0.157E-03
DAV:   5    -0.248232873487E+03   -0.61056E-07   -0.23388E-07  8576   0.948E-03
   1 F= -.24823287E+03 E0= -.24820909E+03  d E =-.475728E-01  mag=     8.8814
```

```
spin component  1
  0.9849  0.0000 -0.0010 -0.0000  0.0000 -0.0000  0.0000
  0.0000  0.9844  0.0000  0.0000 -0.0000  0.0000  0.0000
 -0.0010  0.0000  0.9841 -0.0000  0.0000  0.0000  0.0000
 -0.0000  0.0000 -0.0000  0.9853  0.0000  0.0006  0.0000
  0.0000 -0.0000  0.0000  0.0000  0.9874  0.0000 -0.0000
 -0.0000  0.0000  0.0000  0.0006  0.0000  0.9885  0.0000
  0.0000  0.0000  0.0000  0.0000 -0.0000  0.0000  0.9867
spin component  2
  0.9847  0.0000 -0.0000  0.0000  0.0000 -0.0000  0.0000
  0.0000  0.9869  0.0000  0.0000 -0.0000  0.0000  0.0000
 -0.0000  0.0000  0.9858 -0.0000  0.0000  0.0000  0.0000
  0.0000  0.0000 -0.0000  0.9854  0.0000 -0.0008  0.0000
  0.0000 -0.0000  0.0000  0.0000  0.9858  0.0000 -0.0021
 -0.0000  0.0000  0.0000 -0.0008  0.0000  0.5663  0.0000
  0.0000  0.0000  0.0000  0.0000 -0.0021  0.0000  0.9846
```

```
 total charge
# of ion       s       p       d       f       tot
    1        2.011   5.528   0.293  13.371  21.204

 magnetization (x)
# of ion       s       p       d       f       tot
    1       -0.001  -0.025   0.007   0.422   0.403
```

The two traces add to 6.9013 + 6.4795 = 13.3808 f electrons. The table of charges is a slightly different projection, and has 13.371. A run with the density held has this input, and a self-consistent one ICHARG = 1 in place of 11:

```
ENCUT = 500
LASPH = True
LMAXMIX = 6
EDIFF = 3e-06
ISMEAR = 0
SIGMA = 0.1
ISPIN = 2
METAGGA = R2SCAN
LDAU = True
LDAUTYPE = 3
LDAUL = 3 -1 -1 -1
LDAUU = 0.1 0.0 0.0 0.0
LDAUJ = 0.1 0.0 0.0 0.0
ISTART = 1
ICHARG = 11
```

With the density held, and LDAUU = 0 and LDAUJ = 0, which should give back the ground state:

```
DAV:   5    -0.248232873611E+03   -0.85183E-08   -0.85997E-08  8088   0.455E-03
DAV:   6    -0.248232873619E+03   -0.80618E-08   -0.77591E-08  8080   0.429E-03
   1 F= -.24823287E+03 E0= -.24820909E+03  d E =-.475744E-01  mag=     8.8814

 total charge
# of ion       s       p       d       f       tot
    1        2.011   5.528   0.293  13.371  21.204

 magnetization (x)
# of ion       s       p       d       f       tot
    1       -0.001  -0.025   0.007   0.422   0.403
```

With the density held, and LDAUU = 0.1 and LDAUJ = 0.1:

```
DAV:   5    -0.249581010937E+03   -0.39616E-07   -0.39322E-07  8088   0.900E-03
DAV:   6    -0.249581010960E+03   -0.23429E-07   -0.24177E-07  8088   0.762E-03
   1 F= -.24958101E+03 E0= -.24956206E+03  d E =-.379024E-01  mag=     8.8814

 total charge
# of ion       s       p       d       f       tot
    1        2.011   5.528   0.293  13.565  21.397

 magnetization (x)
# of ion       s       p       d       f       tot
    1       -0.001  -0.025   0.006   0.231   0.211
```

With the density held, and LDAUU = -0.1 and LDAUJ = -0.1:

```
DAV:   5    -0.246905495830E+03   -0.37508E-07   -0.37171E-07  8072   0.889E-03
DAV:   6    -0.246905495853E+03   -0.23352E-07   -0.22710E-07  8088   0.738E-03
   1 F= -.24690550E+03 E0= -.24688353E+03  d E =-.439269E-01  mag=     8.8814

 total charge
# of ion       s       p       d       f       tot
    1        2.012   5.528   0.294  13.160  20.993

 magnetization (x)
# of ion       s       p       d       f       tot
    1       -0.001  -0.025   0.008   0.629   0.612
```

Self-consistent, with LDAUU = 0.1 and LDAUJ = 0.1:

```
DAV:  20    -0.249571467520E+03    0.29592E-04   -0.15772E-05 16448   0.963E-02    0.159E-01
DAV:  21    -0.249571465066E+03    0.24540E-05   -0.24860E-05 18656   0.960E-02
   1 F= -.24957147E+03 E0= -.24954786E+03  d E =-.472103E-01  mag=     8.8547

spin component  1
  0.9848  0.0000 -0.0010 -0.0000  0.0000 -0.0000  0.0000
  0.0000  0.9842  0.0000  0.0000 -0.0000  0.0000  0.0000
 -0.0010  0.0000  0.9838 -0.0000  0.0000  0.0000  0.0000
 -0.0000  0.0000 -0.0000  0.9851  0.0000  0.0006  0.0000
  0.0000 -0.0000  0.0000  0.0000  0.9873  0.0000 -0.0000
 -0.0000  0.0000  0.0000  0.0006  0.0000  0.9882  0.0000
  0.0000  0.0000  0.0000  0.0000 -0.0000  0.0000  0.9865
spin component  2
  0.9846  0.0000 -0.0000 -0.0000  0.0000 -0.0000  0.0000
  0.0000  0.9868  0.0000  0.0000 -0.0000  0.0000  0.0000
 -0.0000  0.0000  0.9857 -0.0000  0.0000  0.0000  0.0000
 -0.0000  0.0000 -0.0000  0.9853  0.0000 -0.0006  0.0000
  0.0000 -0.0000  0.0000  0.0000  0.9857  0.0000 -0.0021
 -0.0000  0.0000  0.0000 -0.0006  0.0000  0.5793  0.0000
  0.0000  0.0000  0.0000  0.0000 -0.0021  0.0000  0.9845
```

The traces are 6.8999 + 6.4919 = 13.3918.

Self-consistent, with LDAUU = -0.1 and LDAUJ = -0.1:

```
DAV:  24    -0.246895390583E+03   -0.46994E-04   -0.27124E-05 20832   0.679E-02    0.965E-02
DAV:  25    -0.246895392955E+03   -0.23717E-05   -0.22595E-06  8600   0.153E-02
   1 F= -.24689539E+03 E0= -.24687146E+03  d E =-.478753E-01  mag=     8.9079

spin component  1
  0.9851  0.0000 -0.0010  0.0000  0.0000 -0.0000  0.0000
  0.0000  0.9846  0.0000  0.0000 -0.0000  0.0000  0.0000
 -0.0010  0.0000  0.9844 -0.0000  0.0000  0.0000  0.0000
  0.0000  0.0000 -0.0000  0.9855  0.0000  0.0006  0.0000
  0.0000 -0.0000  0.0000  0.0000  0.9875  0.0000 -0.0000
 -0.0000  0.0000  0.0000  0.0006  0.0000  0.9888  0.0000
  0.0000  0.0000  0.0000  0.0000 -0.0000  0.0000  0.9868
spin component  2
  0.9848  0.0000  0.0000  0.0000  0.0000 -0.0000  0.0000
  0.0000  0.9870  0.0000  0.0000 -0.0000  0.0000  0.0000
  0.0000  0.0000  0.9859 -0.0000  0.0000  0.0000  0.0000
  0.0000  0.0000 -0.0000  0.9855  0.0000 -0.0010  0.0000
  0.0000 -0.0000  0.0000  0.0000  0.9859  0.0000 -0.0021
 -0.0000  0.0000  0.0000 -0.0010  0.0000  0.5534  0.0000
  0.0000  0.0000  0.0000  0.0000 -0.0021  0.0000  0.9847
```

The traces are 6.9027 + 6.4672 = 13.3699.

With the density held, and LDAUU = 0.05 and LDAUJ = 0.05:

```
DAV:   5    -0.248904506842E+03   -0.27600E-07   -0.27267E-07  8064   0.877E-03
DAV:   6    -0.248904506863E+03   -0.20509E-07   -0.20737E-07  8088   0.662E-03
   1 F= -.24890451E+03 E0= -.24888252E+03  d E =-.439667E-01  mag=     8.8814

 total charge
# of ion       s       p       d       f       tot
    1        2.011   5.528   0.293  13.474  21.306

 magnetization (x)
# of ion       s       p       d       f       tot
    1       -0.001  -0.025   0.007   0.321   0.301
```

With the density held, and LDAUU = -0.05 and LDAUJ = -0.05:

```
DAV:   5    -0.247566527486E+03   -0.24909E-07   -0.24819E-07  8064   0.848E-03
DAV:   6    -0.247566527505E+03   -0.19169E-07   -0.18736E-07  8088   0.630E-03
   1 F= -.24756653E+03 E0= -.24754273E+03  d E =-.475964E-01  mag=     8.8814

 total charge
# of ion       s       p       d       f       tot
    1        2.011   5.528   0.294  13.264  21.097

 magnetization (x)
# of ion       s       p       d       f       tot
    1       -0.001  -0.025   0.008   0.527   0.509
```

Self-consistent, with LDAUU = 0.05 and LDAUJ = 0.05:

```
DAV:  21    -0.248902090902E+03   -0.19236E-04   -0.17616E-06  8864   0.194E-02    0.365E-01
DAV:  22    -0.248902089495E+03    0.14072E-05   -0.33390E-06  8384   0.374E-02
   1 F= -.24890209E+03 E0= -.24887863E+03  d E =-.469275E-01  mag=     8.8698

spin component  1
  0.9849  0.0000 -0.0010  0.0000  0.0000 -0.0000  0.0000
  0.0000  0.9843  0.0000  0.0000 -0.0000  0.0000  0.0000
 -0.0010  0.0000  0.9840 -0.0000  0.0000  0.0000  0.0000
  0.0000  0.0000 -0.0000  0.9852  0.0000  0.0006  0.0000
  0.0000 -0.0000  0.0000  0.0000  0.9874  0.0000 -0.0000
 -0.0000  0.0000  0.0000  0.0006  0.0000  0.9881  0.0000
  0.0000  0.0000  0.0000  0.0000 -0.0000  0.0000  0.9866
spin component  2
  0.9847  0.0000 -0.0000 -0.0000  0.0000 -0.0000  0.0000
  0.0000  0.9868  0.0000  0.0000 -0.0000  0.0000  0.0000
 -0.0000  0.0000  0.9857 -0.0000  0.0000  0.0000  0.0000
 -0.0000  0.0000 -0.0000  0.9853  0.0000 -0.0008  0.0000
  0.0000 -0.0000  0.0000  0.0000  0.9858  0.0000 -0.0021
 -0.0000  0.0000  0.0000 -0.0008  0.0000  0.5718  0.0000
  0.0000  0.0000  0.0000  0.0000 -0.0021  0.0000  0.9845
```

The traces are 6.9005 + 6.4846 = 13.3851.

Self-consistent, with LDAUU = -0.05 and LDAUJ = -0.05:

```
DAV:  18    -0.247563988668E+03    0.87805E-05   -0.34087E-06  9504   0.486E-02    0.119E-01
DAV:  19    -0.247563989766E+03   -0.10975E-05   -0.74947E-06 12616   0.233E-02
   1 F= -.24756399E+03 E0= -.24754010E+03  d E =-.477825E-01  mag=     8.8940

spin component  1
  0.9850  0.0000 -0.0010 -0.0000  0.0000 -0.0000  0.0000
  0.0000  0.9845  0.0000  0.0000 -0.0000  0.0000  0.0000
 -0.0010  0.0000  0.9842 -0.0000  0.0000  0.0000  0.0000
 -0.0000  0.0000 -0.0000  0.9853  0.0000  0.0006  0.0000
  0.0000 -0.0000  0.0000  0.0000  0.9874  0.0000 -0.0000
 -0.0000  0.0000  0.0000  0.0006  0.0000  0.9886  0.0000
  0.0000  0.0000  0.0000  0.0000 -0.0000  0.0000  0.9867
spin component  2
  0.9848  0.0000 -0.0000  0.0000  0.0000 -0.0000  0.0000
  0.0000  0.9870  0.0000  0.0000 -0.0000  0.0000  0.0000
 -0.0000  0.0000  0.9858 -0.0000  0.0000  0.0000  0.0000
  0.0000  0.0000 -0.0000  0.9854  0.0000 -0.0009  0.0000
  0.0000 -0.0000  0.0000  0.0000  0.9858  0.0000 -0.0021
 -0.0000  0.0000  0.0000 -0.0009  0.0000  0.5602  0.0000
  0.0000  0.0000  0.0000  0.0000 -0.0021  0.0000  0.9847
```

The traces are 6.9017 + 6.4737 = 13.3754.

With the density held, and LDAUU = 0.1 and LDAUJ = -0.1:

```
DAV:   5    -0.248285991944E+03   -0.38128E-07   -0.38219E-07  8088   0.891E-03
DAV:   6    -0.248285991967E+03   -0.23281E-07   -0.23491E-07  8088   0.749E-03
   1 F= -.24828599E+03 E0= -.24826411E+03  d E =-.437703E-01  mag=     8.8814

 total charge
# of ion       s       p       d       f       tot
    1        2.012   5.528   0.294  13.163  20.997

 magnetization (x)
# of ion       s       p       d       f       tot
    1       -0.001  -0.025   0.008   0.637   0.620
```

With the density held, and LDAUU = -0.1 and LDAUJ = 0.1:

```
DAV:   5    -0.248201089080E+03   -0.38184E-07   -0.38273E-07  8072   0.898E-03
DAV:   6    -0.248201089103E+03   -0.22572E-07   -0.23396E-07  8088   0.751E-03
   1 F= -.24820109E+03 E0= -.24818215E+03  d E =-.378755E-01  mag=     8.8814

 total charge
# of ion       s       p       d       f       tot
    1        2.011   5.528   0.293  13.561  21.393

 magnetization (x)
# of ion       s       p       d       f       tot
    1       -0.001  -0.025   0.006   0.221   0.201
```

Self-consistent, with LDAUU = 0.1 and LDAUJ = -0.1:

```
DAV:  30    -0.248276466776E+03    0.70453E-05   -0.11826E-05 15672   0.630E-02    0.396E-01
DAV:  31    -0.248276465481E+03    0.12950E-05   -0.16229E-05 13424   0.263E-02
   1 F= -.24827647E+03 E0= -.24825262E+03  d E =-.476838E-01  mag=     8.9138

spin component  1
  0.9856  0.0000 -0.0008  0.0000  0.0000 -0.0000  0.0000
  0.0000  0.9853  0.0000  0.0000 -0.0000  0.0000  0.0000
 -0.0008  0.0000  0.9852 -0.0000  0.0000  0.0000  0.0000
  0.0000  0.0000 -0.0000  0.9860  0.0000  0.0006  0.0000
  0.0000 -0.0000  0.0000  0.0000  0.9877  0.0000 -0.0000
 -0.0000  0.0000  0.0000  0.0006  0.0000  0.9898  0.0000
  0.0000  0.0000  0.0000  0.0000 -0.0000  0.0000  0.9871
spin component  2
  0.9847  0.0000 -0.0000  0.0000  0.0000 -0.0000  0.0000
  0.0000  0.9868  0.0000  0.0000 -0.0000  0.0000  0.0000
 -0.0000  0.0000  0.9857 -0.0000  0.0000  0.0000  0.0000
  0.0000  0.0000 -0.0000  0.9853  0.0000 -0.0011  0.0000
  0.0000 -0.0000  0.0000  0.0000  0.9858  0.0000 -0.0021
 -0.0000  0.0000  0.0000 -0.0011  0.0000  0.5515  0.0000
  0.0000  0.0000  0.0000  0.0000 -0.0021  0.0000  0.9846
```

The traces are 6.9067 + 6.4644 = 13.3711.

Self-consistent, with LDAUU = -0.1 and LDAUJ = 0.1:

```
DAV:  34    -0.248192487528E+03   -0.38412E-05   -0.87951E-06 10944   0.260E-02    0.261E-01
DAV:  35    -0.248192487512E+03    0.15782E-07   -0.12243E-06  7880   0.192E-02
   1 F= -.24819249E+03 E0= -.24816913E+03  d E =-.467073E-01  mag=     8.8238

spin component  1
  0.9833  0.0000 -0.0013  0.0000  0.0000 -0.0000  0.0000
  0.0000  0.9823  0.0000  0.0000 -0.0000  0.0000  0.0000
 -0.0013  0.0000  0.9811 -0.0000  0.0000  0.0000  0.0000
  0.0000  0.0000 -0.0000  0.9834  0.0000  0.0007  0.0000
  0.0000 -0.0000  0.0000  0.0000  0.9866  0.0000 -0.0001
 -0.0000  0.0000  0.0000  0.0007  0.0000  0.9873  0.0000
  0.0000  0.0000  0.0000  0.0000 -0.0001  0.0000  0.9854
spin component  2
  0.9845  0.0000 -0.0001  0.0000  0.0000 -0.0000  0.0000
  0.0000  0.9867  0.0000  0.0000 -0.0000  0.0000  0.0000
 -0.0001  0.0000  0.9856 -0.0000  0.0000  0.0000  0.0000
  0.0000  0.0000 -0.0000  0.9852  0.0000  0.0008  0.0000
  0.0000 -0.0000  0.0000  0.0000  0.9856  0.0000 -0.0021
 -0.0000  0.0000  0.0000  0.0008  0.0000  0.5941  0.0000
  0.0000  0.0000  0.0000  0.0000 -0.0021  0.0000  0.9844
```

The traces are 6.8894 + 6.5061 = 13.3955.

For shifts of ±0.1 eV, χ₀ = (13.565 − 13.160) / 0.2 = 2.02500 and χ = (13.3918 − 13.3699) / 0.2 = 0.10950 electrons per eV. So U = 1/χ − 1/χ₀ = 9.13 − 0.49 = 8.64 eV, which the rounding of the printed numbers leaves uncertain by 0.06.

The energy falls by Nα + χα²/2, so the last cycles' energies give the same quantities by another road: χ₀ = (2 × (-248.2328736) − (-249.5810110) − (-246.9054959)) / 0.1² = 2.07596, and χ = (2 × (-248.2328735) − (-249.5714651) − (-246.8953930)) / 0.1² = 0.11110. From these U = 8.52 eV.

For shifts of ±0.05 eV, χ₀ = (13.474 − 13.264) / 0.1 = 2.10000 and χ = (13.3851 − 13.3754) / 0.1 = 0.09700 electrons per eV. So U = 1/χ − 1/χ₀ = 10.31 − 0.48 = 9.83 eV, which the rounding of the printed numbers leaves uncertain by 0.16.

The energy falls by Nα + χα²/2, so the last cycles' energies give the same quantities by another road: χ₀ = (2 × (-248.2328736) − (-248.9045069) − (-247.5665275)) / 0.05² = 2.11485, and χ = (2 × (-248.2328735) − (-248.9020895) − (-247.5639898)) / 0.05² = 0.13291. From these U = 7.05 eV.

For Hund's J the two spins are counted apart. With the density held they are half the sum and half the difference of the charge and the moment.

| Run | Lowering of ↑ (eV) | Of ↓ (eV) | ↑ electrons | ↓ electrons |
| --- | --- | --- | --- | --- |
| bare | 0.1 | 0.1 | 6.8980 | 6.6670 |
| bare | -0.1 | -0.1 | 6.8945 | 6.2655 |
| bare | 0.1 | -0.1 | 6.9000 | 6.2630 |
| bare | -0.1 | 0.1 | 6.8910 | 6.6700 |
| screened | 0.1 | 0.1 | 6.8999 | 6.4919 |
| screened | -0.1 | -0.1 | 6.9027 | 6.4672 |
| screened | 0.1 | -0.1 | 6.9067 | 6.4644 |
| screened | -0.1 | 0.1 | 6.8894 | 6.5061 |

Half the sum of the two kinds of shift's slopes is the answer to ↑ alone, and half their difference that to ↓ alone. With a row for each spin that answers and a column for each that is shifted, χ₀ = [[0.0313, -0.0138], [-0.0138, 2.0212]] and χ = [[0.0362, -0.0503], [-0.0425, 0.1660]]. Then f = χ⁻¹ − χ₀⁻¹ = [[10.67, 12.73], [10.73, 8.84]] eV, and J = (f↑↓ + f↓↑ − f↑↑ − f↓↓) / 4 = 0.99 eV. With no numerical error f↑↓ and f↓↑ would be equal. That formula weighs the two spins equally. Under opposite shifts they really change by a = 0.0865 and b = -0.2085 per eV, and with those weights J = −((f↑↑ − f↓↑)a + (f↑↓ − f↓↓)b) / (2(a − b)) = 1.38 eV. The latter is the one quoted, and moving the printed numbers at random by their rounding moves it by 0.150 eV.

#### U (atom 10), in a cell of 10 atoms

The cell is the primitive one, which puts the shifted atom's nearest image 3.84 Å away, and the k-mesh is 8×5×3. The shifted atom is made a species of its own, so these outputs number the ions anew, with it as ion 1.

The main lines of the ground state's input and its cycles, both from its last start if it needed several, the shell's occupation matrix for each spin, and the charges and moments:

```
ENCUT = 500
LASPH = True
LMAXMIX = 6
EDIFF = 3e-06
ISMEAR = 0
SIGMA = 0.1
ISPIN = 2
METAGGA = R2SCAN
LDAU = True
LDAUTYPE = 3
LDAUL = 3 -1 -1 -1
LDAUU = 0 0 0 0
LDAUJ = 0 0 0 0
ISTART = 1
ICHARG = 0
```

```
       N       E                     dE             d eps       ncg     rms          rms(c)
DAV:   1    -0.248232874862E+03   -0.24823E+03   -0.25140E-05 15616   0.499E-02    0.316E-02
DAV:   2    -0.248232877041E+03   -0.21788E-05   -0.37069E-06 10248   0.839E-02    0.604E-02
DAV:   3    -0.248232872710E+03    0.43309E-05   -0.17219E-06  8600   0.608E-02    0.643E-03
DAV:   4    -0.248232874018E+03   -0.13082E-05   -0.11795E-06  8528   0.161E-02    0.525E-03
DAV:   5    -0.248232874060E+03   -0.41649E-07   -0.58336E-07  8112   0.137E-02
   1 F= -.24823287E+03 E0= -.24820909E+03  d E =-.475757E-01  mag=     8.8815
```

```
spin component  1
  0.7134  0.0000  0.3393  0.0000  0.0000  0.0000  0.0000
  0.0000  0.4775  0.0000  0.0000  0.0000  0.0000  0.0000
  0.3393  0.0000  0.2721 -0.0000  0.0000  0.0000  0.0000
  0.0000  0.0000 -0.0000  0.7743  0.0000 -0.3026  0.0000
  0.0000  0.0000  0.0000  0.0000  0.0163  0.0000  0.0021
  0.0000  0.0000  0.0000 -0.3026  0.0000  0.1992  0.0000
  0.0000  0.0000  0.0000  0.0000  0.0021  0.0000  0.0564
spin component  2
  0.0172  0.0000 -0.0110 -0.0000  0.0000 -0.0000  0.0000
  0.0000  0.0365  0.0000  0.0000 -0.0000  0.0000  0.0000
 -0.0110  0.0000  0.0362  0.0000  0.0000  0.0000  0.0000
 -0.0000  0.0000  0.0000  0.0231  0.0000  0.0009  0.0000
  0.0000 -0.0000  0.0000  0.0000  0.0144  0.0000  0.0013
 -0.0000  0.0000  0.0000  0.0009  0.0000  0.0493  0.0000
  0.0000  0.0000  0.0000  0.0000  0.0013  0.0000  0.0410
```

```
 total charge
# of ion       s       p       d       f       tot
    1        2.140   5.862   0.909   2.711  11.622

 magnetization (x)
# of ion       s       p       d       f       tot
    1        0.024  -0.019   0.106   2.285   2.397
```

The two traces add to 2.5092 + 0.2177 = 2.7269 f electrons. The table of charges is a slightly different projection, and has 2.711. A run with the density held has this input, and a self-consistent one ICHARG = 1 in place of 11:

```
ENCUT = 500
LASPH = True
LMAXMIX = 6
EDIFF = 3e-06
ISMEAR = 0
SIGMA = 0.1
ISPIN = 2
METAGGA = R2SCAN
LDAU = True
LDAUTYPE = 3
LDAUL = 3 -1 -1 -1
LDAUU = 0.1 0.0 0.0 0.0
LDAUJ = 0.1 0.0 0.0 0.0
ISTART = 1
ICHARG = 11
```

With the density held, and LDAUU = 0 and LDAUJ = 0, which should give back the ground state:

```
DAV:   5    -0.248232874130E+03   -0.15758E-07   -0.16224E-07  8064   0.668E-03
DAV:   6    -0.248232874145E+03   -0.14870E-07   -0.14330E-07  8056   0.634E-03
   1 F= -.24823287E+03 E0= -.24820909E+03  d E =-.475743E-01  mag=     8.8815

 total charge
# of ion       s       p       d       f       tot
    1        2.140   5.862   0.909   2.711  11.622

 magnetization (x)
# of ion       s       p       d       f       tot
    1        0.024  -0.019   0.106   2.285   2.397
```

With the density held, and LDAUU = 0.1 and LDAUJ = 0.1:

```
DAV:   5    -0.248514361561E+03   -0.33309E-07   -0.33629E-07  9752   0.811E-03
DAV:   6    -0.248514361580E+03   -0.19330E-07   -0.19054E-07  8536   0.652E-03
   1 F= -.24851436E+03 E0= -.24849121E+03  d E =-.463000E-01  mag=     8.8815

 total charge
# of ion       s       p       d       f       tot
    1        2.140   5.862   0.908   2.885  11.795

 magnetization (x)
# of ion       s       p       d       f       tot
    1        0.024  -0.019   0.107   2.442   2.554
```

With the density held, and LDAUU = -0.1 and LDAUJ = -0.1:

```
DAV:   5    -0.247968649966E+03   -0.34899E-07   -0.34911E-07  9976   0.795E-03
DAV:   6    -0.247968649984E+03   -0.18048E-07   -0.18702E-07  8616   0.653E-03
   1 F= -.24796865E+03 E0= -.24794843E+03  d E =-.404438E-01  mag=     8.8815

 total charge
# of ion       s       p       d       f       tot
    1        2.140   5.863   0.910   2.545  11.458

 magnetization (x)
# of ion       s       p       d       f       tot
    1        0.024  -0.018   0.106   2.136   2.248
```

Self-consistent, with LDAUU = 0.1 and LDAUJ = 0.1:

```
DAV:  11    -0.248506653290E+03   -0.36804E-05   -0.24408E-05 19904   0.975E-02    0.308E-02
DAV:  12    -0.248506655026E+03   -0.17358E-05   -0.91347E-06  9840   0.231E-02
   1 F= -.24850666E+03 E0= -.24848275E+03  d E =-.478027E-01  mag=     8.8909

spin component  1
  0.7153  0.0000  0.3392  0.0000  0.0000  0.0000  0.0000
  0.0000  0.4883  0.0000  0.0000  0.0000  0.0000  0.0000
  0.3392  0.0000  0.2735 -0.0000  0.0000  0.0000  0.0000
  0.0000  0.0000 -0.0000  0.7776  0.0000 -0.3018  0.0000
  0.0000  0.0000  0.0000  0.0000  0.0166  0.0000  0.0021
  0.0000  0.0000  0.0000 -0.3018  0.0000  0.1994  0.0000
  0.0000  0.0000  0.0000  0.0000  0.0021  0.0000  0.0574
spin component  2
  0.0173  0.0000 -0.0112 -0.0000  0.0000 -0.0000  0.0000
  0.0000  0.0365  0.0000  0.0000 -0.0000  0.0000  0.0000
 -0.0112  0.0000  0.0367  0.0000  0.0000  0.0000  0.0000
 -0.0000  0.0000  0.0000  0.0232  0.0000  0.0008  0.0000
  0.0000 -0.0000  0.0000  0.0000  0.0146  0.0000  0.0013
 -0.0000  0.0000  0.0000  0.0008  0.0000  0.0502  0.0000
  0.0000  0.0000  0.0000  0.0000  0.0013  0.0000  0.0416
```

The traces are 2.5281 + 0.2201 = 2.7482.

Self-consistent, with LDAUU = -0.1 and LDAUJ = -0.1:

```
DAV:  10    -0.247961278906E+03   -0.46002E-05   -0.88407E-06 13432   0.876E-02    0.621E-02
DAV:  11    -0.247961280973E+03   -0.20664E-05   -0.19691E-05 15432   0.404E-02
   1 F= -.24796128E+03 E0= -.24793761E+03  d E =-.473471E-01  mag=     8.8715

spin component  1
  0.7113  0.0000  0.3394  0.0000  0.0000  0.0000  0.0000
  0.0000  0.4667  0.0000  0.0000  0.0000  0.0000  0.0000
  0.3394  0.0000  0.2709 -0.0000  0.0000  0.0000  0.0000
  0.0000  0.0000 -0.0000  0.7707  0.0000 -0.3034  0.0000
  0.0000  0.0000  0.0000  0.0000  0.0161  0.0000  0.0021
  0.0000  0.0000  0.0000 -0.3034  0.0000  0.1991  0.0000
  0.0000  0.0000  0.0000  0.0000  0.0021  0.0000  0.0553
spin component  2
  0.0169  0.0000 -0.0108 -0.0000  0.0000 -0.0000  0.0000
  0.0000  0.0366  0.0000  0.0000 -0.0000  0.0000  0.0000
 -0.0108  0.0000  0.0357  0.0000  0.0000  0.0000  0.0000
 -0.0000  0.0000  0.0000  0.0231  0.0000  0.0011  0.0000
  0.0000 -0.0000  0.0000  0.0000  0.0143  0.0000  0.0012
 -0.0000  0.0000  0.0000  0.0011  0.0000  0.0484  0.0000
  0.0000  0.0000  0.0000  0.0000  0.0012  0.0000  0.0405
```

The traces are 2.4901 + 0.2155 = 2.7056.

With the density held, and LDAUU = 0.05 and LDAUJ = 0.05:

```
DAV:   5    -0.248371425146E+03   -0.27640E-07   -0.27567E-07  8248   0.807E-03
DAV:   6    -0.248371425165E+03   -0.18932E-07   -0.19463E-07  8112   0.687E-03
   1 F= -.24837143E+03 E0= -.24834737E+03  d E =-.481031E-01  mag=     8.8815

 total charge
# of ion       s       p       d       f       tot
    1        2.140   5.862   0.908   2.798  11.709

 magnetization (x)
# of ion       s       p       d       f       tot
    1        0.024  -0.019   0.106   2.364   2.476
```

With the density held, and LDAUU = -0.05 and LDAUJ = -0.05:

```
DAV:   5    -0.248098684443E+03   -0.25530E-07   -0.25537E-07  8248   0.771E-03
DAV:   6    -0.248098684460E+03   -0.17801E-07   -0.17782E-07  8120   0.670E-03
   1 F= -.24809868E+03 E0= -.24807627E+03  d E =-.448275E-01  mag=     8.8815

 total charge
# of ion       s       p       d       f       tot
    1        2.140   5.863   0.909   2.625  11.537

 magnetization (x)
# of ion       s       p       d       f       tot
    1        0.024  -0.019   0.106   2.208   2.319
```

Self-consistent, with LDAUU = 0.05 and LDAUJ = 0.05:

```
DAV:   9    -0.248369490118E+03   -0.11834E-06   -0.34681E-06 10472   0.274E-02    0.234E-02
DAV:  10    -0.248369491142E+03   -0.10237E-05   -0.82496E-06 12816   0.509E-02
   1 F= -.24836949E+03 E0= -.24834566E+03  d E =-.476659E-01  mag=     8.8863

spin component  1
  0.7144  0.0000  0.3393  0.0000  0.0000  0.0000  0.0000
  0.0000  0.4828  0.0000  0.0000  0.0000  0.0000  0.0000
  0.3393  0.0000  0.2728 -0.0000  0.0000  0.0000  0.0000
  0.0000  0.0000 -0.0000  0.7759  0.0000 -0.3023  0.0000
  0.0000  0.0000  0.0000  0.0000  0.0164  0.0000  0.0021
  0.0000  0.0000  0.0000 -0.3023  0.0000  0.1994  0.0000
  0.0000  0.0000  0.0000  0.0000  0.0021  0.0000  0.0569
spin component  2
  0.0172  0.0000 -0.0111 -0.0000  0.0000 -0.0000  0.0000
  0.0000  0.0364  0.0000  0.0000 -0.0000  0.0000  0.0000
 -0.0111  0.0000  0.0364  0.0000  0.0000  0.0000  0.0000
 -0.0000  0.0000  0.0000  0.0231  0.0000  0.0009  0.0000
  0.0000 -0.0000  0.0000  0.0000  0.0145  0.0000  0.0013
 -0.0000  0.0000  0.0000  0.0009  0.0000  0.0497  0.0000
  0.0000  0.0000  0.0000  0.0000  0.0013  0.0000  0.0413
```

The traces are 2.5186 + 0.2186 = 2.7372.

Self-consistent, with LDAUU = -0.05 and LDAUJ = -0.05:

```
DAV:   9    -0.248096801595E+03   -0.99192E-06   -0.21515E-06  8592   0.219E-02    0.297E-02
DAV:  10    -0.248096804080E+03   -0.24844E-05   -0.70512E-06 12712   0.449E-02
   1 F= -.24809680E+03 E0= -.24807307E+03  d E =-.474672E-01  mag=     8.8764

spin component  1
  0.7124  0.0000  0.3394  0.0000  0.0000  0.0000  0.0000
  0.0000  0.4722  0.0000  0.0000  0.0000  0.0000  0.0000
  0.3394  0.0000  0.2715 -0.0000  0.0000  0.0000  0.0000
  0.0000  0.0000 -0.0000  0.7725  0.0000 -0.3030  0.0000
  0.0000  0.0000  0.0000  0.0000  0.0162  0.0000  0.0021
  0.0000  0.0000  0.0000 -0.3030  0.0000  0.1991  0.0000
  0.0000  0.0000  0.0000  0.0000  0.0021  0.0000  0.0559
spin component  2
  0.0171  0.0000 -0.0109 -0.0000  0.0000 -0.0000  0.0000
  0.0000  0.0366  0.0000  0.0000 -0.0000  0.0000  0.0000
 -0.0109  0.0000  0.0360  0.0000  0.0000  0.0000  0.0000
 -0.0000  0.0000  0.0000  0.0231  0.0000  0.0010  0.0000
  0.0000 -0.0000  0.0000  0.0000  0.0143  0.0000  0.0013
 -0.0000  0.0000  0.0000  0.0010  0.0000  0.0489  0.0000
  0.0000  0.0000  0.0000  0.0000  0.0013  0.0000  0.0408
```

The traces are 2.4998 + 0.2168 = 2.7166.

With the density held, and LDAUU = 0.1 and LDAUJ = -0.1:

```
DAV:   5    -0.248470846460E+03   -0.33910E-07   -0.34053E-07  9920   0.816E-03
DAV:   6    -0.248470846480E+03   -0.19651E-07   -0.19425E-07  8608   0.665E-03
   1 F= -.24847085E+03 E0= -.24844771E+03  d E =-.462719E-01  mag=     8.8815

 total charge
# of ion       s       p       d       f       tot
    1        2.140   5.862   0.909   2.868  11.780

 magnetization (x)
# of ion       s       p       d       f       tot
    1        0.024  -0.019   0.106   2.460   2.571
```

With the density held, and LDAUU = -0.1 and LDAUJ = 0.1:

```
DAV:   5    -0.248012285800E+03   -0.34996E-07   -0.34483E-07  9808   0.790E-03
DAV:   6    -0.248012285818E+03   -0.18363E-07   -0.18329E-07  8544   0.639E-03
   1 F= -.24801229E+03 E0= -.24799209E+03  d E =-.403929E-01  mag=     8.8815

 total charge
# of ion       s       p       d       f       tot
    1        2.140   5.863   0.909   2.562  11.474

 magnetization (x)
# of ion       s       p       d       f       tot
    1        0.024  -0.018   0.107   2.118   2.231
```

Self-consistent, with LDAUU = 0.1 and LDAUJ = -0.1:

```
DAV:  13    -0.248464360794E+03   -0.37619E-05   -0.93134E-06 14584   0.381E-02    0.402E-02
DAV:  14    -0.248464361101E+03   -0.30615E-06   -0.22108E-06  8304   0.356E-02
   1 F= -.24846436E+03 E0= -.24844032E+03  d E =-.480850E-01  mag=     8.8999

spin component  1
  0.7151  0.0000  0.3391  0.0000  0.0000  0.0000  0.0000
  0.0000  0.4978  0.0000  0.0000  0.0000  0.0000  0.0000
  0.3391  0.0000  0.2743 -0.0000  0.0000  0.0000  0.0000
  0.0000  0.0000 -0.0000  0.7796  0.0000 -0.3009  0.0000
  0.0000  0.0000  0.0000  0.0000  0.0167  0.0000  0.0020
  0.0000  0.0000  0.0000 -0.3009  0.0000  0.1991  0.0000
  0.0000  0.0000  0.0000  0.0000  0.0020  0.0000  0.0581
spin component  2
  0.0164  0.0000 -0.0102 -0.0000  0.0000 -0.0000  0.0000
  0.0000  0.0338  0.0000  0.0000 -0.0000  0.0000  0.0000
 -0.0102  0.0000  0.0337  0.0000  0.0000  0.0000  0.0000
 -0.0000  0.0000  0.0000  0.0216  0.0000  0.0005  0.0000
  0.0000 -0.0000  0.0000  0.0000  0.0134  0.0000  0.0011
 -0.0000  0.0000  0.0000  0.0005  0.0000  0.0461  0.0000
  0.0000  0.0000  0.0000  0.0000  0.0011  0.0000  0.0378
```

The traces are 2.5407 + 0.2028 = 2.7435.

Self-consistent, with LDAUU = -0.1 and LDAUJ = 0.1:

```
DAV:  13    -0.248006216205E+03    0.31144E-05   -0.11490E-06  8064   0.346E-02    0.129E-01
DAV:  14    -0.248006217052E+03   -0.84727E-06   -0.91499E-06 13928   0.407E-02
   1 F= -.24800622E+03 E0= -.24798267E+03  d E =-.470845E-01  mag=     8.8606

spin component  1
  0.7109  0.0000  0.3394  0.0000  0.0000  0.0000  0.0000
  0.0000  0.4563  0.0000  0.0000  0.0000  0.0000  0.0000
  0.3394  0.0000  0.2702 -0.0000  0.0000  0.0000  0.0000
  0.0000  0.0000 -0.0000  0.7681  0.0000 -0.3044  0.0000
  0.0000  0.0000  0.0000  0.0000  0.0160  0.0000  0.0022
  0.0000  0.0000  0.0000 -0.3044  0.0000  0.1996  0.0000
  0.0000  0.0000  0.0000  0.0000  0.0022  0.0000  0.0546
spin component  2
  0.0180  0.0000 -0.0120 -0.0000  0.0000 -0.0000  0.0000
  0.0000  0.0395  0.0000  0.0000 -0.0000  0.0000  0.0000
 -0.0120  0.0000  0.0390  0.0000  0.0000  0.0000  0.0000
 -0.0000  0.0000  0.0000  0.0248  0.0000  0.0015  0.0000
  0.0000 -0.0000  0.0000  0.0000  0.0156  0.0000  0.0015
 -0.0000  0.0000  0.0000  0.0015  0.0000  0.0530  0.0000
  0.0000  0.0000  0.0000  0.0000  0.0015  0.0000  0.0448
```

The traces are 2.4757 + 0.2347 = 2.7104.

For shifts of ±0.1 eV, χ₀ = (2.885 − 2.545) / 0.2 = 1.70000 and χ = (2.7482 − 2.7056) / 0.2 = 0.21300 electrons per eV. So U = 1/χ − 1/χ₀ = 4.69 − 0.59 = 4.11 eV, which the rounding of the printed numbers leaves uncertain by 0.02.

The energy falls by Nα + χα²/2, so the last cycles' energies give the same quantities by another road: χ₀ = (2 × (-248.2328741) − (-248.5143616) − (-247.9686500)) / 0.1² = 1.72633, and χ = (2 × (-248.2328741) − (-248.5066550) − (-247.9612810)) / 0.1² = 0.21879. From these U = 3.99 eV.

For shifts of ±0.05 eV, χ₀ = (2.798 − 2.625) / 0.1 = 1.73000 and χ = (2.7372 − 2.7166) / 0.1 = 0.20600 electrons per eV. So U = 1/χ − 1/χ₀ = 4.85 − 0.58 = 4.28 eV, which the rounding of the printed numbers leaves uncertain by 0.04.

The energy falls by Nα + χα²/2, so the last cycles' energies give the same quantities by another road: χ₀ = (2 × (-248.2328741) − (-248.3714252) − (-248.0986845)) / 0.05² = 1.74453, and χ = (2 × (-248.2328741) − (-248.3694911) − (-248.0968041)) / 0.05² = 0.21884. From these U = 4.00 eV.

For Hund's J the two spins are counted apart. With the density held they are half the sum and half the difference of the charge and the moment.

| Run | Lowering of ↑ (eV) | Of ↓ (eV) | ↑ electrons | ↓ electrons |
| --- | --- | --- | --- | --- |
| bare | 0.1 | 0.1 | 2.6635 | 0.2215 |
| bare | -0.1 | -0.1 | 2.3405 | 0.2045 |
| bare | 0.1 | -0.1 | 2.6640 | 0.2040 |
| bare | -0.1 | 0.1 | 2.3400 | 0.2220 |
| screened | 0.1 | 0.1 | 2.5281 | 0.2201 |
| screened | -0.1 | -0.1 | 2.4901 | 0.2155 |
| screened | 0.1 | -0.1 | 2.5407 | 0.2028 |
| screened | -0.1 | 0.1 | 2.4757 | 0.2347 |

Half the sum of the two kinds of shift's slopes is the answer to ↑ alone, and half their difference that to ↓ alone. With a row for each spin that answers and a column for each that is shifted, χ₀ = [[1.6175, -0.0025], [-0.0025, 0.0875]] and χ = [[0.2575, -0.0675], [-0.0682, 0.0912]]. Then f = χ⁻¹ − χ₀⁻¹ = [[4.21, 3.56], [3.60, 2.20]] eV, and J = (f↑↓ + f↓↑ − f↑↑ − f↓↓) / 4 = 0.18 eV. With no numerical error f↑↓ and f↓↑ would be equal. That formula weighs the two spins equally. Under opposite shifts they really change by a = 0.3250 and b = -0.1595 per eV, and with those weights J = −((f↑↑ − f↓↑)a + (f↑↓ − f↓↓)b) / (2(a − b)) = 0.02 eV. The latter is the one quoted, and moving the printed numbers at random by their rounding moves it by 0.023 eV.

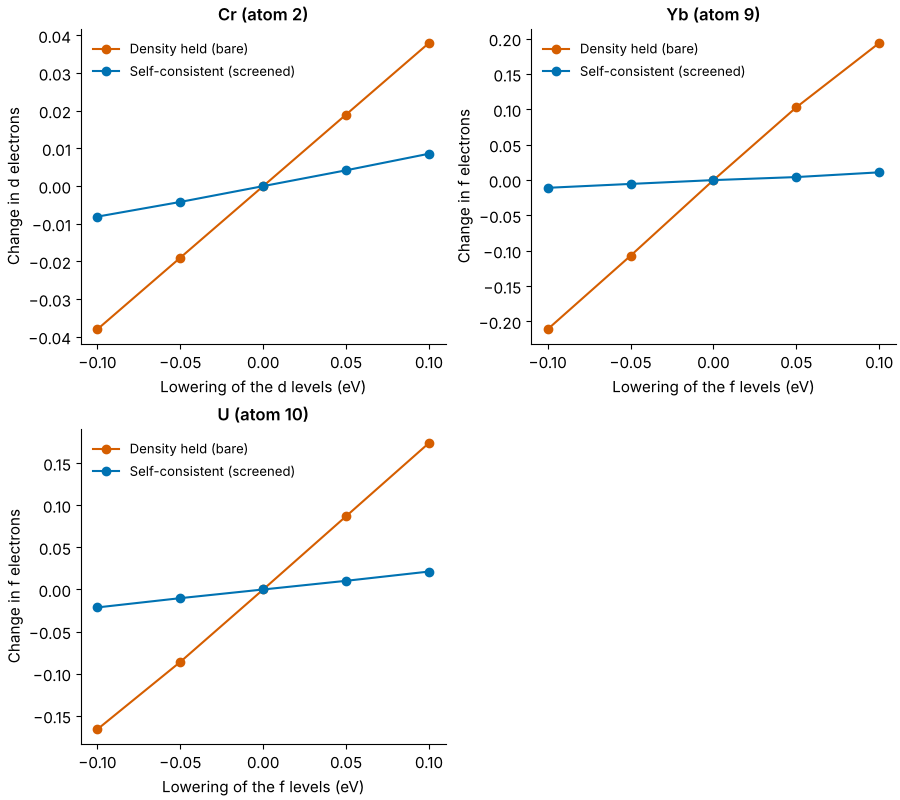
The electrons that one atom's shell gains as its levels are lowered, in the cell of 10 atoms. U is the inverse slope of the screened line less that of the bare one.

#### Results of the linear response

Cr (atom 2) has U = 9.34 eV in the cell of 10 atoms, from the counts. Its errors are 0.09 eV from the printed digits, 0.25 eV from the difference between counts and energies, 0.03 eV from halving the shift (by the energies), or 0.27 eV in quadrature. Its J is 1.24 ± 0.03 eV, with 0.02 from the printed digits, 0.02 from the weighting of the spins.

Yb (atom 9) has U = 8.64 eV in the cell of 10 atoms, from the counts. Its errors are 0.06 eV from the printed digits, 0.12 eV from the difference between counts and energies, 1.47 eV from halving the shift (by the energies), or 1.47 eV in quadrature. Its J is 1.38 ± 0.42 eV, with 0.15 from the printed digits, 0.40 from the weighting of the spins.

U (atom 10) has U = 4.11 eV in the cell of 10 atoms, from the counts. Its errors are 0.02 eV from the printed digits, 0.12 eV from the difference between counts and energies, 0.00 eV from halving the shift (by the energies), or 0.12 eV in quadrature. Its J is 0.02 ± 0.17 eV, with 0.02 from the printed digits, 0.17 from the weighting of the spins.

### The U that is adopted

All of this crystal's polymorphs share one U for each element, so that their results can be compared. It was fixed on polymorph S135, and is rounded to 0.1 eV. Cr takes the lowest U that gives half of HSE06's gap, which by convention is the least that a shell is given. Each of Yb and uranium takes the U of its linear response, since the gap doesn't fix this shell's own U, and by convention an f shell's response goes before the match of its moment.

| Element | U (eV) | Fixed by |
| --- | --- | --- |
| Cr | 3.0 | half of HSE06's gap |
| Yb | 9.2 | linear response |
| U | 4.1 | linear response |

That U was fixed without the runs above, on state S135 of polymorph S135, which gave this scan.

A hybrid functional removes part of the same self-interaction error as a U does, with no parameter for each element. So one way to fix U is to ask at which value r²SCAN+U leaves the same moment on the open shell as HSE06 does. That moment measures how far the shell's electrons are shared with its neighbours. All these runs have the cell of 10 atoms, a 4×2×2 k-mesh and a cutoff of 500 eV, so that they can be compared directly. The U has Dudarev's form, in which it stands for U − J, and is the same on every open shell but Yb's, which keeps 9.2 eV throughout, its linear response's value in the primitive cell. Every run starts from the orbitals at U = 4 eV, directly or through its neighbours in U, and is restarted if it doesn't settle, sometimes from free atoms. The inputs shown are excerpts, and the cycles shown are the last start's last. HSE06 has PRECFOCK = Fast. In the tables of moments, ion 1 is Cr, ion 2 is Cr, ion 9 is Yb, ion 10 is U.

#### r²SCAN+U at U = 0 eV, in state S135

```
DAV:  15    -0.246397609274E+03   -0.26504E-04   -0.12041E-04  4580   0.416E-02    0.470E-01
DAV:  16    -0.246397617038E+03   -0.77640E-05   -0.25624E-05  2120   0.600E-02
   1 F= -.24639762E+03 E0= -.24639687E+03  d E =-.149236E-02  mag=     8.0001

 magnetization (x)
# of ion       s       p       d       f       tot
    1        0.019   0.019   2.811  -0.000   2.850
    2        0.019   0.023   2.800  -0.000   2.843
    9        0.001   0.001   0.002  -0.014  -0.010
   10        0.021  -0.016   0.101   2.111   2.218
```

| Spin | Highest filled level (eV) | Lowest empty level (eV) |
| --- | --- | --- |
| 1 | 4.9068 | 5.2874 |
| 2 | 5.0782 | 5.8456 |

The number of filled bands differs between k-points. A band crosses the Fermi level on this mesh, so there is no gap.

#### r²SCAN+U at U = 2 eV, in state S135

```
DAV:  17    -0.243341591776E+03   -0.12033E-04   -0.41090E-06  1820   0.343E-02    0.654E-02
DAV:  18    -0.243341599799E+03   -0.80226E-05   -0.55261E-06  1970   0.296E-02
   1 F= -.24334160E+03 E0= -.24334160E+03  d E =-.241960E-07  mag=     8.0000

 magnetization (x)
# of ion       s       p       d       f       tot
    1        0.020   0.021   2.910   0.000   2.950
    2        0.020   0.024   2.893   0.000   2.936
    9        0.001   0.001  -0.001  -0.013  -0.012
   10        0.023  -0.017   0.092   2.056   2.154
```

| Spin | Highest filled level (eV) | Lowest empty level (eV) |
| --- | --- | --- |
| 1 | 5.3265 | 5.5265 |
| 2 | 5.1411 | 5.9333 |

The gap is 5.5265 − (5.3265) = 0.2000 eV.

#### r²SCAN+U at U = 4 eV, in state S135

```
ENCUT = 500
LASPH = True
LMAXMIX = 6
EDIFF = 9.999999999999999e-06
ISMEAR = 0
SIGMA = 0.03
ISPIN = 2
LDAU = True
LDAUTYPE = 2
LDAUL = 2 -1 3 3
LDAUU = 4.0 0.0 9.2 4.0
LDAUJ = 0 0 0 0
METAGGA = R2SCAN
ISTART = 0
ICHARG = 2
```

```
DAV:  55    -0.240636487299E+03   -0.18592E-04   -0.96093E-06  2390   0.218E-02    0.231E-02
DAV:  56    -0.240636488608E+03   -0.13090E-05   -0.37593E-06  2190   0.164E-02
   1 F= -.24063649E+03 E0= -.24063649E+03  d E =-.212140E-14  mag=     8.0001

 magnetization (x)
# of ion       s       p       d       f       tot
    1        0.020   0.022   2.986   0.000   3.028
    2        0.020   0.025   2.966   0.000   3.010
    9        0.001   0.000  -0.002  -0.012  -0.014
   10        0.024  -0.018   0.090   2.028   2.125
```

| Spin | Highest filled level (eV) | Lowest empty level (eV) |
| --- | --- | --- |
| 1 | 5.3584 | 5.7584 |
| 2 | 5.1804 | 5.9703 |

The gap is 5.7584 − (5.3584) = 0.4000 eV.

#### r²SCAN+U at U = 6 eV, in state S135

```
DAV:  14    -0.238218400759E+03   -0.14984E-04   -0.15780E-04  4680   0.543E-02    0.105E+00
DAV:  15    -0.238218401668E+03   -0.90934E-06   -0.14894E-05  2990   0.319E-02
   1 F= -.23821840E+03 E0= -.23821840E+03  d E =-.852178E-12  mag=     8.0000

 magnetization (x)
# of ion       s       p       d       f       tot
    1        0.020   0.023   3.037   0.000   3.081
    2        0.020   0.026   3.016   0.000   3.061
    9        0.000  -0.000  -0.003  -0.012  -0.014
   10        0.026  -0.018   0.092   2.011   2.111
```

| Spin | Highest filled level (eV) | Lowest empty level (eV) |
| --- | --- | --- |
| 1 | 5.3870 | 5.7606 |
| 2 | 5.2166 | 5.9902 |

The gap is 5.7606 − (5.3870) = 0.3736 eV.

#### r²SCAN+U at U = 8 eV, in state S135

```
DAV:  15    -0.236051020925E+03    0.44444E-04   -0.16771E-04  5020   0.162E-01    0.166E+00
DAV:  16    -0.236051025409E+03   -0.44837E-05   -0.16547E-05  2700   0.310E-02
   1 F= -.23605103E+03 E0= -.23605103E+03  d E =-.661073E-14  mag=     8.0000

 magnetization (x)
# of ion       s       p       d       f       tot
    1        0.020   0.023   3.062   0.000   3.106
    2        0.020   0.026   3.043   0.000   3.090
    9        0.000  -0.000  -0.003  -0.011  -0.015
   10        0.027  -0.018   0.095   2.007   2.112
```

| Spin | Highest filled level (eV) | Lowest empty level (eV) |
| --- | --- | --- |
| 1 | 5.4059 | 5.7526 |
| 2 | 5.2456 | 6.0194 |

The gap is 5.7526 − (5.4059) = 0.3467 eV.

#### r²SCAN+U at U = 10 eV, in state S135

```
DAV:  20    -0.234098478139E+03   -0.13951E-04   -0.21184E-05  2650   0.503E-02    0.375E-02
DAV:  21    -0.234098479664E+03   -0.15255E-05   -0.67358E-06  2030   0.320E-02
   1 F= -.23409848E+03 E0= -.23409848E+03  d E =-.591005E-15  mag=     8.0000

 magnetization (x)
# of ion       s       p       d       f       tot
    1        0.020   0.024   3.054   0.000   3.098
    2        0.020   0.026   3.046   0.000   3.092
    9        0.000  -0.000  -0.003  -0.011  -0.015
   10        0.028  -0.017   0.098   2.021   2.130
```

| Spin | Highest filled level (eV) | Lowest empty level (eV) |
| --- | --- | --- |
| 1 | 5.4271 | 5.7572 |
| 2 | 5.2871 | 6.0419 |

The gap is 5.7572 − (5.4271) = 0.3301 eV.

#### HSE06, in state S135

```
ENCUT = 500
LASPH = True
LMAXMIX = 6
EDIFF = 3.9999999999999996e-05
ISMEAR = 0
SIGMA = 0.03
ISPIN = 2
GGA = PE
LHFCALC = True
HFSCREEN = 0.20787
PRECFOCK = Fast
ISTART = 1
ICHARG = 0
```

```
DAV:  12    -0.854532426933E+02   -0.44582E-04   -0.82993E-05  2750   0.108E-01    0.394E-01
DAV:  13    -0.854532791192E+02   -0.36426E-04   -0.67744E-05  2450   0.103E-01
   1 F= -.85453279E+02 E0= -.85453279E+02  d E =-.343727E-37  mag=     8.0000

 magnetization (x)
# of ion       s       p       d       f       tot
    1        0.016   0.019   2.912   0.000   2.948
    2        0.016   0.023   2.898   0.000   2.937
    9        0.001   0.001   0.002  -0.045  -0.042
   10        0.015  -0.004   0.089   2.011   2.111
```

| Spin | Highest filled level (eV) | Lowest empty level (eV) |
| --- | --- | --- |
| 1 | 5.1893 | 5.7960 |
| 2 | 4.9516 | 5.9623 |

The gap is 5.7960 − (5.1893) = 0.6067 eV.

#### An earlier scan with one U on all the shells, from the relaxed state's moments, in state S135

U = 0 eV, with a gap of 0.000 eV:

```
DAV:  25    -0.248036843143E+03   -0.13084E-04   -0.34906E-05  2870   0.580E-02    0.326E-02
DAV:  26    -0.248036846963E+03   -0.38199E-05   -0.51544E-06  1830   0.370E-02
   1 F= -.24803685E+03 E0= -.24803521E+03  d E =-.327666E-02  mag=     8.0001

 magnetization (x)
# of ion       s       p       d       f       tot
    1        0.019   0.020   2.824  -0.000   2.864
    2        0.019   0.023   2.815   0.000   2.857
    9        0.005   0.026   0.007  -0.376  -0.338
   10        0.022  -0.017   0.119   2.287   2.411
```

U = 2 eV, with a gap of 0.000 eV:

```
DAV:  46    -0.244563338977E+03   -0.30650E-04   -0.24423E-05  2350   0.217E-01    0.551E-02
DAV:  47    -0.244563348087E+03   -0.91105E-05   -0.29622E-05  2640   0.739E-02
   1 F= -.24456335E+03 E0= -.24456136E+03  d E =-.397843E-02  mag=     7.9995

 magnetization (x)
# of ion       s       p       d       f       tot
    1        0.020   0.021   2.921  -0.000   2.962
    2        0.020   0.024   2.905  -0.000   2.948
    9        0.005   0.029   0.003  -0.431  -0.395
   10        0.021  -0.018   0.107   2.438   2.548
```

U = 4 eV, with a gap of 0.000 eV:

```
DAV:   4    -0.241499287357E+03   -0.98283E-06   -0.39182E-06  2430   0.263E-02    0.929E-02
DAV:   5    -0.241499283672E+03    0.36850E-05   -0.69821E-06  2370   0.830E-02
   1 F= -.24149928E+03 E0= -.24149706E+03  d E =-.443819E-02  mag=     8.1198

 magnetization (x)
# of ion       s       p       d       f       tot
    1        0.020   0.023   2.986   0.000   3.029
    2        0.020   0.024   2.976   0.000   3.020
    9        0.006   0.037   0.001  -0.589  -0.545
   10        0.018  -0.018   0.100   2.711   2.811
```

U = 6 eV, with a gap of 0.000 eV:

```
DAV:  23    -0.238913918080E+03   -0.42801E-04   -0.21365E-04  5150   0.923E-02    0.169E+00
DAV:  24    -0.238913920308E+03   -0.22277E-05   -0.24923E-05  3290   0.469E-02
   1 F= -.23891392E+03 E0= -.23891273E+03  d E =-.238695E-02  mag=     8.0118

 magnetization (x)
# of ion       s       p       d       f       tot
    1        0.020   0.024   3.027   0.000   3.071
    2        0.021   0.025   3.032   0.000   3.077
    9        0.008   0.048  -0.002  -0.871  -0.818
   10        0.015  -0.018   0.093   2.902   2.993
```

U = 8 eV, with a gap of 0.600 eV:

```
DAV:  19    -0.236804233392E+03   -0.11227E-04   -0.66450E-05  4410   0.559E-02    0.370E-01
DAV:  20    -0.236804239222E+03   -0.58300E-05   -0.51029E-06  2420   0.324E-02
   1 F= -.23680424E+03 E0= -.23680424E+03  d E =-.456910E-30  mag=     8.0000

 magnetization (x)
# of ion       s       p       d       f       tot
    1        0.020   0.025   3.042   0.000   3.086
    2        0.021   0.025   3.053   0.000   3.099
    9        0.008   0.051  -0.007  -0.987  -0.935
   10        0.015  -0.016   0.088   2.984   3.071
```

U = 10 eV, with a gap of 0.624 eV:

```
DAV:  15    -0.234961907838E+03   -0.20287E-04   -0.30316E-05  3060   0.544E-02    0.155E-01
DAV:  16    -0.234961909506E+03   -0.16673E-05   -0.14071E-05  2470   0.342E-02
   1 F= -.23496191E+03 E0= -.23496191E+03  d E =-.125237E-35  mag=     8.0000

 magnetization (x)
# of ion       s       p       d       f       tot
    1        0.020   0.025   3.038   0.000   3.083
    2        0.020   0.025   3.050   0.000   3.096
    9        0.007   0.051  -0.010  -0.994  -0.945
   10        0.015  -0.015   0.087   3.066   3.153
```

HSE06, with a gap of 0.584 eV:

```
DAV:  14    -0.854514091788E+02    0.12513E-03   -0.28612E-04  4770   0.196E-01    0.836E-01
DAV:  15    -0.854513801092E+02    0.29070E-04   -0.25656E-04  4370   0.165E-01
   1 F= -.85451380E+02 E0= -.85451380E+02  d E =-.232458E-29  mag=     8.0000

 magnetization (x)
# of ion       s       p       d       f       tot
    1        0.016   0.019   2.911   0.000   2.946
    2        0.016   0.023   2.898   0.000   2.937
    9        0.001   0.001   0.002  -0.047  -0.043
   10        0.015  -0.004   0.093   2.012   2.116
```

#### An earlier scan with one U on all the shells, from no moment on Yb and 2 μB on uranium, in state S135

U = 0 eV, with a gap of 0.000 eV:

```
DAV:  31    -0.247993783536E+03   -0.38375E-04   -0.49339E-06  1940   0.295E-02    0.146E+00
DAV:  32    -0.247993779407E+03    0.41284E-05   -0.35176E-06  1800   0.388E-02
   1 F= -.24799378E+03 E0= -.24799012E+03  d E =-.731651E-02  mag=     7.9920

 magnetization (x)
# of ion       s       p       d       f       tot
    1        0.019   0.020   2.832  -0.000   2.872
    2        0.019   0.023   2.817   0.000   2.860
    9        0.004   0.023   0.005  -0.397  -0.365
   10        0.022  -0.017   0.114   2.311   2.430
```

U = 2 eV, with a gap of 0.000 eV:

```
DAV:  30    -0.244486038691E+03    0.63689E-04   -0.11360E-04  4590   0.150E-01    0.179E+00
DAV:  31    -0.244486034865E+03    0.38251E-05   -0.12587E-05  1870   0.651E-02
   1 F= -.24448603E+03 E0= -.24448220E+03  d E =-.767585E-02  mag=     7.9996

 magnetization (x)
# of ion       s       p       d       f       tot
    1        0.020   0.022   2.928   0.000   2.970
    2        0.020   0.024   2.904   0.000   2.948
    9        0.004   0.024   0.001  -0.460  -0.431
   10        0.021  -0.017   0.103   2.421   2.527
```

U = 4 eV, with a gap of 0.000 eV:

```
DAV:  79    -0.241326071899E+03   -0.19994E-03   -0.45306E-05  3460   0.790E-02    0.181E+00
DAV:  80    -0.241326074357E+03   -0.24584E-05   -0.30099E-05  2540   0.253E-01
   1 F= -.24132607E+03 E0= -.24132249E+03  d E =-.716380E-02  mag=     8.0047

 magnetization (x)
# of ion       s       p       d       f       tot
    1        0.020   0.022   3.000   0.000   3.043
    2        0.020   0.025   2.973   0.000   3.017
    9        0.003   0.019  -0.002  -0.380  -0.360
   10        0.022  -0.018   0.098   2.392   2.494
```

U = 6 eV, with a gap of 0.380 eV:

```
DAV:  20    -0.238615457146E+03   -0.10993E-04   -0.55603E-05  3860   0.342E-02    0.593E-01
DAV:  21    -0.238615459865E+03   -0.27188E-05   -0.31781E-06  1910   0.269E-02
   1 F= -.23861546E+03 E0= -.23861546E+03  d E =-.843220E-14  mag=     7.9988

 magnetization (x)
# of ion       s       p       d       f       tot
    1        0.020   0.023   3.040   0.000   3.083
    2        0.020   0.026   3.022   0.000   3.068
    9        0.001   0.003  -0.002  -0.045  -0.043
   10        0.026  -0.018   0.101   2.009   2.119
```

U = 8 eV, with a gap of 0.348 eV:

```
DAV:  20    -0.236186825366E+03   -0.16515E-04   -0.16419E-05  2970   0.361E-02    0.267E-02
DAV:  21    -0.236186835157E+03   -0.97903E-05   -0.60977E-06  2390   0.293E-02
   1 F= -.23618684E+03 E0= -.23618684E+03  d E =-.122288E-10  mag=     8.0000

 magnetization (x)
# of ion       s       p       d       f       tot
    1        0.020   0.023   3.060   0.000   3.104
    2        0.020   0.026   3.043   0.000   3.089
    9        0.000   0.000  -0.003  -0.018  -0.021
   10        0.027  -0.018   0.096   2.009   2.114
```

U = 10 eV, with a gap of 0.332 eV:

```
DAV:  48    -0.234014338185E+03   -0.32124E-04   -0.15819E-04  3860   0.555E-02    0.163E-02
DAV:  49    -0.234014344262E+03   -0.60763E-05   -0.52946E-05  3600   0.549E-02
   1 F= -.23401434E+03 E0= -.23401434E+03  d E =-.955581E-14  mag=     8.0000

 magnetization (x)
# of ion       s       p       d       f       tot
    1        0.020   0.024   3.054   0.000   3.098
    2        0.020   0.026   3.046   0.000   3.092
    9        0.000  -0.001  -0.003  -0.008  -0.012
   10        0.028  -0.017   0.097   2.021   2.129
```

HSE06, with a gap of 0.602 eV:

```
DAV:  42    -0.854518106700E+02   -0.40981E-04   -0.19069E-05  2005   0.526E-02    0.428E-02
DAV:  43    -0.854518501756E+02   -0.39506E-04   -0.18127E-05  2145   0.517E-02
   1 F= -.85451850E+02 E0= -.85451850E+02  d E =-.546555E-37  mag=     8.0000

 magnetization (x)
# of ion       s       p       d       f       tot
    1        0.016   0.019   2.913   0.000   2.949
    2        0.016   0.023   2.897   0.000   2.936
    9        0.001   0.001   0.002  -0.045  -0.042
   10        0.014  -0.004   0.089   2.012   2.111
```

#### The valence at the adopted U, in state S135

Started from free atoms with 0 μB on Yb and 2 on uranium, and ending with a gap of 0.388 eV:

```
ENCUT = 500
LASPH = True
LMAXMIX = 6
EDIFF = 9.999999999999999e-06
ISMEAR = 0
SIGMA = 0.03
ISPIN = 2
LDAU = True
LDAUTYPE = 2
LDAUL = 2 -1 3 3
LDAUU = 3.0 0.0 9.2 4.1
LDAUJ = 0 0 0 0
METAGGA = R2SCAN
ISTART = 0
ICHARG = 2

DAV:  45    -0.241682723190E+03   -0.11532E-04   -0.15083E-05  2570   0.230E-02    0.281E-02
DAV:  46    -0.241682724946E+03   -0.17555E-05   -0.12333E-06  1800   0.148E-02
   1 F= -.24168272E+03 E0= -.24168272E+03  d E =-.997974E-14  mag=     7.9999

 magnetization (x)
# of ion       s       p       d       f       tot
    1        0.020   0.021   2.950   0.000   2.991
    2        0.020   0.025   2.931   0.000   2.975
    9        0.001   0.000  -0.001  -0.012  -0.013
   10        0.025  -0.018   0.093   2.031   2.131
```

Started from free atoms with −1 μB on Yb and 3 on uranium, and ending with a gap of 0.246 eV:

```
ENCUT = 500
LASPH = True
LMAXMIX = 6
EDIFF = 9.999999999999999e-06
ISMEAR = 0
SIGMA = 0.03
ISPIN = 2
LDAU = True
LDAUTYPE = 2
LDAUL = 2 -1 3 3
LDAUU = 3.0 0.0 9.2 4.1
LDAUJ = 0 0 0 0
METAGGA = R2SCAN
ISTART = 0
ICHARG = 2

DAV:  39    -0.241418718120E+03   -0.21738E-03   -0.28812E-06  2100   0.349E-02    0.196E-01
DAV:  40    -0.241418709496E+03    0.86239E-05   -0.52141E-06  2260   0.202E-02
   1 F= -.24141871E+03 E0= -.24141871E+03  d E =-.903129E-10  mag=     7.9961

 magnetization (x)
# of ion       s       p       d       f       tot
    1        0.020   0.022   2.946   0.000   2.987
    2        0.020   0.025   2.930   0.000   2.975
    9        0.001   0.000  -0.002  -0.013  -0.014
   10        0.025  -0.016   0.091   2.020   2.120
```

Started from free atoms with 0.4 μB on Yb and 2.9 on uranium, and ending with a gap of 0.387 eV:

```
ENCUT = 500
LASPH = True
LMAXMIX = 6
EDIFF = 9.999999999999999e-06
ISMEAR = 0
SIGMA = 0.03
ISPIN = 2
LDAU = True
LDAUTYPE = 2
LDAUL = 2 -1 3 3
LDAUU = 3.0 0.0 9.2 4.1
LDAUJ = 0 0 0 0
METAGGA = R2SCAN
ISTART = 0
ICHARG = 2

DAV:  42    -0.241680071412E+03   -0.23151E-03   -0.14100E-04  5210   0.795E-02    0.100E-01
DAV:  43    -0.241680064881E+03    0.65308E-05   -0.11799E-05  2420   0.200E-02
   1 F= -.24168006E+03 E0= -.24168006E+03  d E =-.715519E-14  mag=     7.9999

 magnetization (x)
# of ion       s       p       d       f       tot
    1        0.020   0.021   2.951   0.000   2.992
    2        0.020   0.024   2.930   0.000   2.974
    9        0.001   0.000  -0.001  -0.012  -0.013
   10        0.025  -0.017   0.092   2.029   2.128
```

#### Matching, in state S135

HSE06's gap is 0.6067 eV, and the scan's gaps run from 0.0000 to 0.4000 eV. No two neighbouring runs with a gap and HSE06's spin state lie on either side of it, so the gap fixes no U.

The gap reaches half of HSE06's at U = 2 + 2 × (0.3034 − 0.2000) / (0.4000 − 0.2000) = 3.03 eV. No shell that gets a U is given a lower one, so that the crystal stays clearly an insulator, as it is in HSE06.

Cr's mean moment is 2.9050 μB in HSE06, and 2.9015 and 2.9760 at U = 2 and 4 eV. So U = 2 + 2 × (2.9050 − 2.9015) / (2.9760 − 2.9015) = 2.09 eV. Atom by atom the same working gives 2.05, 2.14, and those that match have a standard deviation of 0.04 eV. The moment changes by 0.0372 μB per eV there, so its last printed digit is worth 0.03 eV. In quadrature these give ± 0.05 eV, which is numerical only.

Every Yb has under 0.3 μB in HSE06, which is too little to match.

The moment on uranium meets HSE06's at U = 6.0 eV and again higher up, so it doesn't fix one U.

### Wall times of this state's scan and responses

```
VASP, r²SCAN+U at U = 4 eV, begun from free atoms: 10 atoms, 4×2×2 k-mesh, 1639 s with any restarts, on 60 CPU cores (AMD EPYC)
VASP, r²SCAN+U at U = 2 eV, begun from another U's orbitals: 10 atoms, 4×2×2 k-mesh, 138 s with any restarts, on 60 CPU cores (AMD EPYC)
VASP, r²SCAN+U at U = 6 eV, begun from another U's orbitals: 10 atoms, 4×2×2 k-mesh, 109 s with any restarts, on 60 CPU cores (AMD EPYC)
VASP, r²SCAN+U at U = 8 eV, begun from another U's orbitals: 10 atoms, 4×2×2 k-mesh, 55 s with any restarts, on 60 CPU cores (AMD EPYC)
VASP, r²SCAN+U at U = 10 eV, begun from another U's orbitals: 10 atoms, 4×2×2 k-mesh, 55 s with any restarts, on 60 CPU cores (AMD EPYC)
VASP, HSE06, begun from r²SCAN+U's orbitals: 10 atoms, 4×2×2 k-mesh, 1268 s with any restarts, on 60 CPU cores (AMD EPYC)
VASP, r²SCAN's ground state, from free atoms: 10 atoms, 8×5×3 k-mesh, 2368 s with any restarts, on 60 CPU cores (AMD EPYC)
VASP, r²SCAN, with the density held, after a shift of 0 eV on atom 2: 10 atoms, 8×5×3 k-mesh, 38 s with any restarts, on 60 CPU cores (AMD EPYC)
VASP, r²SCAN, with the density held, after a shift of 0.1 eV on atom 2: 10 atoms, 8×5×3 k-mesh, 47 s with any restarts, on 60 CPU cores (AMD EPYC)
VASP, r²SCAN, with the density held, after a shift of -0.1 eV on atom 2: 10 atoms, 8×5×3 k-mesh, 46 s with any restarts, on 60 CPU cores (AMD EPYC)
VASP, r²SCAN, self-consistent, after a shift of 0.1 eV on atom 2: 10 atoms, 8×5×3 k-mesh, 94 s with any restarts, on 60 CPU cores (AMD EPYC)
VASP, r²SCAN, self-consistent, after a shift of -0.1 eV on atom 2: 10 atoms, 8×5×3 k-mesh, 88 s with any restarts, on 60 CPU cores (AMD EPYC)
VASP, r²SCAN, with the density held, after a shift of 0.05 eV on atom 2: 10 atoms, 8×5×3 k-mesh, 42 s with any restarts, on 60 CPU cores (AMD EPYC)
VASP, r²SCAN, with the density held, after a shift of -0.05 eV on atom 2: 10 atoms, 8×5×3 k-mesh, 45 s with any restarts, on 60 CPU cores (AMD EPYC)
VASP, r²SCAN, self-consistent, after a shift of 0.05 eV on atom 2: 10 atoms, 8×5×3 k-mesh, 83 s with any restarts, on 60 CPU cores (AMD EPYC)
VASP, r²SCAN, self-consistent, after a shift of -0.05 eV on atom 2: 10 atoms, 8×5×3 k-mesh, 86 s with any restarts, on 60 CPU cores (AMD EPYC)
VASP, r²SCAN, with the density held, after opposite shifts of 0.1 eV on atom 2: 10 atoms, 8×5×3 k-mesh, 46 s with any restarts, on 60 CPU cores (AMD EPYC)
VASP, r²SCAN, with the density held, after opposite shifts of -0.1 eV on atom 2: 10 atoms, 8×5×3 k-mesh, 47 s with any restarts, on 60 CPU cores (AMD EPYC)
VASP, r²SCAN, self-consistent, after opposite shifts of 0.1 eV on atom 2: 10 atoms, 8×5×3 k-mesh, 88 s with any restarts, on 60 CPU cores (AMD EPYC)
VASP, r²SCAN, self-consistent, after opposite shifts of -0.1 eV on atom 2: 10 atoms, 8×5×3 k-mesh, 113 s with any restarts, on 60 CPU cores (AMD EPYC)
VASP, r²SCAN's ground state, from free atoms: 10 atoms, 8×5×3 k-mesh, 2111 s with any restarts, on 60 CPU cores (Intel(R) Xeon(R) Processor)
VASP, r²SCAN, with the density held, after a shift of 0 eV on atom 9: 10 atoms, 8×5×3 k-mesh, 20 s with any restarts, on 60 CPU cores (Intel(R) Xeon(R) Processor)
VASP, r²SCAN, with the density held, after a shift of 0.1 eV on atom 9: 10 atoms, 8×5×3 k-mesh, 23 s with any restarts, on 60 CPU cores (Intel(R) Xeon(R) Processor)
VASP, r²SCAN, with the density held, after a shift of -0.1 eV on atom 9: 10 atoms, 8×5×3 k-mesh, 21 s with any restarts, on 60 CPU cores (Intel(R) Xeon(R) Processor)
VASP, r²SCAN, self-consistent, after a shift of 0.1 eV on atom 9: 10 atoms, 8×5×3 k-mesh, 102 s with any restarts, on 60 CPU cores (Intel(R) Xeon(R) Processor)
VASP, r²SCAN, self-consistent, after a shift of -0.1 eV on atom 9: 10 atoms, 8×5×3 k-mesh, 117 s with any restarts, on 60 CPU cores (Intel(R) Xeon(R) Processor)
VASP, r²SCAN, with the density held, after a shift of 0.05 eV on atom 9: 10 atoms, 8×5×3 k-mesh, 21 s with any restarts, on 60 CPU cores (Intel(R) Xeon(R) Processor)
VASP, r²SCAN, with the density held, after a shift of -0.05 eV on atom 9: 10 atoms, 8×5×3 k-mesh, 21 s with any restarts, on 60 CPU cores (Intel(R) Xeon(R) Processor)
VASP, r²SCAN, self-consistent, after a shift of 0.05 eV on atom 9: 10 atoms, 8×5×3 k-mesh, 88 s with any restarts, on 60 CPU cores (Intel(R) Xeon(R) Processor)
VASP, r²SCAN, self-consistent, after a shift of -0.05 eV on atom 9: 10 atoms, 8×5×3 k-mesh, 92 s with any restarts, on 60 CPU cores (Intel(R) Xeon(R) Processor)
VASP, r²SCAN, with the density held, after opposite shifts of 0.1 eV on atom 9: 10 atoms, 8×5×3 k-mesh, 22 s with any restarts, on 60 CPU cores (Intel(R) Xeon(R) Processor)
VASP, r²SCAN, with the density held, after opposite shifts of -0.1 eV on atom 9: 10 atoms, 8×5×3 k-mesh, 22 s with any restarts, on 60 CPU cores (Intel(R) Xeon(R) Processor)
VASP, r²SCAN, self-consistent, after opposite shifts of 0.1 eV on atom 9: 10 atoms, 8×5×3 k-mesh, 137 s with any restarts, on 60 CPU cores (Intel(R) Xeon(R) Processor)
VASP, r²SCAN, self-consistent, after opposite shifts of -0.1 eV on atom 9: 10 atoms, 8×5×3 k-mesh, 151 s with any restarts, on 60 CPU cores (Intel(R) Xeon(R) Processor)
VASP, r²SCAN's ground state, from free atoms: 10 atoms, 8×5×3 k-mesh, 1275 s with any restarts, on 60 CPU cores (Intel(R) Xeon(R) Processor)
VASP, r²SCAN, with the density held, after a shift of 0 eV on atom 10: 10 atoms, 8×5×3 k-mesh, 21 s with any restarts, on 60 CPU cores (Intel(R) Xeon(R) Processor)
VASP, r²SCAN, with the density held, after a shift of 0.1 eV on atom 10: 10 atoms, 8×5×3 k-mesh, 26 s with any restarts, on 60 CPU cores (Intel(R) Xeon(R) Processor)
VASP, r²SCAN, with the density held, after a shift of -0.1 eV on atom 10: 10 atoms, 8×5×3 k-mesh, 25 s with any restarts, on 60 CPU cores (Intel(R) Xeon(R) Processor)
VASP, r²SCAN, self-consistent, after a shift of 0.1 eV on atom 10: 10 atoms, 8×5×3 k-mesh, 63 s with any restarts, on 60 CPU cores (Intel(R) Xeon(R) Processor)
VASP, r²SCAN, self-consistent, after a shift of -0.1 eV on atom 10: 10 atoms, 8×5×3 k-mesh, 56 s with any restarts, on 60 CPU cores (Intel(R) Xeon(R) Processor)
VASP, r²SCAN, with the density held, after a shift of 0.05 eV on atom 10: 10 atoms, 8×5×3 k-mesh, 24 s with any restarts, on 60 CPU cores (Intel(R) Xeon(R) Processor)
VASP, r²SCAN, with the density held, after a shift of -0.05 eV on atom 10: 10 atoms, 8×5×3 k-mesh, 22 s with any restarts, on 60 CPU cores (Intel(R) Xeon(R) Processor)
VASP, r²SCAN, self-consistent, after a shift of 0.05 eV on atom 10: 10 atoms, 8×5×3 k-mesh, 49 s with any restarts, on 60 CPU cores (Intel(R) Xeon(R) Processor)
VASP, r²SCAN, self-consistent, after a shift of -0.05 eV on atom 10: 10 atoms, 8×5×3 k-mesh, 48 s with any restarts, on 60 CPU cores (Intel(R) Xeon(R) Processor)
VASP, r²SCAN, with the density held, after opposite shifts of 0.1 eV on atom 10: 10 atoms, 8×5×3 k-mesh, 24 s with any restarts, on 60 CPU cores (Intel(R) Xeon(R) Processor)
VASP, r²SCAN, with the density held, after opposite shifts of -0.1 eV on atom 10: 10 atoms, 8×5×3 k-mesh, 24 s with any restarts, on 60 CPU cores (Intel(R) Xeon(R) Processor)
VASP, r²SCAN, self-consistent, after opposite shifts of 0.1 eV on atom 10: 10 atoms, 8×5×3 k-mesh, 66 s with any restarts, on 60 CPU cores (Intel(R) Xeon(R) Processor)
VASP, r²SCAN, self-consistent, after opposite shifts of -0.1 eV on atom 10: 10 atoms, 8×5×3 k-mesh, 63 s with any restarts, on 60 CPU cores (Intel(R) Xeon(R) Processor)
```

### Limits

The open shells' moments start parallel. That need not be the lowest spin order, so gaps in another order or on another k-mesh will differ. There is no spin–orbit coupling, and the atoms are held where r²SCAN+rVV10 put them. The runs leave out rVV10. A U belongs to the projectors on which it acts, here those of VASP's Cr_sv_GW, Yb_h, U, and doesn't carry over to another code or another PAW file. An open f shell can have several metastable orbital fillings, which weren't searched, and its moment here is of spin alone. Plain r²SCAN makes this state a metal. On so few k-points a small gap may be only a spacing of levels. The linear response includes the refilling of levels. Only the atoms named were shifted. Any other kind of site may answer differently, which the errors leave out. A matched U is a fit to HSE06, and the linear response's is a curvature of r²SCAN's energy, so the two need not agree, and neither's error covers their difference. The scan gives the same U to every open shell, so its gaps answer to those shells together. The response is from one cell only, whose size is untested, for Cr (atom 2), Yb (atom 9), U (atom 10). Too few runs of the scan have HSE06's net moment for Cr to be matched. Every Yb has under 0.3 μB in HSE06, which is too little to match. Too few runs of the scan have HSE06's net moment for uranium to be matched. The electrons didn't settle at U = 0 eV. The adopted U was fixed earlier, on state S135 of polymorph S135, and can differ from this state's. Cr's U is the one at which the scan that fixed it, on polymorph S135, reaches half of HSE06's gap with one U on the shells. In another state, or beside another shell's higher U, the gap may differ. Yb's adopted U is unusually high for such a shell, so it's in doubt. On state F2-4 neither the scan nor the linear response gave a U.

Further known sources of error: the PAW files or their frozen cores; a numerical error that none of the above covers.

## Charges and bonding of YbUCr2Se6 in polymorph F2

Values are weighted means over 3 orderings of this polymorph, ordering F2-1 (Pmma) (86%), ordering F2-4 (Pm) (7%) and ordering F2-2 (Amm2) (6%), which together stand for 99% of its weight at 300 K. Each one's share includes the orderings that it stands for, which have no DFT of their own. Their spin orders differ, so the means and the spread mix the effect of that with the effect of the atoms' order.

Bader's analysis divides space at the surfaces across which the electron density has no gradient, so that each nucleus has a basin. The basins were found in the density of all electrons, rebuilt from the projector-augmented waves, with the weights of Yu and Trinkle in critic2. The smooth valence density was then added up in them, since a grid can't resolve the cusps at the nuclei.

### Ordering F2-1 (Pmma)

The cell has 20 atoms, and these vectors in Å, which fix the axes x, y and z and all fractional coordinates: a₁ = (0.0000, -3.8327, 0.0000); a₂ = (-9.3154, 0.0000, 0.0000); a₃ = (0.0000, 0.0000, -12.0154). The density is that of r²SCAN+rVV10 in VASP at 600 eV, on a 9×4×3 mesh of k-points, and is tabulated on a grid of 60×144×180 points. A Hubbard U − J of 3 eV on the d shell of Cr, 9.2 eV on the f shell of Yb and 4.1 eV on the f shell of uranium is added, as calculated in VASP for this composition (for Cr chosen within the range tried to match half of HSE06's gap; for Yb and uranium from linear response), and the structure is kept as it was relaxed, without a U and with the relaxation's own spins. That relaxation ended with no gap. The spins were started as in the relaxation, but didn't keep to that. In μB, within spheres, the atoms that began with a moment ended with these: Cr +3.06, +3.03, +3.03, +3.06; Yb -0.01, -0.01; uranium +2.00, +2.00. No other start was run here, so this need not be the lowest state. These runs describe Yb²⁺ and U⁴⁺, the valence that HSE06 favours. With these Hubbard terms it is only metastable, and Yb³⁺ with U³⁺ lies lower.

```
       N       E                     dE             d eps       ncg     rms          rms(c)
DAV:   1    -0.478434808123E+03   -0.47843E+03   -0.30109E-04 29610   0.712E-02    0.124E-01
DAV:   2    -0.478434809828E+03   -0.17046E-05   -0.22826E-05 19041   0.489E-02    0.119E-01
DAV:   3    -0.478434812495E+03   -0.26671E-05   -0.10711E-05 16551   0.104E-01    0.417E-02
DAV:   4    -0.478434810734E+03    0.17603E-05   -0.47766E-06 13968   0.465E-02    0.315E-02
DAV:   5    -0.478434808772E+03    0.19622E-05   -0.34959E-06 12330   0.486E-02
   1 F= -.47843481E+03 E0= -.47843344E+03  d E =-.273505E-02  mag=    16.0049
```

This is critic2's table, with the atoms in order of atomic number. Volumes are in bohr³, each of 0.14818 Å³. The last column has the valence electrons in each basin, and the columns cp, ncp and mult, which label the sites, aren't used. Nor are Pop and Lap, the sums of the whole density and its Laplacian, which the cusps spoil.

```
* Integrated atomic properties
# Integrable properties 1 to 4
# Id   cp   ncp   Name  Z   mult     Volume            Pop             Lap          electrons
  1    1    1      Cr   24  --   7.20463356E+01  4.19562845E+01 -9.58058410E-01  1.26667596E+01
  2    2    2      Cr   24  --   7.18593980E+01  4.19514654E+01  1.87586616E-01  1.26617399E+01
  3    3    2      Cr   24  --   7.18593980E+01  4.19514654E+01  1.87586604E-01  1.26617399E+01
  4    4    1      Cr   24  --   7.20463356E+01  4.19562844E+01 -9.58058406E-01  1.26667596E+01
  5    5    3      Se   34  --   1.82761145E+02  3.74209619E+01  3.83028618E+01  7.04874930E+00
  6    6    3      Se   34  --   1.82761145E+02  3.74209619E+01  3.83028685E+01  7.04874930E+00
  7    7    4      Se   34  --   1.72306872E+02  4.05255936E+01 -2.96260689E-02  7.01781623E+00
  8    8    5      Se   34  --   1.80377186E+02  4.08668754E+01  5.19359701E+00  7.03043663E+00
  9    9    5      Se   34  --   1.80377186E+02  4.08668754E+01  5.19359262E+00  7.03043663E+00
  10   10   4      Se   34  --   1.72306872E+02  4.05255936E+01 -2.96260370E-02  7.01781623E+00
  11   11   6      Se   34  --   1.73622731E+02  4.56419592E+01 -1.45683561E+02  6.98306659E+00
  12   12   6      Se   34  --   1.73622731E+02  4.56419592E+01 -1.45683571E+02  6.98306659E+00
  13   13   5      Se   34  --   1.80377186E+02  4.08668754E+01  5.19359180E+00  7.03043663E+00
  14   14   4      Se   34  --   1.72306872E+02  4.05255936E+01 -2.96260682E-02  7.01781623E+00
  15   15   4      Se   34  --   1.72306872E+02  4.05255936E+01 -2.96260383E-02  7.01781623E+00
  16   16   5      Se   34  --   1.80377186E+02  4.08668754E+01  5.19359781E+00  7.03043663E+00
  17   17   7      Yb   70  --   1.07158219E+02  1.62285061E+02  1.66656545E-02  2.25912192E+01
  18   18   7      Yb   70  --   1.07158219E+02  1.62285061E+02  1.66726839E-02  2.25912192E+01
  19   19   8      U    92  --   1.34652293E+02  2.36123283E+03  9.78065764E+01  1.19519600E+01
  20   20   8      U    92  --   1.34652293E+02  2.36123283E+03  9.78065553E+01  1.19519600E+01
------------------------------------------------------------------------------------------------
  Sum                            2.89493648E+03  5.70654699E+03 -5.41912470E-09  2.04000001E+02
```

critic2 took 2.9 s, reading the grids included, with 16 threads (Intel(R) Xeon(R) Processor).

The basins hold 204.000 of the cell's 204 valence electrons, and fill 428.98 of its 428.99 Å³. An atom's charge is the valence count that the calculation gives it, less the electrons N in its basin. Its radius is that of a sphere of the basin's volume.

The moments are sums of VASP's spin density in soft-edged spheres round the atoms, as large as can be without overlapping (radii Cr 1.14 Å, Se 1.14 Å, U 1.31 Å). They miss the spin between the spheres, so they can lie below VASP's projected moments.

| Site | Atoms | Fractional position | Valence | N | Charge (e) | Volume (Å³) | Radius (Å) | Moment in a sphere (μB) |
| --- | --- | --- | --- | --- | --- | --- | --- | --- |
| Yb | 2 | 0.500 0.250 0.251 | 24 | 22.591 | +1.409 | 15.88 | 1.56 | -0.01, -0.01 |
| U | 2 | 0.000 0.250 0.755 | 14 | 11.952 | +2.048 | 19.95 | 1.68 | +2.00, +2.00 |
| Cr1 | 2 | 0.000 0.500 0.000 | 14 | 12.667 | +1.333 | 10.68 | 1.37 | +3.06, +3.06 |
| Cr2 | 2 | 0.500 0.000 0.500 | 14 | 12.662 | +1.338 | 10.65 | 1.36 | +3.03, +3.03 |
| Se1 | 2 | 0.000 0.750 0.924 | 6 | 7.049 | -1.049 | 27.08 | 1.86 | -0.08, -0.08 |
| Se2 | 4 | 0.500 0.050 0.861 | 6 | 7.018 | -1.018 | 25.53 | 1.83 | -0.11, -0.11, -0.11, -0.11 |
| Se3 | 4 | 0.000 0.952 0.638 | 6 | 7.030 | -1.030 | 26.73 | 1.85 | -0.11, -0.11, -0.11, -0.11 |
| Se4 | 2 | 0.500 0.750 0.423 | 6 | 6.983 | -0.983 | 25.73 | 1.83 | -0.10, -0.10 |

For an error bar the charges were found again in r²SCAN+U with lighter settings: 500 eV, a 3×1×1 mesh, a grid of 48×120×144 points and no rVV10.

```
* Integrated atomic properties
# Integrable properties 1 to 4
# Id   cp   ncp   Name  Z   mult     Volume            Pop             Lap          electrons
  1    1    1      Cr   24  --   7.18100650E+01  6.01113135E+01 -9.80673302E+00  1.26632403E+01
  2    2    2      Cr   24  --   7.12576198E+01  6.00805112E+01 -7.00969117E+00  1.26332309E+01
  3    3    2      Cr   24  --   7.12576198E+01  6.00805112E+01 -7.00969118E+00  1.26332309E+01
  4    4    1      Cr   24  --   7.18100650E+01  6.01113135E+01 -9.80673302E+00  1.26632403E+01
  5    5    3      Se   34  --   1.83008602E+02  1.17606898E+02 -1.36134152E+00  7.04928785E+00
  6    6    3      Se   34  --   1.83008602E+02  1.17606898E+02 -1.36134148E+00  7.04928785E+00
  7    7    4      Se   34  --   1.72213224E+02  8.58698361E+01 -4.84937568E-02  7.02402865E+00
  8    8    5      Se   34  --   1.80293233E+02  3.86608744E+01  7.91341339E-01  7.03837014E+00
  9    9    5      Se   34  --   1.80293233E+02  3.86608744E+01  7.91341333E-01  7.03837014E+00
  10   10   4      Se   34  --   1.72213224E+02  8.58698361E+01 -4.84937562E-02  7.02402865E+00
  11   11   6      Se   34  --   1.74307472E+02  7.89101473E+01 -9.34744185E+00  7.00193533E+00
  12   12   6      Se   34  --   1.74307472E+02  7.89101473E+01 -9.34744208E+00  7.00193533E+00
  13   13   5      Se   34  --   1.80293233E+02  3.86608744E+01  7.91341336E-01  7.03837014E+00
  14   14   4      Se   34  --   1.72213224E+02  8.58698361E+01 -4.84937652E-02  7.02402865E+00
  15   15   4      Se   34  --   1.72213224E+02  8.58698361E+01 -4.84937612E-02  7.02402865E+00
  16   16   5      Se   34  --   1.80293233E+02  3.86608744E+01  7.91341339E-01  7.03837014E+00
  17   17   7      Yb   70  --   1.07188934E+02  2.50390435E+02  1.97710137E+01  2.25786633E+01
  18   18   7      Yb   70  --   1.07188934E+02  2.50390435E+02  1.97710135E+01  2.25786633E+01
  19   19   8      U    92  --   1.34882632E+02  1.15846725E+02  6.26849889E+00  1.19488493E+01
  20   20   8      U    92  --   1.34882632E+02  1.15846725E+02  6.26849893E+00  1.19488493E+01
------------------------------------------------------------------------------------------------
  Sum                            2.89493648E+03  1.86401490E+03 -1.09278808E-10  2.04000009E+02
```

critic2 took 1.7 s, reading the grids included, with 16 threads (Intel(R) Xeon(R) Processor).

The error bar is the size of the change in each element's mean. It covers the settings, but neither the functional nor the choice of how to divide space.

| Element | First run (e) | Lighter settings (e) | ± |
| --- | --- | --- | --- |
| Yb | +1.409 | +1.421 | 0.012 |
| U | +2.048 | +2.051 | 0.003 |
| Cr | +1.336 | +1.352 | 0.016 |
| Se | -1.021 | -1.029 | 0.008 |

Hirshfeld's rule divides space otherwise. It shares the density at each point among the atoms in proportion to their free, neutral densities, and usually gives smaller charges. Here it was applied to the smooth valence density of the first run.

```
* Integrated atomic properties
# Integrable properties 1 to 4
# Id   cp   ncp   Name  Z   mult     Volume            Pop             Lap          electrons
  1    1    1      Cr   24  --   1.13048405E+02  4.29447927E+01  5.80729805E-01  1.35981666E+01
  2    2    2      Cr   24  --   1.13931375E+02  4.29562492E+01  6.37081796E-01  1.36089645E+01
  3    3    2      Cr   24  --   1.13931375E+02  4.29562493E+01  6.37081796E-01  1.36089645E+01
  4    4    1      Cr   24  --   1.13048405E+02  4.29447926E+01  5.80729805E-01  1.35981666E+01
  5    5    3      Se   34  --   1.44613669E+02  3.66274833E+01 -7.59712667E-01  6.29655792E+00
  6    6    3      Se   34  --   1.44613669E+02  3.66274833E+01 -7.59712667E-01  6.29655792E+00
  7    7    4      Se   34  --   1.37269091E+02  3.96924160E+01 -1.06558830E+00  6.22379714E+00
  8    8    5      Se   34  --   1.42204350E+02  4.00445203E+01 -9.41909197E-01  6.24589463E+00
  9    9    5      Se   34  --   1.42204350E+02  4.00445203E+01 -9.41909197E-01  6.24589463E+00
  10   10   4      Se   34  --   1.37269091E+02  3.96924160E+01 -1.06558830E+00  6.22379714E+00
  11   11   6      Se   34  --   1.39594489E+02  4.48518600E+01 -1.01292498E+00  6.23329006E+00
  12   12   6      Se   34  --   1.39594489E+02  4.48518600E+01 -1.01292498E+00  6.23329006E+00
  13   13   5      Se   34  --   1.42204350E+02  4.00445203E+01 -9.41909197E-01  6.24589463E+00
  14   14   4      Se   34  --   1.37269091E+02  3.96924160E+01 -1.06558830E+00  6.22379714E+00
  15   15   4      Se   34  --   1.37269091E+02  3.96924160E+01 -1.06558830E+00  6.22379714E+00
  16   16   5      Se   34  --   1.42204350E+02  4.00445203E+01 -9.41909197E-01  6.24589463E+00
  17   17   7      Yb   70  --   1.71813981E+02  1.63534192E+02  1.67954482E+00  2.37817482E+01
  18   18   7      Yb   70  --   1.71813981E+02  1.63534192E+02  1.67954482E+00  2.37817482E+01
  19   19   8      U    92  --   2.05519438E+02  2.36288505E+03  2.89027622E+00  1.35418894E+01
  20   20   8      U    92  --   2.05519438E+02  2.36288505E+03  2.89027571E+00  1.35418894E+01
------------------------------------------------------------------------------------------------
  Sum                            2.89493648E+03  5.70654699E+03 -4.95743623E-07  2.04000001E+02
```

critic2 took 8.4 s, reading the grids included, with 16 threads (Intel(R) Xeon(R) Processor).

| Element | Valence | Mean N | Hirshfeld charge (e) | Bader charge (e) |
| --- | --- | --- | --- | --- |
| Yb | 24 | 23.782 | +0.218 | +1.409 |
| U | 14 | 13.542 | +0.458 | +2.048 |
| Cr | 14 | 13.604 | +0.396 | +1.336 |
| Se | 6 | 6.245 | -0.245 | -1.021 |

The nominal charges are oxidation states that were assumed with the composition, and not calculated, so they need not be this structure's. Against them the mean Bader charges are Yb +1.41 for +3 (47%), U +2.05 for +3 (68%), Cr +1.34 for +3 (45%) and Se -1.02 for -2 (51%). The moment on Yb has vanished, so those oxidation states may not be this state's.

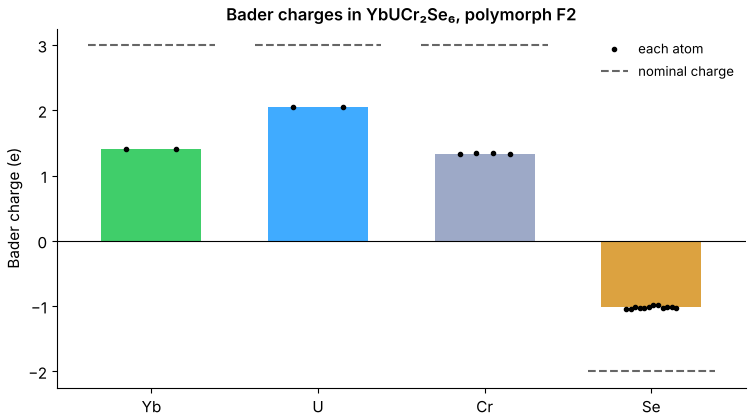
Ordering F2-1 (Pmma). The Bader charge of each atom (dots) and each element's mean (bars), with the assumed nominal charges (dashed).

Neighbours are pairs with no third atom in the sphere that they span, and within 1.2 times either atom's nearest distance, with each distance scaled by the two covalent radii. A contact with under a fifth of the density of the densest one between the same elements is left out, as is one whose line dips twice. Along each pair's straight line the density of all electrons was interpolated, and its least value found. That lies close to the bond critical point of an unbent bond. It is low where closed shells touch, and higher where electrons are shared. Its place divides the distance into two radii.

| Pair | Distance (Å) | In the cell | Least density (e/Å³) | First radius (Å) | Second radius (Å) |
| --- | --- | --- | --- | --- | --- |
| Cr1–Se1 | 2.502 | 4 | 0.402 | 1.10 | 1.40 |
| Cr2–Se4 | 2.505 | 4 | 0.380 | 1.08 | 1.43 |
| Cr2–Se3 | 2.572 | 8 | 0.356 | 1.11 | 1.47 |
| Cr1–Se2 | 2.587 | 8 | 0.327 | 1.11 | 1.47 |
| U–Se4 | 2.877 | 4 | 0.375 | 1.44 | 1.44 |
| U–Se2 | 2.956 | 8 | 0.306 | 1.48 | 1.48 |
| U–Se3 | 3.118 | 4 | 0.250 | 1.56 | 1.56 |
| Yb–Se1 | 2.839 | 4 | 0.254 | 1.33 | 1.50 |
| Yb–Se3 | 3.001 | 8 | 0.172 | 1.41 | 1.59 |
| Yb–Se2 | 3.098 | 4 | 0.144 | 1.43 | 1.67 |
| U–U | 3.833 | 2 | 0.102 | 1.92 | 1.92 |
| U–Cr1 | 3.749 | 4 | 0.089 | 1.87 | 1.87 |
| Yb–Yb | 3.833 | 2 | 0.061 | 1.92 | 1.92 |

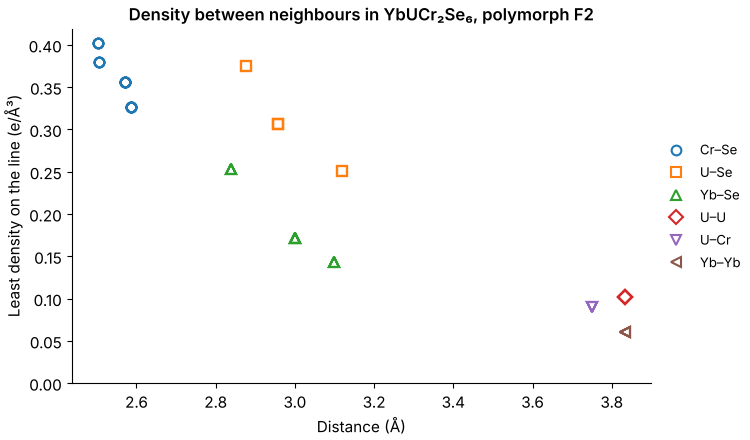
Ordering F2-1 (Pmma). The least electron density on the straight line between each pair of neighbours, against their distance.

This is the density in e/Å³ along the densest contact of each pair of elements, against the share of the way from the first atom to the second.

| Share | Cr–Se, 2.50 Å | U–Se, 2.88 Å | Yb–Se, 2.84 Å | U–U, 3.83 Å | U–Cr, 3.75 Å | Yb–Yb, 3.83 Å |
| --- | --- | --- | --- | --- | --- | --- |
| 0.15 | 12.7 | 24.8 | 21.5 | 9.49 | 8.02 | 6.84 |
| 0.20 | 6.46 | 7.33 | 7.13 | 3.43 | 2.69 | 2.31 |
| 0.25 | 2.77 | 3.17 | 3.17 | 1.46 | 1.19 | 0.754 |
| 0.30 | 1.2 | 1.73 | 1.42 | 0.609 | 0.517 | 0.267 |
| 0.35 | 0.617 | 0.982 | 0.657 | 0.273 | 0.234 | 0.116 |
| 0.40 | 0.431 | 0.592 | 0.357 | 0.151 | 0.13 | 0.0738 |
| 0.45 | 0.404 | 0.42 | 0.26 | 0.111 | 0.0962 | 0.0625 |
| 0.50 | 0.448 | 0.375 | 0.267 | 0.102 | 0.0895 | 0.0606 |
| 0.55 | 0.539 | 0.41 | 0.337 | 0.111 | 0.094 | 0.0625 |
| 0.60 | 0.682 | 0.508 | 0.46 | 0.151 | 0.106 | 0.0738 |
| 0.65 | 0.889 | 0.675 | 0.651 | 0.273 | 0.133 | 0.116 |
| 0.70 | 1.22 | 0.924 | 0.928 | 0.609 | 0.203 | 0.267 |
| 0.75 | 2.05 | 1.36 | 1.41 | 1.46 | 0.444 | 0.754 |
| 0.80 | 5.55 | 2.88 | 3.07 | 3.43 | 1.39 | 2.31 |
| 0.85 | 22.1 | 11.6 | 12.4 | 9.49 | 4.98 | 6.84 |

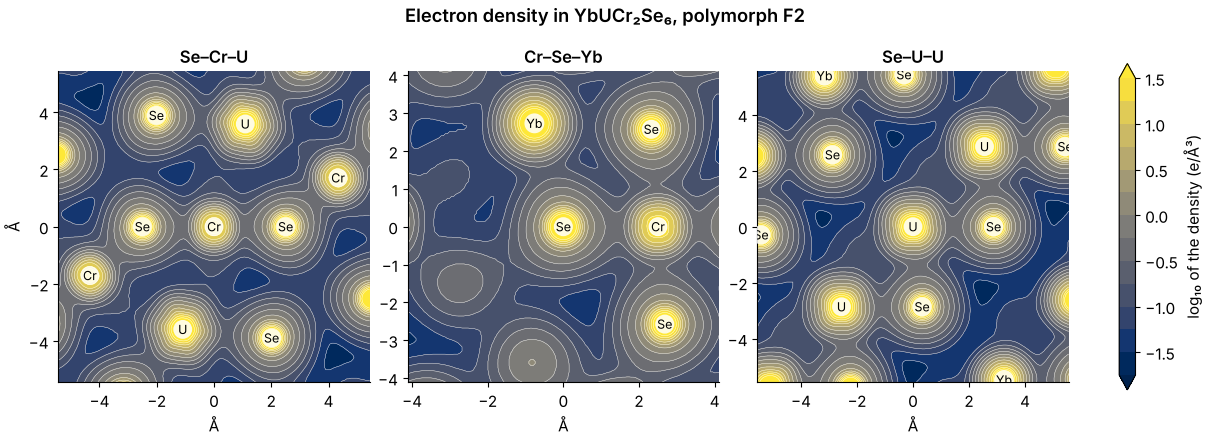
Ordering F2-1 (Pmma). The density of all electrons in planes through Se–Cr–U, Cr–Se–Yb and Se–U–U, with contours a quarter of a decade apart. Atoms within 0.35 Å of a plane are labelled.

The electron localisation function, ELF, is near 1 where electrons pair, 0.5 in a uniform gas, and near 0 between closed shells. It was found from the smooth valence orbitals, as the mean of the two spins', on a grid of 24×56×72 points, so it is only qualitative near a nucleus, and means nothing inside the cores. These are its values along the same lines.

| Share | Cr–Se | U–Se | Yb–Se | U–U | U–Cr | Yb–Yb |
| --- | --- | --- | --- | --- | --- | --- |
| 0.25 | 0.55 | 0.84 | 0.69 | 0.80 | 0.65 | 0.42 |
| 0.30 | 0.33 | 0.79 | 0.54 | 0.59 | 0.41 | 0.16 |
| 0.35 | 0.15 | 0.65 | 0.32 | 0.28 | 0.15 | 0.04 |
| 0.40 | 0.15 | 0.44 | 0.14 | 0.11 | 0.06 | 0.04 |
| 0.45 | 0.36 | 0.32 | 0.11 | 0.09 | 0.06 | 0.05 |
| 0.50 | 0.64 | 0.40 | 0.30 | 0.09 | 0.09 | 0.06 |
| 0.55 | 0.81 | 0.62 | 0.65 | 0.09 | 0.12 | 0.05 |
| 0.60 | 0.86 | 0.80 | 0.84 | 0.11 | 0.12 | 0.04 |
| 0.65 | 0.87 | 0.87 | 0.89 | 0.28 | 0.10 | 0.04 |
| 0.70 | 0.86 | 0.88 | 0.90 | 0.59 | 0.11 | 0.16 |
| 0.75 | 0.81 | 0.86 | 0.88 | 0.80 | 0.19 | 0.42 |

| Pair | Mean ELF where the density is least |
| --- | --- |
| Cr–Se | 0.25 |
| U–Se | 0.34 |
| Yb–Se | 0.11 |
| U–U | 0.09 |
| U–Cr | 0.09 |
| Yb–Yb | 0.06 |

Its maxima above 0.6 that lie over 0.45 Å from every nucleus mark bonding pairs, lone pairs, or the closed outer shell of an anion or a cation. One this close to a heavy atom can lie inside its core. In a void with almost no density the function is unreliable. Those over 0.5 Å beyond the nearest atom's covalent radius aren't listed. This is the highest beside each site.

| Nearest site | ELF | Fractional position | Distance (Å) | Next nearest | Its distance (Å) |
| --- | --- | --- | --- | --- | --- |
| Se2 | 0.92 | 0.500 0.036 0.181 | 0.94 | Yb | 2.17 |
| Se1 | 0.90 | 0.792 0.250 0.111 | 0.90 | Yb | 2.01 |
| Se3 | 0.90 | 0.000 0.625 0.681 | 0.88 | Yb | 2.39 |
| Se4 | 0.90 | 0.500 0.839 0.458 | 0.93 | Cr2 | 1.58 |
| U | 0.87 | 0.000 0.250 0.819 | 0.77 | Se2 | 2.72 |
| Yb | 0.81 | 0.458 0.286 0.222 | 0.50 | Se1 | 2.50 |
| Cr1 | 0.77 | 0.000 0.464 0.972 | 0.47 | Se2 | 2.34 |
| Cr2 | 0.77 | 0.500 0.536 0.528 | 0.47 | Se3 | 2.33 |

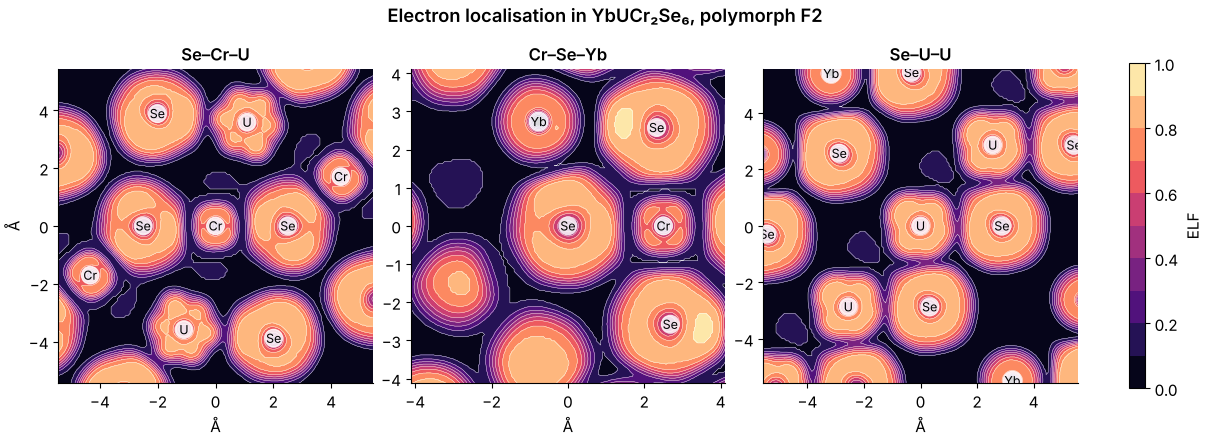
Ordering F2-1 (Pmma). The electron localisation function of the valence electrons in planes through Se–Cr–U, Cr–Se–Yb and Se–U–U. Atoms within 0.35 Å of a plane are labelled, and values inside their cores mean nothing. Any specks or ragged edges where the density is low are numerical noise.

VASP averages an electron's electrostatic energy in the smooth density over a small sphere round each nucleus. Between atoms of one element, a lower energy tends to bind the core electrons more tightly. It isn't a core level, which also feels exchange and correlation, and the true shape of the atom's own shells inside its sphere. So calculated core levels can split by more or less. These are VASP's values in eV, with the atoms in order of atomic number.

```
 average (electrostatic) potential at core
       1 -98.1849       2 -98.0637       3 -98.0637       4 -98.1849       5 -55.6947
       6 -55.6947       7 -56.6513       8 -56.1739       9 -56.1739      10 -56.6513
      11 -56.6640      12 -56.6640      13 -56.1739      14 -56.6513      15 -56.6513
      16 -56.1739      17 -69.3687      18 -69.3687      19 -95.0140      20 -95.0140
```

| Site | Energy at the core (eV) | Below the element's mean (eV) | Madelung potential of the Bader charges (V) | Of the nominal charges (V) |
| --- | --- | --- | --- | --- |
| Yb | -69.369 | 0.00 | -12.37 | -24.06 |
| U | -95.014 | 0.00 | -14.41 | -24.25 |
| Cr1 | -98.185 | +0.06 | -13.04 | -27.38 |
| Cr2 | -98.064 | -0.06 | -13.43 | -28.57 |
| Se1 | -55.695 | -0.64 | +8.80 | +19.03 |
| Se2 | -56.651 | +0.32 | +9.68 | +18.52 |
| Se3 | -56.174 | -0.16 | +8.77 | +17.77 |
| Se4 | -56.664 | +0.33 | +9.45 | +17.78 |

The Madelung potentials are Ewald sums over point charges at the other nuclei. A higher one binds electrons more tightly, but it leaves out the atom's own charge and the shapes of its neighbours, so it need not follow small shifts. Their energy, E = ½ Σ qV, is -6.93 eV per atom with the Bader charges and -26.58 with the nominal ones.

### Ordering F2-4 (Pm)

The cell has 40 atoms, and these vectors in Å, which fix the axes x, y and z and all fractional coordinates: a₁ = (7.6580, 0.0000, 0.0000); a₂ = (0.0000, 9.3208, 0.0000); a₃ = (-0.0019, 0.0000, 11.9830). The density is that of r²SCAN+rVV10 in VASP at 600 eV, on a 3×3×2 mesh of k-points, and is tabulated on a grid of 120×144×180 points. A Hubbard U − J of 3 eV on the d shell of Cr, 9.2 eV on the f shell of Yb and 4.1 eV on the f shell of uranium is added, as calculated in VASP for this composition (for Cr chosen within the range tried to match half of HSE06's gap; for Yb and uranium from linear response), and the structure is kept as it was relaxed, without a U and with the relaxation's own spins. That relaxation ended with no gap. The spins were started as in the relaxation, but didn't keep to that. In μB, within spheres, the atoms that began with a moment ended with these: Cr +3.01, +3.03, +3.03, +3.01, +3.03, +3.07, +3.07, +3.03; Yb -1.00, -0.01, -0.01, -1.00; uranium +2.67, +1.98, +1.99, +2.67. No other start was run here, so this need not be the lowest state.

```
       N       E                     dE             d eps       ncg     rms          rms(c)
DAV:   1    -0.958790333514E+03   -0.95879E+03   -0.50383E-04 19725   0.197E-01    0.233E-01
DAV:   2    -0.958790337625E+03   -0.41109E-05   -0.66055E-05 15705   0.770E-02    0.214E-01
DAV:   3    -0.958790337477E+03    0.14850E-06   -0.63725E-06 10155   0.405E-02    0.202E-01
DAV:   4    -0.958790338866E+03   -0.13897E-05   -0.28591E-05 10605   0.243E-01    0.144E-01
DAV:   5    -0.958790339623E+03   -0.75624E-06   -0.98797E-06  9090   0.235E-02
   1 F= -.95879034E+03 E0= -.95879034E+03  d E =-.733787E-05  mag=    32.0000
```

This is critic2's table, with the atoms in order of atomic number. Volumes are in bohr³, each of 0.14818 Å³. The last column has the valence electrons in each basin, and the columns cp, ncp and mult, which label the sites, aren't used. Nor are Pop and Lap, the sums of the whole density and its Laplacian, which the cusps spoil.

```
* Integrated atomic properties
# Integrable properties 1 to 4
# Id   cp   ncp   Name  Z   mult     Volume            Pop             Lap          electrons
  1    1    1      Cr   24  --   7.09475026E+01  2.39217561E+01 -1.54011485E-01  1.26575426E+01
  2    2    2      Cr   24  --   7.11224126E+01  2.67906177E+01 -4.91291373E-01  1.26683162E+01
  3    3    2      Cr   24  --   7.11229106E+01  2.67906610E+01 -4.91137359E-01  1.26683503E+01
  4    4    1      Cr   24  --   7.09474547E+01  2.39217423E+01 -1.54136699E-01  1.26575449E+01
  5    5    3      Cr   24  --   7.16718941E+01  2.89004155E+01 -8.57853296E-02  1.26546922E+01
  6    6    4      Cr   24  --   7.21824304E+01  2.22892670E+01 -7.71797062E-01  1.26677180E+01
  7    7    4      Cr   24  --   7.21814471E+01  2.22892097E+01 -7.71902026E-01  1.26676553E+01
  8    8    3      Cr   24  --   7.16720008E+01  2.89004222E+01 -8.61674473E-02  1.26546935E+01
  9    9    5      Se   34  --   1.77746575E+02  5.40524779E+01  3.78810558E-01  7.01038210E+00
  10   10   6      Se   34  --   1.72870832E+02  3.46010589E+01 -5.05167162E+00  7.02383951E+00
  11   11   7      Se   34  --   1.74265453E+02  3.54054608E+01  1.80924189E-01  7.02756097E+00
  12   12   8      Se   34  --   1.73866351E+02  3.67648566E+01  1.98974466E-01  7.03412656E+00
  13   13   9      Se   34  --   1.73439672E+02  3.93743270E+01  1.31852759E-01  7.04762122E+00
  14   14   10     Se   34  --   1.79697064E+02  3.57787391E+01 -9.77219501E-04  7.08766761E+00
  15   15   11     Se   34  --   1.80529097E+02  4.04294056E+01  5.36608845E-01  7.07727264E+00
  16   16   12     Se   34  --   1.76887034E+02  3.41937374E+01  1.69706147E+00  7.01753789E+00
  17   17   9      Se   34  --   1.73436614E+02  3.93742880E+01  1.31524933E-01  7.04758540E+00
  18   18   10     Se   34  --   1.79695579E+02  3.57787125E+01 -1.08220217E-03  7.08764361E+00
  19   19   7      Se   34  --   1.74266754E+02  3.54054294E+01  1.81385202E-01  7.02753164E+00
  20   20   8      Se   34  --   1.73866340E+02  3.67648490E+01  1.98754942E-01  7.03412022E+00
  21   21   13     Se   34  --   1.78166814E+02  8.16574276E+01 -9.53498082E-01  7.01655493E+00
  22   22   14     Se   34  --   1.73962726E+02  3.37777020E+01 -6.92474413E+00  7.01536888E+00
  23   23   15     Se   34  --   1.77698111E+02  3.59698123E+01  1.62756165E+00  7.03453386E+00
  24   24   16     Se   34  --   1.77132677E+02  3.75698656E+01  8.35494295E-01  7.03699654E+00
  25   25   17     Se   34  --   1.73222046E+02  4.60424117E+01  7.30548315E-01  7.04642491E+00
  26   26   18     Se   34  --   1.80393073E+02  3.55705522E+01 -9.54191509E-01  7.08709685E+00
  27   27   19     Se   34  --   1.81623022E+02  5.75628820E+01  3.37569444E+00  7.06883701E+00
  28   28   20     Se   34  --   1.78025743E+02  3.35861297E+01  1.71155602E+01  7.02570422E+00
  29   29   17     Se   34  --   1.73219597E+02  4.60423678E+01  7.29805769E-01  7.04638038E+00
  30   30   18     Se   34  --   1.80390831E+02  3.55705006E+01 -9.54173919E-01  7.08704731E+00
  31   31   15     Se   34  --   1.77696845E+02  3.59698344E+01  1.62632304E+00  7.03455779E+00
  32   32   16     Se   34  --   1.77132160E+02  3.75698491E+01  8.34072263E-01  7.03698057E+00
  33   33   21     Yb   70  --   1.01816313E+02  6.87436093E+01  7.78525017E-01  2.20834197E+01
  34   34   22     Yb   70  --   1.05885296E+02  7.23349452E+01 -1.82176459E+00  2.25992646E+01
  35   35   23     Yb   70  --   1.06070949E+02  1.19138040E+02 -3.32822080E+00  2.25971492E+01
  36   36   24     Yb   70  --   1.01764665E+02  7.13159129E+01  2.00325254E+00  2.20821829E+01
  37   37   25     U    92  --   1.37388712E+02  9.62262692E+01  3.12984112E+00  1.22129850E+01
  38   38   26     U    92  --   1.34609987E+02  8.50012460E+01 -1.82607074E+00  1.19329255E+01
  39   39   27     U    92  --   1.35809086E+02  9.89271219E+01 -2.16287011E+00  1.19256082E+01
  40   40   28     U    92  --   1.37666722E+02  2.85951208E+02 -9.43708233E+00  1.22105761E+01
------------------------------------------------------------------------------------------------
  Sum                            5.77209079E+03  2.07625512E+03 -2.53740140E-10  4.07999997E+02
```

critic2 took 6.9 s, reading the grids included, with 16 threads (Intel(R) Xeon(R) Processor).

The basins hold 408.000 of the cell's 408 valence electrons, and fill 855.34 of its 855.34 Å³. An atom's charge is the valence count that the calculation gives it, less the electrons N in its basin. Its radius is that of a sphere of the basin's volume.

The moments are sums of VASP's spin density in soft-edged spheres round the atoms, as large as can be without overlapping (radii Cr 1.13 Å, Se 1.13 Å, Yb 1.28 Å, U 1.29 Å). They miss the spin between the spheres, so they can lie below VASP's projected moments.

| Site | Atoms | Fractional position | Valence | N | Charge (e) | Volume (Å³) | Radius (Å) | Moment in a sphere (μB) |
| --- | --- | --- | --- | --- | --- | --- | --- | --- |
| Yb1 | 1 | 0.249 0.000 0.748 | 24 | 22.083 | +1.917 | 15.09 | 1.53 | -1.00 |
| Yb2 | 1 | 0.501 0.000 0.246 | 24 | 22.599 | +1.401 | 15.69 | 1.55 | -0.01 |
| Yb3 | 1 | 0.750 0.500 0.255 | 24 | 22.597 | +1.403 | 15.72 | 1.55 | -0.01 |
| Yb4 | 1 | 0.750 0.000 0.748 | 24 | 22.082 | +1.918 | 15.08 | 1.53 | -1.00 |
| U1 | 1 | 0.999 0.500 0.754 | 14 | 12.213 | +1.787 | 20.36 | 1.69 | +2.67 |
| U2 | 1 | 0.998 0.000 0.247 | 14 | 11.933 | +2.067 | 19.95 | 1.68 | +1.98 |
| U3 | 1 | 0.252 0.500 0.250 | 14 | 11.926 | +2.074 | 20.12 | 1.69 | +1.99 |
| U4 | 1 | 0.499 0.500 0.756 | 14 | 12.211 | +1.789 | 20.40 | 1.70 | +2.67 |
| Cr1 | 2 | 0.250 0.751 0.501 | 14 | 12.658 | +1.342 | 10.51 | 1.36 | +3.01, +3.01 |
| Cr2 | 2 | 0.999 0.249 0.000 | 14 | 12.668 | +1.332 | 10.54 | 1.36 | +3.03, +3.03 |
| Cr3 | 2 | 0.750 0.749 0.500 | 14 | 12.655 | +1.345 | 10.62 | 1.36 | +3.03, +3.03 |
| Cr4 | 2 | 0.500 0.246 0.001 | 14 | 12.668 | +1.332 | 10.70 | 1.37 | +3.07, +3.07 |
| Se1 | 1 | 0.249 0.000 0.422 | 6 | 7.010 | -1.010 | 26.34 | 1.85 | -0.09 |
| Se2 | 1 | 0.249 0.500 0.576 | 6 | 7.024 | -1.024 | 25.62 | 1.83 | -0.09 |
| Se3 | 2 | 0.002 0.299 0.362 | 6 | 7.028 | -1.028 | 25.82 | 1.83 | -0.10, -0.10 |
| Se4 | 2 | 0.248 0.200 0.138 | 6 | 7.034 | -1.034 | 25.76 | 1.83 | -0.10, -0.10 |
| Se5 | 2 | 0.249 0.701 0.862 | 6 | 7.048 | -1.048 | 25.70 | 1.83 | -0.11, -0.11 |
| Se6 | 2 | 0.000 0.798 0.637 | 6 | 7.088 | -1.088 | 26.63 | 1.85 | -0.08, -0.08 |
| Se7 | 1 | 0.000 0.000 0.923 | 6 | 7.077 | -1.077 | 26.75 | 1.86 | -0.06 |
| Se8 | 1 | 0.997 0.500 0.076 | 6 | 7.018 | -1.018 | 26.21 | 1.84 | -0.09 |
| Se9 | 1 | 0.750 0.000 0.422 | 6 | 7.017 | -1.017 | 26.40 | 1.85 | -0.08 |
| Se10 | 1 | 0.748 0.500 0.575 | 6 | 7.015 | -1.015 | 25.78 | 1.83 | -0.09 |
| Se11 | 2 | 0.498 0.300 0.362 | 6 | 7.035 | -1.035 | 26.33 | 1.85 | -0.10, -0.10 |
| Se12 | 2 | 0.752 0.200 0.139 | 6 | 7.037 | -1.037 | 26.25 | 1.84 | -0.10, -0.10 |
| Se13 | 2 | 0.750 0.701 0.862 | 6 | 7.046 | -1.046 | 25.67 | 1.83 | -0.11, -0.11 |
| Se14 | 2 | 0.500 0.798 0.637 | 6 | 7.087 | -1.087 | 26.73 | 1.85 | -0.08, -0.08 |
| Se15 | 1 | 0.499 0.000 0.922 | 6 | 7.069 | -1.069 | 26.91 | 1.86 | -0.07 |
| Se16 | 1 | 0.504 0.500 0.075 | 6 | 7.026 | -1.026 | 26.38 | 1.85 | -0.09 |

For an error bar the charges were found again in r²SCAN+U with lighter settings: 500 eV, a 2×1×1 mesh, a grid of 96×120×144 points and no rVV10.

```
* Integrated atomic properties
# Integrable properties 1 to 4
# Id   cp   ncp   Name  Z   mult     Volume            Pop             Lap          electrons
  1    1    1      Cr   24  --   7.07122975E+01  2.61589063E+01 -1.51097028E+00  1.26470670E+01
  2    2    2      Cr   24  --   7.09918390E+01  3.16082065E+01 -3.05487235E+00  1.26561501E+01
  3    3    2      Cr   24  --   7.09918390E+01  3.16082065E+01 -3.05487234E+00  1.26561501E+01
  4    4    1      Cr   24  --   7.07122975E+01  2.61589063E+01 -1.51097028E+00  1.26470670E+01
  5    5    3      Cr   24  --   7.14494951E+01  3.56016648E+01 -2.75486983E+00  1.26430644E+01
  6    6    4      Cr   24  --   7.17766515E+01  2.22597326E+01 -1.67884545E+00  1.26548394E+01
  7    7    4      Cr   24  --   7.17766515E+01  2.22597326E+01 -1.67884545E+00  1.26548394E+01
  8    8    3      Cr   24  --   7.14494951E+01  3.56016648E+01 -2.75486983E+00  1.26430644E+01
  9    9    5      Se   34  --   1.78791507E+02  4.11906208E+01 -6.02424748E-01  6.99255215E+00
  10   10   6      Se   34  --   1.72269121E+02  5.19605670E+01  7.15114743E-01  7.00492160E+00
  11   11   7      Se   34  --   1.74455250E+02  3.57809716E+01  1.66080319E-01  7.02286313E+00
  12   12   8      Se   34  --   1.73138251E+02  4.47923243E+01  9.62561336E-01  7.00922080E+00
  13   13   9      Se   34  --   1.72812214E+02  4.61007056E+01  7.45426436E-01  7.01885471E+00
  14   14   10     Se   34  --   1.78807580E+02  3.54148438E+01  3.64332699E-01  7.00804487E+00
  15   15   11     Se   34  --   1.81457654E+02  1.09540332E+02  1.01913322E+00  7.00190322E+00
  16   16   12     Se   34  --   1.76776295E+02  3.72015560E+01  5.93071293E-01  7.01272389E+00
  17   17   9      Se   34  --   1.72812214E+02  4.61007056E+01  7.45426435E-01  7.01885471E+00
  18   18   10     Se   34  --   1.78807580E+02  3.54148438E+01  3.64332700E-01  7.00804487E+00
  19   19   7      Se   34  --   1.74455250E+02  3.57809716E+01  1.66080319E-01  7.02286313E+00
  20   20   8      Se   34  --   1.73138251E+02  4.47923243E+01  9.62561336E-01  7.00922080E+00
  21   21   13     Se   34  --   1.79266447E+02  4.53249168E+01  1.16145997E+00  7.00079067E+00
  22   22   14     Se   34  --   1.73307039E+02  3.72652014E+01  1.47096303E+00  6.99741879E+00
  23   23   15     Se   34  --   1.77424939E+02  4.43859423E+01  1.54017036E+00  7.02644780E+00
  24   24   16     Se   34  --   1.76342740E+02  5.11922705E+01  1.31464995E+00  7.00709288E+00
  25   25   17     Se   34  --   1.72619992E+02  4.68150776E+01  3.53172517E-01  7.02033093E+00
  26   26   18     Se   34  --   1.78972300E+02  3.54209662E+01 -4.01564387E-01  7.00523096E+00
  27   27   19     Se   34  --   1.82127431E+02  3.94351608E+01  3.87287047E-01  6.98759445E+00
  28   28   20     Se   34  --   1.77638260E+02  3.46375722E+01 -2.39007987E+00  7.01936110E+00
  29   29   17     Se   34  --   1.72619992E+02  4.68150776E+01  3.53172518E-01  7.02033093E+00
  30   30   18     Se   34  --   1.78972300E+02  3.54209662E+01 -4.01564387E-01  7.00523096E+00
  31   31   15     Se   34  --   1.77424939E+02  4.43859423E+01  1.54017036E+00  7.02644780E+00
  32   32   16     Se   34  --   1.76342740E+02  5.11922705E+01  1.31464995E+00  7.00709288E+00
  33   33   21     Yb   70  --   1.06908805E+02  7.46001174E+01  1.46874753E+00  2.25778791E+01
  34   34   22     Yb   70  --   1.06027151E+02  6.81570320E+01 -2.62803704E-01  2.25898255E+01
  35   35   23     Yb   70  --   1.06211129E+02  7.33435686E+01  2.18788858E+00  2.25959767E+01
  36   36   24     Yb   70  --   1.06850498E+02  7.99713823E+01  1.74099154E+00  2.25767705E+01
  37   37   25     U    92  --   1.37279726E+02  8.45043938E+01  7.36370453E-01  1.22030628E+01
  38   38   26     U    92  --   1.36258147E+02  8.28681110E+01 -1.93835893E+00  1.21226689E+01
  39   39   27     U    92  --   1.35926439E+02  1.13233642E+02 -1.08694900E+00  1.19253249E+01
  40   40   28     U    92  --   1.35988047E+02  1.23515094E+02  2.70904618E+00  1.19528345E+01
------------------------------------------------------------------------------------------------
  Sum                            5.77209079E+03  2.00781249E+03 -6.16178220E-11  4.08000023E+02
```

critic2 took 3.3 s, reading the grids included, with 16 threads (AMD EPYC).

The error bar is the size of the change in each element's mean. It covers the settings, but neither the functional nor the choice of how to divide space.

| Element | First run (e) | Lighter settings (e) | ± |
| --- | --- | --- | --- |
| Yb | +1.659 | +1.415 | 0.245 |
| U | +1.929 | +1.949 | 0.020 |
| Cr | +1.338 | +1.350 | 0.012 |
| Se | -1.044 | -1.011 | 0.034 |

Hirshfeld's rule divides space otherwise. It shares the density at each point among the atoms in proportion to their free, neutral densities, and usually gives smaller charges. Here it was applied to the smooth valence density of the first run.

```
* Integrated atomic properties
# Integrable properties 1 to 4
# Id   cp   ncp   Name  Z   mult     Volume            Pop             Lap          electrons
  1    1    1      Cr   24  --   1.12330591E+02  2.49320473E+01  7.61081132E-01  1.36090547E+01
  2    2    2      Cr   24  --   1.11731979E+02  2.77911582E+01  7.16842463E-01  1.36101739E+01
  3    3    2      Cr   24  --   1.11731979E+02  2.77911880E+01  7.16816097E-01  1.36101947E+01
  4    4    1      Cr   24  --   1.12330591E+02  2.49320309E+01  7.61088893E-01  1.36090544E+01
  5    5    3      Cr   24  --   1.13595592E+02  2.99025306E+01  7.55923471E-01  1.35992768E+01
  6    6    4      Cr   24  --   1.13521965E+02  2.32804366E+01  7.99530517E-01  1.36019120E+01
  7    7    4      Cr   24  --   1.13521965E+02  2.32804134E+01  7.99548497E-01  1.36018837E+01
  8    8    3      Cr   24  --   1.13595592E+02  2.99025308E+01  7.55922872E-01  1.35992719E+01
  9    9    5      Se   34  --   1.42360004E+02  5.32726636E+01 -9.61784922E-01  6.27101800E+00
  10   10   6      Se   34  --   1.37989866E+02  3.37903210E+01 -1.01119611E+00  6.25364978E+00
  11   11   7      Se   34  --   1.38171985E+02  3.45720780E+01 -1.03168174E+00  6.23282809E+00
  12   12   8      Se   34  --   1.37715088E+02  3.59257754E+01 -1.04991889E+00  6.23453014E+00
  13   13   9      Se   34  --   1.37437455E+02  3.85330852E+01 -1.08834871E+00  6.24521164E+00
  14   14   10     Se   34  --   1.41488730E+02  3.49306904E+01 -9.98289523E-01  6.27804459E+00
  15   15   11     Se   34  --   1.44089081E+02  3.96267430E+01 -8.58901481E-01  6.31595096E+00
  16   16   12     Se   34  --   1.40992766E+02  3.33966498E+01 -9.13275165E-01  6.26120044E+00
  17   17   9      Se   34  --   1.37437455E+02  3.85330742E+01 -1.08826439E+00  6.24520340E+00
  18   18   10     Se   34  --   1.41488730E+02  3.49306789E+01 -9.98257333E-01  6.27803550E+00
  19   19   7      Se   34  --   1.38171985E+02  3.45720585E+01 -1.03166575E+00  6.23281035E+00
  20   20   8      Se   34  --   1.37715088E+02  3.59257688E+01 -1.04992242E+00  6.23452446E+00
  21   21   13     Se   34  --   1.42469903E+02  8.08696032E+01 -1.04545206E+00  6.26932404E+00
  22   22   14     Se   34  --   1.38626362E+02  3.29708638E+01 -9.78169085E-01  6.24942084E+00
  23   23   15     Se   34  --   1.40601248E+02  3.51434666E+01 -9.89733167E-01  6.24647366E+00
  24   24   16     Se   34  --   1.40068930E+02  3.67404853E+01 -1.00060052E+00  6.24659760E+00
  25   25   17     Se   34  --   1.37252372E+02  4.52008019E+01 -1.10701602E+00  6.24377574E+00
  26   26   18     Se   34  --   1.41864301E+02  3.47221530E+01 -9.98345904E-01  6.27696946E+00
  27   27   19     Se   34  --   1.44812694E+02  5.67662800E+01 -9.00275422E-01  6.31423503E+00
  28   28   20     Se   34  --   1.41500122E+02  3.27793889E+01 -9.47679379E-01  6.25915539E+00
  29   29   17     Se   34  --   1.37252372E+02  4.52007860E+01 -1.10694315E+00  6.24375922E+00
  30   30   18     Se   34  --   1.41864301E+02  3.47221390E+01 -9.98302434E-01  6.27695754E+00
  31   31   15     Se   34  --   1.40601248E+02  3.51434824E+01 -9.89750888E-01  6.24649089E+00
  32   32   16     Se   34  --   1.40068930E+02  3.67404756E+01 -1.00059648E+00  6.24658817E+00
  33   33   21     Yb   70  --   1.71116521E+02  7.01651018E+01  1.92190055E+00  2.34466482E+01
  34   34   22     Yb   70  --   1.67966394E+02  7.35874376E+01  1.70093248E+00  2.37901916E+01
  35   35   23     Yb   70  --   1.68158794E+02  1.20390338E+02  1.60203158E+00  2.37882088E+01
  36   36   24     Yb   70  --   1.71178402E+02  7.27377150E+01  1.92974991E+00  2.34455631E+01
  37   37   25     U    92  --   2.06123804E+02  9.77914525E+01  2.64206082E+00  1.37166149E+01
  38   38   26     U    92  --   2.07240665E+02  8.66610656E+01  2.84755380E+00  1.35320753E+01
  39   39   27     U    92  --   2.09316018E+02  1.00584340E+02  2.77714451E+00  1.35232182E+01
  40   40   28     U    92  --   2.06588921E+02  2.87515823E+02  2.65624336E+00  1.37138996E+01
------------------------------------------------------------------------------------------------
  Sum                            5.77209079E+03  2.07625512E+03  4.34433955E-09  4.07999997E+02
```

critic2 took 17.6 s, reading the grids included, with 16 threads (Intel(R) Xeon(R) Processor).

| Element | Valence | Mean N | Hirshfeld charge (e) | Bader charge (e) |
| --- | --- | --- | --- | --- |
| Yb | 24 | 23.618 | +0.382 | +1.659 |
| U | 14 | 13.621 | +0.379 | +1.929 |
| Cr | 14 | 13.605 | +0.395 | +1.338 |
| Se | 6 | 6.258 | -0.258 | -1.044 |

The nominal charges are oxidation states that were assumed with the composition, and not calculated, so they need not be this structure's. Against them the mean Bader charges are Yb +1.66 for +3 (55%), U +1.93 for +3 (64%), Cr +1.34 for +3 (45%) and Se -1.04 for -2 (52%).

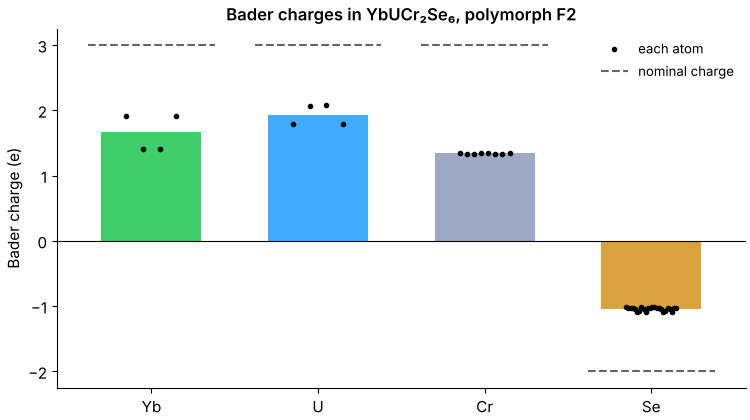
Ordering F2-4 (Pm). The Bader charge of each atom (dots) and each element's mean (bars), with the assumed nominal charges (dashed).

Neighbours are pairs with no third atom in the sphere that they span, and within 1.2 times either atom's nearest distance, with each distance scaled by the two covalent radii. A contact with under a fifth of the density of the densest one between the same elements is left out, as is one whose line dips twice. Along each pair's straight line the density of all electrons was interpolated, and its least value found. That lies close to the bond critical point of an unbent bond. It is low where closed shells touch, and higher where electrons are shared. Its place divides the distance into two radii.

| Pair | Distance (Å) | In the cell | Least density (e/Å³) | First radius (Å) | Second radius (Å) |
| --- | --- | --- | --- | --- | --- |
| Cr4–Se15 | 2.483 | 2 | 0.411 | 1.09 | 1.39 |
| Cr3–Se10 | 2.493 | 2 | 0.401 | 1.10 | 1.40 |
| Cr2–Se7 | 2.497 | 2 | 0.398 | 1.10 | 1.40 |
| Cr1–Se2 | 2.503 | 2 | 0.391 | 1.10 | 1.40 |
| Cr1–Se1 | 2.507 | 2 | 0.391 | 1.10 | 1.40 |
| Cr2–Se8 | 2.510 | 2 | 0.386 | 1.10 | 1.41 |
| Cr3–Se9 | 2.514 | 2 | 0.382 | 1.11 | 1.41 |
| Cr4–Se16 | 2.527 | 2 | 0.371 | 1.09 | 1.44 |
| Cr1–Se14 | 2.548 | 2 | 0.359 | 1.10 | 1.45 |
| Cr1–Se6 | 2.554 | 2 | 0.355 | 1.10 | 1.46 |
| Cr2–Se4 | 2.563 | 2 | 0.355 | 1.10 | 1.46 |
| Cr2–Se12 | 2.564 | 2 | 0.357 | 1.10 | 1.46 |
| Cr3–Se6 | 2.565 | 2 | 0.349 | 1.10 | 1.46 |
| Cr3–Se14 | 2.565 | 2 | 0.349 | 1.10 | 1.46 |
| Cr4–Se4 | 2.567 | 2 | 0.347 | 1.10 | 1.46 |
| Cr1–Se3 | 2.569 | 2 | 0.352 | 1.10 | 1.46 |
| Cr2–Se13 | 2.570 | 2 | 0.349 | 1.11 | 1.46 |
| Cr2–Se5 | 2.574 | 2 | 0.346 | 1.11 | 1.47 |
| Cr1–Se11 | 2.575 | 2 | 0.349 | 1.11 | 1.47 |
| Cr3–Se3 | 2.575 | 2 | 0.341 | 1.11 | 1.47 |
| Cr4–Se12 | 2.578 | 2 | 0.343 | 1.11 | 1.47 |
| Cr3–Se11 | 2.581 | 2 | 0.340 | 1.11 | 1.47 |
| Cr4–Se13 | 2.588 | 2 | 0.338 | 1.11 | 1.48 |
| Cr4–Se5 | 2.593 | 2 | 0.336 | 1.11 | 1.48 |
| U2–Se9 | 2.833 | 1 | 0.409 | 1.42 | 1.42 |
| U3–Se16 | 2.840 | 1 | 0.405 | 1.42 | 1.42 |
| U2–Se1 | 2.852 | 1 | 0.397 | 1.43 | 1.43 |
| U3–Se8 | 2.852 | 1 | 0.398 | 1.43 | 1.43 |
| U1–Se2 | 2.868 | 1 | 0.343 | 1.41 | 1.46 |
| U1–Se10 | 2.880 | 1 | 0.336 | 1.41 | 1.47 |
| U4–Se10 | 2.880 | 1 | 0.334 | 1.41 | 1.47 |
| U4–Se2 | 2.887 | 1 | 0.331 | 1.41 | 1.47 |
| U2–Se12 | 2.946 | 2 | 0.316 | 1.47 | 1.47 |
| U4–Se5 | 2.967 | 2 | 0.290 | 1.51 | 1.45 |
| U1–Se5 | 2.969 | 2 | 0.289 | 1.51 | 1.45 |
| U3–Se11 | 2.970 | 2 | 0.302 | 1.49 | 1.49 |
| U4–Se13 | 2.970 | 2 | 0.288 | 1.51 | 1.46 |
| U1–Se13 | 2.971 | 2 | 0.288 | 1.52 | 1.46 |
| U2–Se4 | 2.977 | 2 | 0.293 | 1.49 | 1.49 |
| U3–Se3 | 3.004 | 2 | 0.280 | 1.50 | 1.50 |
| U3–Se4 | 3.098 | 2 | 0.248 | 1.52 | 1.58 |
| U2–Se3 | 3.111 | 2 | 0.243 | 1.52 | 1.59 |
| U1–Se6 | 3.113 | 2 | 0.225 | 1.53 | 1.59 |
| U4–Se14 | 3.125 | 2 | 0.220 | 1.53 | 1.59 |
| Yb1–Se15 | 2.830 | 1 | 0.291 | 1.30 | 1.53 |
| Yb4–Se15 | 2.832 | 1 | 0.289 | 1.30 | 1.53 |
| Yb4–Se7 | 2.837 | 1 | 0.286 | 1.31 | 1.53 |
| Yb1–Se7 | 2.838 | 1 | 0.287 | 1.31 | 1.53 |
| Yb2–Se9 | 2.848 | 1 | 0.247 | 1.34 | 1.51 |
| Yb3–Se8 | 2.858 | 1 | 0.242 | 1.34 | 1.51 |
| Yb3–Se16 | 2.861 | 1 | 0.240 | 1.34 | 1.52 |
| Yb2–Se1 | 2.862 | 1 | 0.241 | 1.35 | 1.52 |
| Yb2–Se12 | 2.965 | 2 | 0.184 | 1.39 | 1.57 |
| Yb3–Se11 | 2.970 | 2 | 0.182 | 1.40 | 1.57 |
| Yb2–Se4 | 2.980 | 2 | 0.177 | 1.40 | 1.58 |
| Yb3–Se3 | 2.986 | 2 | 0.175 | 1.40 | 1.58 |
| Yb1–Se6 | 2.992 | 2 | 0.196 | 1.38 | 1.62 |
| Yb4–Se6 | 2.995 | 2 | 0.195 | 1.38 | 1.62 |
| Yb4–Se14 | 2.997 | 2 | 0.194 | 1.38 | 1.62 |
| Yb1–Se14 | 3.001 | 2 | 0.192 | 1.38 | 1.62 |
| Yb4–Se13 | 3.100 | 2 | 0.167 | 1.40 | 1.71 |
| Yb1–Se5 | 3.105 | 2 | 0.166 | 1.40 | 1.71 |
| Yb3–Se12 | 3.121 | 2 | 0.143 | 1.44 | 1.69 |
| Yb2–Se11 | 3.124 | 2 | 0.143 | 1.44 | 1.69 |
| U1–U4 | 3.827 | 1 | 0.097 | 1.91 | 1.91 |
| U1–U4 | 3.831 | 1 | 0.097 | 1.92 | 1.92 |
| U2–Cr2 | 3.754 | 2 | 0.091 | 1.84 | 1.91 |
| U1–Cr2 | 3.768 | 2 | 0.083 | 1.85 | 1.92 |
| U4–Cr4 | 3.773 | 2 | 0.082 | 1.85 | 1.92 |
| U3–Cr1 | 3.819 | 2 | 0.087 | 1.87 | 1.95 |
| Yb2–U2 | 3.803 | 1 | 0.078 | 1.71 | 2.09 |
| Yb3–U3 | 3.810 | 1 | 0.077 | 1.71 | 2.10 |
| Yb3–U3 | 3.849 | 1 | 0.074 | 1.73 | 2.12 |
| Yb2–U2 | 3.855 | 1 | 0.075 | 1.73 | 2.12 |
| Yb1–Yb4 | 3.820 | 1 | 0.076 | 1.91 | 1.91 |
| Yb1–Yb4 | 3.838 | 1 | 0.076 | 1.92 | 1.92 |
| Yb2–Cr4 | 3.724 | 2 | 0.068 | 1.71 | 2.01 |
| Yb3–Cr3 | 3.741 | 2 | 0.067 | 1.72 | 2.02 |
| Yb1–Cr1 | 3.759 | 2 | 0.075 | 1.69 | 2.07 |

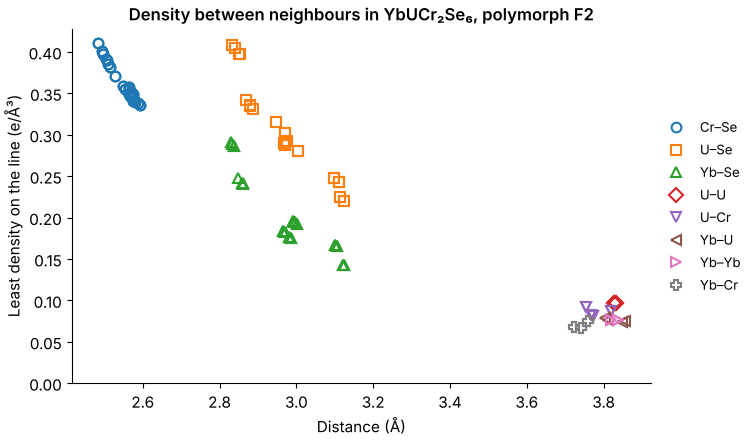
Ordering F2-4 (Pm). The least electron density on the straight line between each pair of neighbours, against their distance.

This is the density in e/Å³ along the densest contact of each pair of elements, against the share of the way from the first atom to the second.

| Share | Cr–Se, 2.48 Å | U–Se, 2.83 Å | Yb–Se, 2.83 Å | U–U, 3.83 Å | U–Cr, 3.75 Å | Yb–U, 3.80 Å | Yb–Yb, 3.84 Å | Yb–Cr, 3.76 Å |
| --- | --- | --- | --- | --- | --- | --- | --- | --- |
| 0.15 | 12.7 | 26.2 | 19.7 | 9.27 | 7.97 | 7.02 | 6.95 | 7.5 |
| 0.20 | 6.55 | 7.82 | 6.68 | 3.32 | 2.67 | 2.38 | 2.25 | 2.49 |
| 0.25 | 2.82 | 3.33 | 3.01 | 1.44 | 1.18 | 0.801 | 0.695 | 0.799 |
| 0.30 | 1.23 | 1.82 | 1.35 | 0.619 | 0.512 | 0.285 | 0.248 | 0.279 |
| 0.35 | 0.626 | 1.05 | 0.636 | 0.278 | 0.232 | 0.128 | 0.118 | 0.123 |
| 0.40 | 0.438 | 0.64 | 0.371 | 0.151 | 0.13 | 0.0862 | 0.085 | 0.0826 |
| 0.45 | 0.413 | 0.457 | 0.293 | 0.107 | 0.0972 | 0.0784 | 0.0769 | 0.0752 |
| 0.50 | 0.463 | 0.409 | 0.308 | 0.0972 | 0.0915 | 0.0831 | 0.0758 | 0.0789 |
| 0.55 | 0.56 | 0.443 | 0.378 | 0.108 | 0.097 | 0.0995 | 0.0769 | 0.0877 |
| 0.60 | 0.711 | 0.542 | 0.498 | 0.151 | 0.11 | 0.145 | 0.085 | 0.102 |
| 0.65 | 0.927 | 0.712 | 0.682 | 0.279 | 0.138 | 0.272 | 0.118 | 0.131 |
| 0.70 | 1.27 | 0.965 | 0.946 | 0.619 | 0.208 | 0.619 | 0.248 | 0.202 |
| 0.75 | 2.14 | 1.42 | 1.42 | 1.44 | 0.445 | 1.48 | 0.693 | 0.44 |
| 0.80 | 5.78 | 3.08 | 3.09 | 3.32 | 1.38 | 3.49 | 2.25 | 1.37 |
| 0.85 | 22.8 | 12.5 | 12.6 | 9.27 | 4.94 | 9.71 | 6.95 | 4.93 |

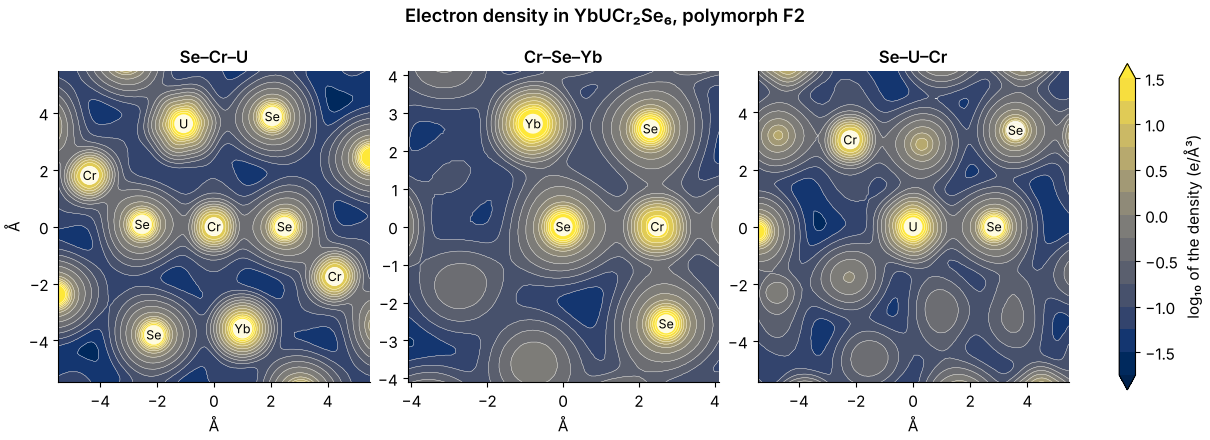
Ordering F2-4 (Pm). The density of all electrons in planes through Se–Cr–U, Cr–Se–Yb and Se–U–Cr, with contours a quarter of a decade apart. Atoms within 0.35 Å of a plane are labelled.

The electron localisation function, ELF, is near 1 where electrons pair, 0.5 in a uniform gas, and near 0 between closed shells. It was found from the smooth valence orbitals, as the mean of the two spins', on a grid of 48×56×72 points, so it is only qualitative near a nucleus, and means nothing inside the cores. These are its values along the same lines.

| Share | Cr–Se | U–Se | Yb–Se | U–U | U–Cr | Yb–U | Yb–Yb | Yb–Cr |
| --- | --- | --- | --- | --- | --- | --- | --- | --- |
| 0.25 | 0.56 | 0.83 | 0.74 | 0.83 | 0.65 | 0.43 | 0.38 | 0.44 |
| 0.30 | 0.33 | 0.79 | 0.54 | 0.66 | 0.40 | 0.16 | 0.11 | 0.16 |
| 0.35 | 0.14 | 0.65 | 0.30 | 0.34 | 0.14 | 0.05 | 0.04 | 0.04 |
| 0.40 | 0.15 | 0.46 | 0.16 | 0.14 | 0.06 | 0.04 | 0.05 | 0.04 |
| 0.45 | 0.36 | 0.34 | 0.20 | 0.10 | 0.06 | 0.06 | 0.08 | 0.08 |
| 0.50 | 0.66 | 0.42 | 0.47 | 0.09 | 0.09 | 0.08 | 0.10 | 0.11 |
| 0.55 | 0.83 | 0.63 | 0.76 | 0.10 | 0.13 | 0.08 | 0.08 | 0.13 |
| 0.60 | 0.88 | 0.80 | 0.86 | 0.14 | 0.13 | 0.11 | 0.05 | 0.12 |
| 0.65 | 0.89 | 0.86 | 0.90 | 0.34 | 0.11 | 0.28 | 0.04 | 0.10 |
| 0.70 | 0.88 | 0.88 | 0.89 | 0.66 | 0.11 | 0.59 | 0.11 | 0.11 |
| 0.75 | 0.84 | 0.86 | 0.87 | 0.83 | 0.18 | 0.80 | 0.38 | 0.19 |

| Pair | Mean ELF where the density is least |
| --- | --- |
| Cr–Se | 0.26 |
| U–Se | 0.29 |
| Yb–Se | 0.14 |
| U–U | 0.09 |
| U–Cr | 0.08 |
| Yb–U | 0.06 |
| Yb–Yb | 0.10 |
| Yb–Cr | 0.06 |

Its maxima above 0.6 that lie over 0.45 Å from every nucleus mark bonding pairs, lone pairs, or the closed outer shell of an anion or a cation. One this close to a heavy atom can lie inside its core. In a void with almost no density the function is unreliable. Those over 0.5 Å beyond the nearest atom's covalent radius aren't listed. This is the highest beside each site.

| Nearest site | ELF | Fractional position | Distance (Å) | Next nearest | Its distance (Å) |
| --- | --- | --- | --- | --- | --- |
| Se12 | 0.92 | 0.750 0.286 0.181 | 0.94 | Yb3 | 2.19 |
| Se11 | 0.92 | 0.500 0.214 0.319 | 0.95 | Yb2 | 2.18 |
| Se14 | 0.92 | 0.500 0.714 0.681 | 0.94 | U4 | 2.19 |
| Se6 | 0.92 | 0.000 0.714 0.681 | 0.94 | U1 | 2.18 |
| Se13 | 0.92 | 0.750 0.214 0.819 | 0.94 | Yb4 | 2.17 |
| Se5 | 0.92 | 0.250 0.214 0.819 | 0.94 | Yb1 | 2.17 |
| Se3 | 0.91 | 0.000 0.786 0.319 | 0.94 | U2 | 2.18 |
| Se4 | 0.91 | 0.250 0.714 0.181 | 0.95 | U3 | 2.16 |
| Se8 | 0.91 | 0.896 0.500 0.111 | 0.88 | Yb3 | 2.05 |
| Se16 | 0.91 | 0.604 0.500 0.111 | 0.88 | Yb3 | 2.05 |
| Se1 | 0.91 | 0.354 0.000 0.389 | 0.90 | Yb2 | 2.05 |
| Se9 | 0.90 | 0.646 0.000 0.389 | 0.89 | Yb2 | 2.04 |
| Se7 | 0.90 | 0.896 0.000 0.889 | 0.90 | Yb4 | 2.02 |
| Se15 | 0.90 | 0.604 0.000 0.889 | 0.90 | Yb4 | 2.02 |
| Se10 | 0.89 | 0.646 0.500 0.611 | 0.89 | U4 | 2.06 |
| Se2 | 0.89 | 0.146 0.500 0.611 | 0.90 | U1 | 2.05 |
| U2 | 0.87 | 0.000 0.000 0.181 | 0.79 | Se12 | 2.71 |
| U1 | 0.87 | 0.000 0.500 0.819 | 0.78 | Se5 | 2.72 |
| U3 | 0.87 | 0.250 0.500 0.319 | 0.84 | Se11 | 2.71 |
| U4 | 0.87 | 0.500 0.500 0.819 | 0.76 | Se13 | 2.73 |
| Yb1 | 0.85 | 0.250 0.946 0.750 | 0.50 | Se5 | 2.65 |
| Yb4 | 0.85 | 0.750 0.054 0.750 | 0.50 | Se13 | 2.65 |
| Yb2 | 0.81 | 0.542 0.964 0.264 | 0.51 | Se9 | 2.50 |
| Yb3 | 0.80 | 0.708 0.464 0.236 | 0.51 | Se16 | 2.51 |
| Cr3 | 0.77 | 0.750 0.786 0.528 | 0.48 | Se6 | 2.32 |
| Cr1 | 0.77 | 0.250 0.714 0.472 | 0.49 | Se3 | 2.31 |
| Cr4 | 0.77 | 0.500 0.714 0.972 | 0.50 | Se13 | 2.33 |
| Cr2 | 0.77 | 0.000 0.714 0.972 | 0.48 | Se5 | 2.32 |

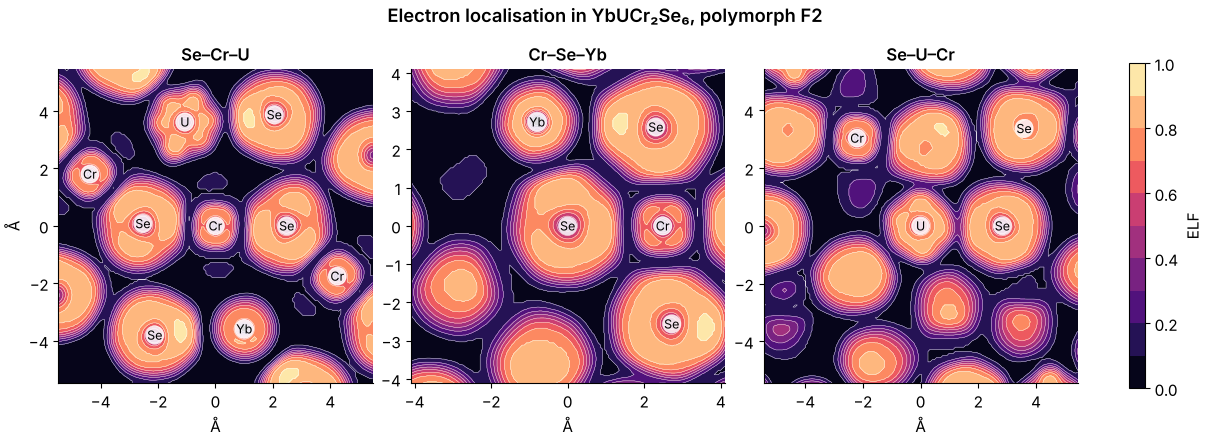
Ordering F2-4 (Pm). The electron localisation function of the valence electrons in planes through Se–Cr–U, Cr–Se–Yb and Se–U–Cr. Atoms within 0.35 Å of a plane are labelled, and values inside their cores mean nothing. Any specks or ragged edges where the density is low are numerical noise.

VASP averages an electron's electrostatic energy in the smooth density over a small sphere round each nucleus. Between atoms of one element, a lower energy tends to bind the core electrons more tightly. It isn't a core level, which also feels exchange and correlation, and the true shape of the atom's own shells inside its sphere. So calculated core levels can split by more or less. These are VASP's values in eV, with the atoms in order of atomic number.

```
 average (electrostatic) potential at core
       1 -98.0446       2 -98.0175       3 -98.0174       4 -98.0445       5 -98.0838
       6 -98.0268       7 -98.0277       8 -98.0837       9 -56.0443      10 -56.0666
      11 -56.3930      12 -56.4394      13 -56.3446      14 -56.3269      15 -56.1411
      16 -56.1119      17 -56.3442      18 -56.3268      19 -56.3931      20 -56.4395
      21 -56.0835      22 -56.0855      23 -56.1155      24 -56.1510      25 -56.3605
      26 -56.3294      27 -56.1544      28 -56.1320      29 -56.3602      30 -56.3292
      31 -56.1155      32 -56.1512      33 -77.2288      34 -69.4562      35 -69.4695
      36 -77.2303      37 -91.2982      38 -94.6680      39 -94.7257      40 -91.3106
```

| Site | Energy at the core (eV) | Below the element's mean (eV) | Madelung potential of the Bader charges (V) | Of the nominal charges (V) |
| --- | --- | --- | --- | --- |
| Yb1 | -77.229 | +3.88 | -14.23 | -23.93 |
| Yb2 | -69.456 | -3.89 | -11.84 | -24.01 |
| Yb3 | -69.469 | -3.88 | -11.90 | -24.17 |
| Yb4 | -77.230 | +3.88 | -14.31 | -24.00 |
| U1 | -91.298 | -1.70 | -13.70 | -24.18 |
| U2 | -94.668 | +1.67 | -15.47 | -24.34 |
| U3 | -94.726 | +1.73 | -15.49 | -24.34 |
| U4 | -91.311 | -1.69 | -13.74 | -24.16 |
| Cr1 | -98.045 | 0.00 | -13.47 | -28.48 |
| Cr2 | -98.017 | -0.03 | -13.17 | -27.88 |
| Cr3 | -98.084 | +0.04 | -13.69 | -28.25 |
| Cr4 | -98.027 | -0.02 | -13.37 | -27.61 |
| Se1 | -56.044 | -0.19 | +8.99 | +18.07 |
| Se2 | -56.067 | -0.17 | +9.11 | +17.91 |
| Se3 | -56.393 | +0.15 | +9.23 | +17.80 |
| Se4 | -56.439 | +0.20 | +9.50 | +18.41 |
| Se5 | -56.344 | +0.11 | +9.68 | +18.33 |
| Se6 | -56.327 | +0.09 | +10.00 | +18.11 |
| Se7 | -56.141 | -0.10 | +10.15 | +18.87 |
| Se8 | -56.112 | -0.13 | +9.09 | +18.40 |
| Se9 | -56.084 | -0.16 | +8.94 | +18.23 |
| Se10 | -56.086 | -0.15 | +8.90 | +18.15 |
| Se11 | -56.115 | -0.12 | +8.75 | +17.95 |
| Se12 | -56.151 | -0.09 | +8.94 | +18.47 |
| Se13 | -56.360 | +0.12 | +9.56 | +18.31 |
| Se14 | -56.329 | +0.09 | +9.87 | +18.10 |
| Se15 | -56.154 | -0.08 | +9.96 | +19.15 |
| Se16 | -56.132 | -0.11 | +8.99 | +18.43 |

The Madelung potentials are Ewald sums over point charges at the other nuclei. A higher one binds electrons more tightly, but it leaves out the atom's own charge and the shapes of its neighbours, so it need not follow small shifts. Their energy, E = ½ Σ qV, is -7.25 eV per atom with the Bader charges and -26.61 with the nominal ones.

### Ordering F2-2 (Amm2)

The cell has 10 atoms, and these vectors in Å, which fix the axes x, y and z and all fractional coordinates: a₁ = (0.0000, 3.8371, 0.0000); a₂ = (0.0000, -1.9185, -5.9997); a₃ = (-9.3057, 0.0000, 0.0000). The density is that of r²SCAN+rVV10 in VASP at 600 eV, on a 9×6×4 mesh of k-points, and is tabulated on a grid of 60×90×144 points. A Hubbard U − J of 3 eV on the d shell of Cr, 9.2 eV on the f shell of Yb and 4.1 eV on the f shell of uranium is added, as calculated in VASP for this composition (for Cr chosen within the range tried to match half of HSE06's gap; for Yb and uranium from linear response), and the structure is kept as it was relaxed, without a U and with the relaxation's own spins. That relaxation ended with no gap. The spins were started in the lowest collinear order that a search with its own U found for this cell, but didn't keep to that. In μB, within spheres, the atoms that began with a moment ended with these: Cr +3.03, +3.03; Yb -0.02; uranium +1.99. No other start was run here, so this need not be the lowest state. These runs describe Yb²⁺ and U⁴⁺, the valence that HSE06 favours. With these Hubbard terms it is only metastable, and Yb³⁺ with U³⁺ lies lower.

```
       N       E                     dE             d eps       ncg     rms          rms(c)
DAV:   1     0.150541482081E+04    0.15054E+04   -0.44713E+04 48002   0.588E+03
DAV:   2     0.116468913147E+03   -0.13889E+04   -0.12951E+04 57756   0.161E+03
DAV:   3    -0.221260545813E+03   -0.33773E+03   -0.31914E+03 59798   0.497E+02
DAV:   4    -0.265328213257E+03   -0.44068E+02   -0.42776E+02 58024   0.142E+02
DAV:   5    -0.270799267221E+03   -0.54711E+01   -0.53812E+01 59696   0.490E+01
DAV:   6    -0.272727519801E+03   -0.19283E+01   -0.19166E+01 60640   0.257E+01    0.136E+02
DAV:   7    -0.252576744111E+03    0.20151E+02   -0.23626E+02 54544   0.147E+02    0.583E+01
DAV:   8    -0.232984942252E+03    0.19592E+02   -0.60726E+01 57496   0.201E+02    0.288E+01
DAV:   9    -0.233834541456E+03   -0.84960E+00   -0.16890E+01 57464   0.507E+01    0.211E+01
DAV:  10    -0.236209031286E+03   -0.23745E+01   -0.47880E+00 60984   0.328E+01    0.182E+01
DAV:  11    -0.237608580579E+03   -0.13995E+01   -0.20103E+00 58440   0.139E+01    0.173E+01
DAV:  12    -0.238428037155E+03   -0.81946E+00   -0.68337E-01 58928   0.101E+01    0.188E+01
DAV:  13    -0.239187976901E+03   -0.75994E+00   -0.59182E-01 59616   0.107E+01    0.126E+01
DAV:  14    -0.239235656909E+03   -0.47680E-01   -0.77174E-01 60120   0.147E+01    0.822E+00
DAV:  15    -0.239021629525E+03    0.21403E+00   -0.42469E-01 55896   0.102E+01    0.637E+00
DAV:  16    -0.239060545858E+03   -0.38916E-01   -0.37057E-01 58016   0.877E+00    0.398E+00
DAV:  17    -0.239130406751E+03   -0.69861E-01   -0.15812E-01 60684   0.574E+00    0.279E+00
DAV:  18    -0.239153184797E+03   -0.22778E-01   -0.28071E-02 60552   0.203E+00    0.119E+00
DAV:  19    -0.239170442116E+03   -0.17257E-01   -0.18118E-02 58912   0.215E+00    0.972E-01
DAV:  20    -0.239178160477E+03   -0.77184E-02   -0.47810E-03 60508   0.661E-01    0.783E-01
DAV:  21    -0.239189586636E+03   -0.11426E-01   -0.26916E-03 59128   0.670E-01    0.636E-01
DAV:  22    -0.239213204129E+03   -0.23617E-01   -0.16096E-02 57760   0.162E+00    0.982E-01
DAV:  23    -0.239219997724E+03   -0.67936E-02   -0.10038E-02 59896   0.108E+00    0.583E-01
DAV:  24    -0.239226735859E+03   -0.67381E-02   -0.39490E-03 59040   0.815E-01    0.409E-01
DAV:  25    -0.239234930923E+03   -0.81951E-02   -0.56590E-03 59652   0.709E-01    0.511E-01
DAV:  26    -0.239239619295E+03   -0.46884E-02   -0.53198E-03 58960   0.706E-01    0.878E-01
DAV:  27    -0.239241090021E+03   -0.14707E-02   -0.17948E-03 57840   0.455E-01    0.578E-01
DAV:  28    -0.239243509424E+03   -0.24194E-02   -0.12112E-03 58008   0.458E-01    0.271E-01
DAV:  29    -0.239244770715E+03   -0.12613E-02   -0.74383E-04 58664   0.224E-01    0.220E-01
DAV:  30    -0.239245641151E+03   -0.87044E-03   -0.20925E-04 54136   0.157E-01    0.112E-01
DAV:  31    -0.239246704862E+03   -0.10637E-02   -0.21593E-04 57456   0.174E-01    0.100E-01
DAV:  32    -0.239247762330E+03   -0.10575E-02   -0.23425E-04 52880   0.150E-01    0.107E-01
DAV:  33    -0.239248362067E+03   -0.59974E-03   -0.13743E-04 51896   0.946E-02    0.116E-01
DAV:  34    -0.239247668574E+03    0.69349E-03   -0.90375E-05 44640   0.116E-01    0.120E-01
DAV:  35    -0.239242025794E+03    0.56428E-02   -0.42217E-03 52024   0.745E-01    0.216E-01
DAV:  36    -0.239246980781E+03   -0.49550E-02   -0.28599E-03 53268   0.700E-01    0.199E-01
DAV:  37    -0.239251425100E+03   -0.44443E-02   -0.35745E-03 55528   0.628E-01    0.217E-01
DAV:  38    -0.239264259864E+03   -0.12835E-01   -0.49861E-02 52458   0.257E+00    0.256E-01
DAV:  39    -0.239263971122E+03    0.28874E-03   -0.12326E-02 52316   0.109E+00    0.198E-01
DAV:  40    -0.239261169146E+03    0.28020E-02   -0.28028E-03 53444   0.492E-01    0.188E-01
DAV:  41    -0.239262251041E+03   -0.10819E-02   -0.70825E-04 52568   0.211E-01    0.239E-01
DAV:  42    -0.239265755032E+03   -0.35040E-02   -0.22012E-03 52404   0.526E-01    0.244E-01
DAV:  43    -0.239260720596E+03    0.50344E-02   -0.35541E-03 53750   0.755E-01    0.275E-01
DAV:  44    -0.239255591480E+03    0.51291E-02   -0.50061E-03 55708   0.708E-01    0.282E-01
DAV:  45    -0.239264016381E+03   -0.84249E-02   -0.97478E-03 52690   0.121E+00    0.247E-01
DAV:  46    -0.239277382684E+03   -0.13366E-01   -0.65202E-02 56074   0.276E+00    0.248E-01
DAV:  47    -0.239281675953E+03   -0.42933E-02   -0.33073E-02 56454   0.119E+00    0.321E-01
DAV:  48    -0.239278893529E+03    0.27824E-02   -0.19416E-02 51500   0.161E+00    0.194E-01
DAV:  49    -0.239283140235E+03   -0.42467E-02   -0.36611E-03 49572   0.835E-01    0.186E-01
DAV:  50    -0.239285731134E+03   -0.25909E-02   -0.32647E-03 55002   0.527E-01    0.161E-01
DAV:  51    -0.239282880782E+03    0.28504E-02   -0.18244E-03 52244   0.515E-01    0.139E-01
DAV:  52    -0.239286595231E+03   -0.37144E-02   -0.29409E-03 51908   0.672E-01    0.825E-02
DAV:  53    -0.239285377012E+03    0.12182E-02   -0.12733E-03 57048   0.261E-01    0.146E-01
DAV:  54    -0.239289165309E+03   -0.37883E-02   -0.32667E-03 51552   0.632E-01    0.883E-02
DAV:  55    -0.239290749798E+03   -0.15845E-02   -0.25785E-03 57848   0.399E-01    0.676E-02
DAV:  56    -0.239292087157E+03   -0.13374E-02   -0.24299E-03 53792   0.497E-01    0.450E-02
DAV:  57    -0.239292559173E+03   -0.47202E-03   -0.15295E-03 55880   0.227E-01    0.415E-02
DAV:  58    -0.239292460081E+03    0.99092E-04   -0.17217E-04 48346   0.130E-01    0.400E-02
DAV:  59    -0.239292680165E+03   -0.22008E-03   -0.30432E-04 52714   0.225E-01    0.432E-02
DAV:  60    -0.239292581899E+03    0.98266E-04   -0.14728E-04 51578   0.165E-01    0.327E-02
DAV:  61    -0.239292909064E+03   -0.32717E-03   -0.51666E-04 53560   0.274E-01    0.204E-02
DAV:  62    -0.239292818759E+03    0.90305E-04   -0.25260E-03 54988   0.513E-01    0.484E-02
DAV:  63    -0.239292956999E+03   -0.13824E-03   -0.58263E-04 49422   0.171E-01    0.456E-02
DAV:  64    -0.239293118150E+03   -0.16115E-03   -0.35350E-04 54090   0.189E-01    0.158E-02
DAV:  65    -0.239293142355E+03   -0.24205E-04   -0.91441E-05 48456   0.687E-02    0.104E-02
DAV:  66    -0.239293179477E+03   -0.37123E-04   -0.45966E-05 45056   0.772E-02    0.112E-02
DAV:  67    -0.239293144364E+03    0.35113E-04   -0.24515E-05 39906   0.759E-02    0.126E-02
DAV:  68    -0.239293185762E+03   -0.41398E-04   -0.26300E-05 38882   0.775E-02    0.881E-03
DAV:  69    -0.239293201344E+03   -0.15582E-04   -0.43859E-05 49840   0.554E-02    0.828E-03
DAV:  70    -0.239293203712E+03   -0.23681E-05   -0.56471E-05 50600   0.758E-02    0.123E-02
DAV:  71    -0.239293212707E+03   -0.89946E-05   -0.20163E-05 39524   0.465E-02    0.705E-03
DAV:  72    -0.239293217098E+03   -0.43908E-05   -0.25150E-06 26496   0.233E-02    0.440E-03
DAV:  73    -0.239293218074E+03   -0.97634E-06   -0.31023E-06 27496   0.143E-02
   1 F= -.23929322E+03 E0= -.23929307E+03  d E =-.295457E-03  mag=     8.0000
```

This is critic2's table, with the atoms in order of atomic number. Volumes are in bohr³, each of 0.14818 Å³. The last column has the valence electrons in each basin, and the columns cp, ncp and mult, which label the sites, aren't used. Nor are Pop and Lap, the sums of the whole density and its Laplacian, which the cusps spoil.

```
* Integrated atomic properties
# Integrable properties 1 to 4
# Id   cp   ncp   Name  Z   mult     Volume            Pop             Lap          electrons
  1    1    1      Cr   24  --   7.18253714E+01  2.31490803E+01 -4.27051811E-01  1.26658996E+01
  2    2    1      Cr   24  --   7.18253642E+01  2.31490799E+01 -4.27032505E-01  1.26658993E+01
  3    3    2      Se   34  --   1.84990297E+02  3.52416597E+01  9.52114527E-01  7.03529218E+00
  4    4    3      Se   34  --   1.71500999E+02  3.36522519E+01 -9.58216735E-01  7.00308574E+00
  5    5    4      Se   34  --   1.73456712E+02  3.40030235E+01  2.10658146E-01  7.03868822E+00
  6    6    5      Se   34  --   1.78396933E+02  3.40341832E+01  1.73129319E-01  7.00430539E+00
  7    7    4      Se   34  --   1.73456663E+02  3.40030234E+01  2.10651285E-01  7.03868832E+00
  8    8    5      Se   34  --   1.78396924E+02  3.40341823E+01  1.73137266E-01  7.00430475E+00
  9    9    6      Yb   70  --   1.07113811E+02  6.63885573E+01 -6.00975282E-01  2.25891265E+01
  10   10   7      U    92  --   1.34728750E+02  8.45081806E+01  6.93585789E-01  1.19547105E+01
------------------------------------------------------------------------------------------------
  Sum                            1.44569182E+03  4.02163222E+02 -2.59502420E-11  1.02000000E+02
```

critic2 took 2.2 s, reading the grids included, with 16 threads (AMD EPYC).

The basins hold 102.000 of the cell's 102 valence electrons, and fill 214.23 of its 214.23 Å³. An atom's charge is the valence count that the calculation gives it, less the electrons N in its basin. Its radius is that of a sphere of the basin's volume.

The moments are sums of VASP's spin density in soft-edged spheres round the atoms, as large as can be without overlapping (radii Cr 1.13 Å, Se 1.13 Å, U 1.30 Å). They miss the spin between the spheres, so they can lie below VASP's projected moments.

| Site | Atoms | Fractional position | Valence | N | Charge (e) | Volume (Å³) | Radius (Å) | Moment in a sphere (μB) |
| --- | --- | --- | --- | --- | --- | --- | --- | --- |
| Yb | 1 | 0.753 0.506 0.000 | 24 | 22.589 | +1.411 | 15.87 | 1.56 | -0.02 |
| U | 1 | 0.247 0.494 0.500 | 14 | 11.955 | +2.045 | 19.96 | 1.68 | +1.99 |
| Cr | 2 | 0.000 0.999 0.247 | 14 | 12.666 | +1.334 | 10.64 | 1.36 | +3.03, +3.03 |
| Se1 | 1 | 0.079 0.157 0.000 | 6 | 7.035 | -1.035 | 27.41 | 1.87 | -0.09 |
| Se2 | 1 | 0.925 0.850 0.500 | 6 | 7.003 | -1.003 | 25.41 | 1.82 | -0.09 |
| Se3 | 2 | 0.639 0.278 0.699 | 6 | 7.039 | -1.039 | 25.70 | 1.83 | -0.09, -0.09 |
| Se4 | 2 | 0.363 0.726 0.798 | 6 | 7.004 | -1.004 | 26.44 | 1.85 | -0.12, -0.12 |

For an error bar the charges were found again in r²SCAN+U with lighter settings: 500 eV, a 3×2×1 mesh, a grid of 48×80×120 points and no rVV10.

```
* Integrated atomic properties
# Integrable properties 1 to 4
# Id   cp   ncp   Name  Z   mult     Volume            Pop             Lap          electrons
  1    1    1      Cr   24  --   7.13091889E+01  2.41548270E+01  3.15915188E+00  1.26447203E+01
  2    2    1      Cr   24  --   7.13092112E+01  2.41548276E+01  3.15815149E+00  1.26447209E+01
  3    3    2      Se   34  --   1.84953706E+02  3.43103806E+01  8.40632462E-01  7.03691967E+00
  4    4    3      Se   34  --   1.71874405E+02  3.42870666E+01 -9.07862219E-01  7.02057232E+00
  5    5    4      Se   34  --   1.73706666E+02  3.37267585E+01 -1.75038887E+00  7.05110971E+00
  6    6    5      Se   34  --   1.78661825E+02  3.36725881E+01 -1.67093475E+00  7.01370421E+00
  7    7    4      Se   34  --   1.73706682E+02  3.37267588E+01 -1.75170086E+00  7.05111006E+00
  8    8    5      Se   34  --   1.78661720E+02  3.36725878E+01 -1.67075687E+00  7.01370390E+00
  9    9    6      Yb   70  --   1.07046983E+02  6.72691817E+01 -1.18689123E+00  2.25795096E+01
  10   10   7      U    92  --   1.34461438E+02  8.38227136E+01  1.78059897E+00  1.19439286E+01
------------------------------------------------------------------------------------------------
  Sum                            1.44569182E+03  4.02797690E+02 -2.01794137E-12  1.01999999E+02
```

critic2 took 0.9 s, reading the grids included, with 16 threads (Intel(R) Xeon(R) Processor).

Then they were found with those settings in the hybrid HSE06, with no U.

```
       N       E                     dE             d eps       ncg     rms          rms(c)
DAV:   1    -0.859013685052E+02   -0.85901E+02   -0.78109E+00  1830   0.370E+01    0.241E+01
DAV:   2    -0.901747070586E+02   -0.42733E+01   -0.18582E+02  1485   0.183E+02    0.868E+01
DAV:   3    -0.868819928036E+02    0.32927E+01   -0.12138E+01  2070   0.466E+01    0.190E+01
DAV:   4    -0.851391215775E+02    0.17429E+01   -0.70794E+00  1815   0.119E+02    0.254E+01
DAV:   5    -0.853473935666E+02   -0.20827E+00   -0.30753E+00  2280   0.261E+01    0.115E+01
DAV:   6    -0.853361969691E+02    0.11197E-01   -0.23996E+00  1920   0.250E+01    0.213E+01
DAV:   7    -0.852967225318E+02    0.39474E-01   -0.27890E-01  1995   0.225E+01    0.110E+01
DAV:   8    -0.853068403945E+02   -0.10118E-01   -0.21631E-01  2250   0.589E+00    0.706E+00
DAV:   9    -0.853062864085E+02    0.55399E-03   -0.93865E-02  2220   0.515E+00    0.875E+00
DAV:  10    -0.853070341734E+02   -0.74776E-03   -0.10294E-02  2190   0.165E+00    0.591E+00
DAV:  11    -0.853072017196E+02   -0.16755E-03   -0.39398E-03  1905   0.572E-01    0.436E+00
DAV:  12    -0.853072165838E+02   -0.14864E-04   -0.18423E-03  1545   0.667E-01    0.364E+00
DAV:  13    -0.853072152646E+02    0.13192E-05   -0.26683E-04  1095   0.181E-01    0.274E+00
DAV:  14    -0.853072097443E+02    0.55202E-05   -0.16743E-04   960   0.166E-01
   1 F= -.85307210E+02 E0= -.85306938E+02  d E =-.544345E-03  mag=     8.0000
```

```
* Integrated atomic properties
# Integrable properties 1 to 4
# Id   cp   ncp   Name  Z   mult     Volume            Pop             Lap          electrons
  1    1    1      Cr   24  --   7.35555115E+01  2.42386964E+01  2.29237290E+00  1.27278474E+01
  2    2    1      Cr   24  --   7.35555276E+01  2.42386950E+01  2.29253004E+00  1.27278479E+01
  3    3    2      Se   34  --   1.83935033E+02  3.42945811E+01  5.58730632E-01  7.02150042E+00
  4    4    3      Se   34  --   1.71090101E+02  3.42469988E+01 -1.07143935E+00  6.98160548E+00
  5    5    4      Se   34  --   1.72950649E+02  3.36963750E+01 -1.22742314E+00  7.02106863E+00
  6    6    5      Se   34  --   1.77806181E+02  3.36478801E+01 -1.17797684E+00  6.98983589E+00
  7    7    4      Se   34  --   1.72950596E+02  3.36963760E+01 -1.22743990E+00  7.02107081E+00
  8    8    5      Se   34  --   1.77805979E+02  3.36478788E+01 -1.17781626E+00  6.98983146E+00
  9    9    6      Yb   70  --   1.07131404E+02  6.72198225E+01 -1.04649770E+00  2.25270525E+01
  10   10   7      U    92  --   1.34910842E+02  8.38700974E+01  1.78495963E+00  1.19923387E+01
------------------------------------------------------------------------------------------------
  Sum                            1.44569182E+03  4.02797401E+02 -1.94755323E-12  1.01999999E+02
```

The error bar is the root of the sum of the squares of the two changes in each element's mean. It covers the settings and the choice between these two functionals, and not the choice of how to divide space.

| Element | First run (e) | Lighter settings (e) | HSE06 (e) | ± |
| --- | --- | --- | --- | --- |
| Yb | +1.411 | +1.421 | +1.473 | 0.053 |
| U | +2.045 | +2.056 | +2.008 | 0.050 |
| Cr | +1.334 | +1.355 | +1.272 | 0.086 |
| Se | -1.021 | -1.031 | -1.004 | 0.029 |

Hirshfeld's rule divides space otherwise. It shares the density at each point among the atoms in proportion to their free, neutral densities, and usually gives smaller charges. Here it was applied to the smooth valence density of the first run.

```
* Integrated atomic properties
# Integrable properties 1 to 4
# Id   cp   ncp   Name  Z   mult     Volume            Pop             Lap          electrons
  1    1    1      Cr   24  --   1.13271794E+02  2.41440848E+01  7.56082630E-01  1.36033327E+01
  2    2    1      Cr   24  --   1.13271794E+02  2.41440848E+01  7.56082757E-01  1.36033327E+01
  3    3    2      Se   34  --   1.45914210E+02  3.44546913E+01 -8.21513820E-01  6.28979601E+00
  4    4    3      Se   34  --   1.37809261E+02  3.28532249E+01 -1.00636570E+00  6.24444538E+00
  5    5    4      Se   34  --   1.37604281E+02  3.31615231E+01 -1.07885825E+00  6.23570569E+00
  6    6    5      Se   34  --   1.41590622E+02  3.32213337E+01 -9.62472657E-01  6.23013328E+00
  7    7    4      Se   34  --   1.37604281E+02  3.31615229E+01 -1.07885762E+00  6.23570561E+00
  8    8    5      Se   34  --   1.41590622E+02  3.32213333E+01 -9.62471426E-01  6.23013303E+00
  9    9    6      Yb   70  --   1.71604237E+02  6.76350699E+01  1.73548449E+00  2.37770442E+01
  10   10   7      U    92  --   2.05430721E+02  8.61663534E+01  2.66288959E+00  1.35503718E+01
------------------------------------------------------------------------------------------------
  Sum                            1.44569182E+03  4.02163222E+02  1.08384857E-10  1.02000000E+02
```

critic2 took 7.7 s, reading the grids included, with 16 threads (AMD EPYC).

| Element | Valence | Mean N | Hirshfeld charge (e) | Bader charge (e) |
| --- | --- | --- | --- | --- |
| Yb | 24 | 23.777 | +0.223 | +1.411 |
| U | 14 | 13.550 | +0.450 | +2.045 |
| Cr | 14 | 13.603 | +0.397 | +1.334 |
| Se | 6 | 6.244 | -0.244 | -1.021 |

The nominal charges are oxidation states that were assumed with the composition, and not calculated, so they need not be this structure's. Against them the mean Bader charges are Yb +1.41 for +3 (47%), U +2.05 for +3 (68%), Cr +1.33 for +3 (44%) and Se -1.02 for -2 (51%). The moment on Yb has vanished, so those oxidation states may not be this state's.

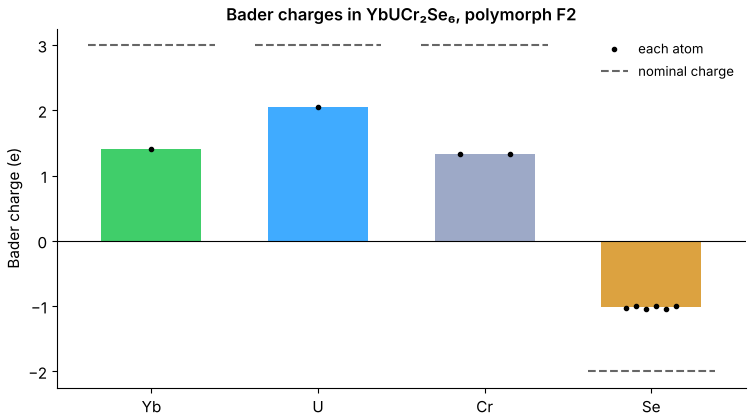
Ordering F2-2 (Amm2). The Bader charge of each atom (dots) and each element's mean (bars), with the assumed nominal charges (dashed).

Neighbours are pairs with no third atom in the sphere that they span, and within 1.2 times either atom's nearest distance, with each distance scaled by the two covalent radii. A contact with under a fifth of the density of the densest one between the same elements is left out, as is one whose line dips twice. Along each pair's straight line the density of all electrons was interpolated, and its least value found. That lies close to the bond critical point of an unbent bond. It is low where closed shells touch, and higher where electrons are shared. Its place divides the distance into two radii.

| Pair | Distance (Å) | In the cell | Least density (e/Å³) | First radius (Å) | Second radius (Å) |
| --- | --- | --- | --- | --- | --- |
| Cr–Se1 | 2.491 | 2 | 0.413 | 1.10 | 1.39 |
| Cr–Se2 | 2.514 | 2 | 0.375 | 1.08 | 1.43 |
| Cr–Se4 | 2.560 | 4 | 0.367 | 1.10 | 1.46 |
| Cr–Se3 | 2.594 | 4 | 0.318 | 1.12 | 1.48 |
| U–Se2 | 2.873 | 2 | 0.373 | 1.44 | 1.44 |
| U–Se3 | 2.963 | 4 | 0.299 | 1.48 | 1.48 |
| U–Se4 | 3.101 | 2 | 0.251 | 1.52 | 1.58 |
| Yb–Se1 | 2.838 | 2 | 0.255 | 1.33 | 1.50 |
| Yb–Se4 | 2.994 | 4 | 0.173 | 1.41 | 1.59 |
| Yb–Se3 | 3.118 | 2 | 0.138 | 1.43 | 1.68 |
| U–U | 3.837 | 1 | 0.103 | 1.92 | 1.92 |
| U–Cr | 3.784 | 2 | 0.091 | 1.93 | 1.85 |
| Yb–Cr | 3.750 | 2 | 0.065 | 1.69 | 2.06 |
| Yb–Yb | 3.837 | 1 | 0.061 | 1.92 | 1.92 |

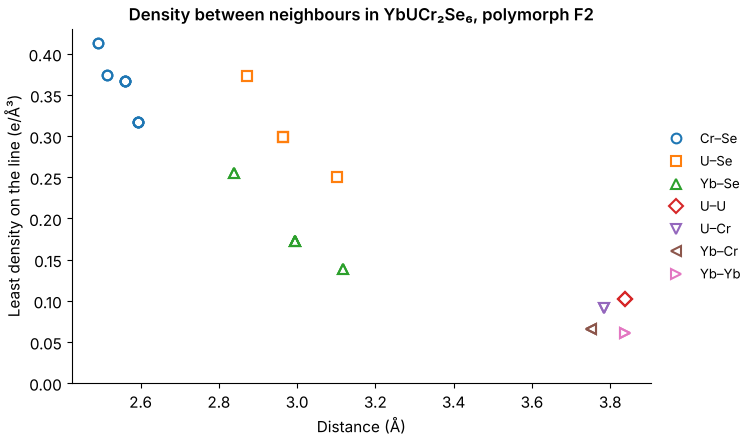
Ordering F2-2 (Amm2). The least electron density on the straight line between each pair of neighbours, against their distance.

This is the density in e/Å³ along the densest contact of each pair of elements, against the share of the way from the first atom to the second.

| Share | Cr–Se, 2.49 Å | U–Se, 2.87 Å | Yb–Se, 2.84 Å | U–U, 3.84 Å | U–Cr, 3.78 Å | Yb–Cr, 3.75 Å | Yb–Yb, 3.84 Å |
| --- | --- | --- | --- | --- | --- | --- | --- |
| 0.15 | 12.6 | 24.8 | 21.5 | 9.52 | 8.95 | 7.39 | 6.81 |
| 0.20 | 6.48 | 7.31 | 7.14 | 3.44 | 3.14 | 2.55 | 2.29 |
| 0.25 | 2.79 | 3.15 | 3.17 | 1.46 | 1.36 | 0.86 | 0.754 |
| 0.30 | 1.22 | 1.73 | 1.42 | 0.611 | 0.58 | 0.304 | 0.265 |
| 0.35 | 0.628 | 0.977 | 0.657 | 0.274 | 0.257 | 0.125 | 0.116 |
| 0.40 | 0.442 | 0.589 | 0.358 | 0.152 | 0.138 | 0.0753 | 0.0742 |
| 0.45 | 0.415 | 0.417 | 0.261 | 0.112 | 0.0995 | 0.0653 | 0.0633 |
| 0.50 | 0.46 | 0.373 | 0.269 | 0.103 | 0.0907 | 0.0694 | 0.0614 |
| 0.55 | 0.551 | 0.409 | 0.339 | 0.112 | 0.0941 | 0.0799 | 0.0633 |
| 0.60 | 0.695 | 0.507 | 0.463 | 0.152 | 0.105 | 0.0964 | 0.0742 |
| 0.65 | 0.903 | 0.675 | 0.654 | 0.274 | 0.131 | 0.127 | 0.116 |
| 0.70 | 1.24 | 0.926 | 0.931 | 0.612 | 0.199 | 0.201 | 0.265 |
| 0.75 | 2.09 | 1.37 | 1.42 | 1.46 | 0.429 | 0.443 | 0.751 |
| 0.80 | 5.68 | 2.89 | 3.07 | 3.44 | 1.33 | 1.38 | 2.29 |
| 0.85 | 22.5 | 11.7 | 12.4 | 9.52 | 4.82 | 4.97 | 6.81 |

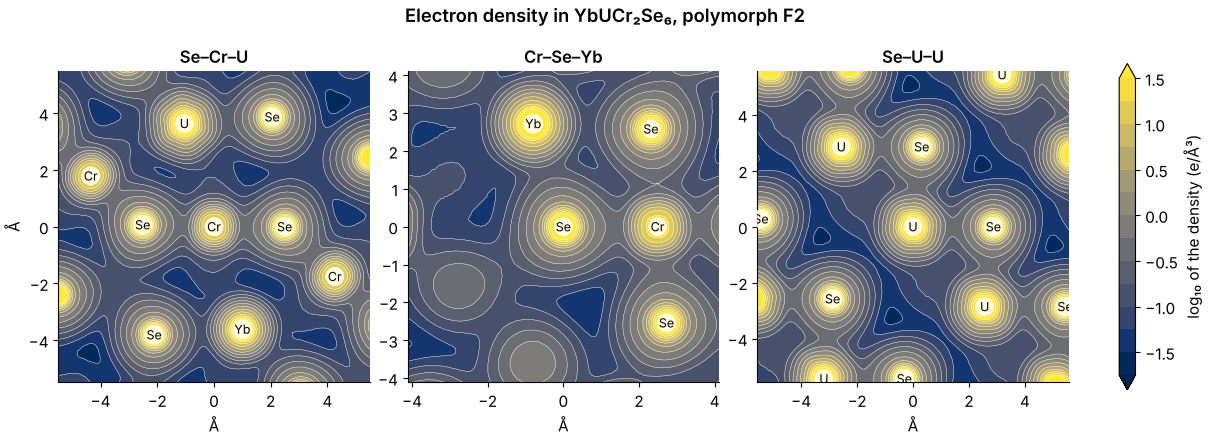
Ordering F2-2 (Amm2). The density of all electrons in planes through Se–Cr–U, Cr–Se–Yb and Se–U–U, with contours a quarter of a decade apart. Atoms within 0.35 Å of a plane are labelled.

The electron localisation function, ELF, is near 1 where electrons pair, 0.5 in a uniform gas, and near 0 between closed shells. It was found from the smooth valence orbitals, as the mean of the two spins', on a grid of 24×40×56 points, so it is only qualitative near a nucleus, and means nothing inside the cores. These are its values along the same lines.

| Share | Cr–Se | U–Se | Yb–Se | U–U | U–Cr | Yb–Cr | Yb–Yb |
| --- | --- | --- | --- | --- | --- | --- | --- |
| 0.25 | 0.55 | 0.83 | 0.69 | 0.80 | 0.77 | 0.46 | 0.42 |
| 0.30 | 0.33 | 0.78 | 0.53 | 0.59 | 0.55 | 0.20 | 0.16 |
| 0.35 | 0.15 | 0.64 | 0.31 | 0.29 | 0.23 | 0.05 | 0.04 |
| 0.40 | 0.16 | 0.43 | 0.14 | 0.12 | 0.09 | 0.03 | 0.04 |
| 0.45 | 0.38 | 0.31 | 0.12 | 0.09 | 0.07 | 0.05 | 0.05 |
| 0.50 | 0.66 | 0.39 | 0.31 | 0.10 | 0.09 | 0.08 | 0.06 |
| 0.55 | 0.81 | 0.61 | 0.65 | 0.09 | 0.12 | 0.11 | 0.05 |
| 0.60 | 0.87 | 0.79 | 0.84 | 0.12 | 0.12 | 0.11 | 0.04 |
| 0.65 | 0.88 | 0.86 | 0.89 | 0.29 | 0.10 | 0.10 | 0.04 |
| 0.70 | 0.86 | 0.88 | 0.90 | 0.59 | 0.11 | 0.11 | 0.15 |
| 0.75 | 0.81 | 0.86 | 0.88 | 0.80 | 0.19 | 0.19 | 0.42 |

| Pair | Mean ELF where the density is least |
| --- | --- |
| Cr–Se | 0.25 |
| U–Se | 0.32 |
| Yb–Se | 0.11 |
| U–U | 0.10 |
| U–Cr | 0.10 |
| Yb–Cr | 0.05 |
| Yb–Yb | 0.06 |

Its maxima above 0.6 that lie over 0.45 Å from every nucleus mark bonding pairs, lone pairs, or the closed outer shell of an anion or a cation. One this close to a heavy atom can lie inside its core. In a void with almost no density the function is unreliable. Those over 0.5 Å beyond the nearest atom's covalent radius aren't listed. This is the highest beside each site.

| Nearest site | ELF | Fractional position | Distance (Å) | Next nearest | Its distance (Å) |
| --- | --- | --- | --- | --- | --- |
| Se3 | 0.92 | 0.667 0.350 0.786 | 0.92 | Yb | 2.20 |
| Se4 | 0.91 | 0.333 0.650 0.286 | 0.90 | U | 2.20 |
| Se1 | 0.90 | 0.917 0.225 0.000 | 0.85 | Yb | 2.05 |
| Se2 | 0.90 | 0.958 0.925 0.589 | 0.94 | Cr | 1.58 |
| U | 0.85 | 0.167 0.500 0.429 | 0.74 | Se3 | 2.40 |
| Yb | 0.80 | 0.667 0.450 0.964 | 0.52 | Se1 | 2.46 |
| Cr | 0.77 | 0.958 0.925 0.732 | 0.48 | Se2 | 2.21 |

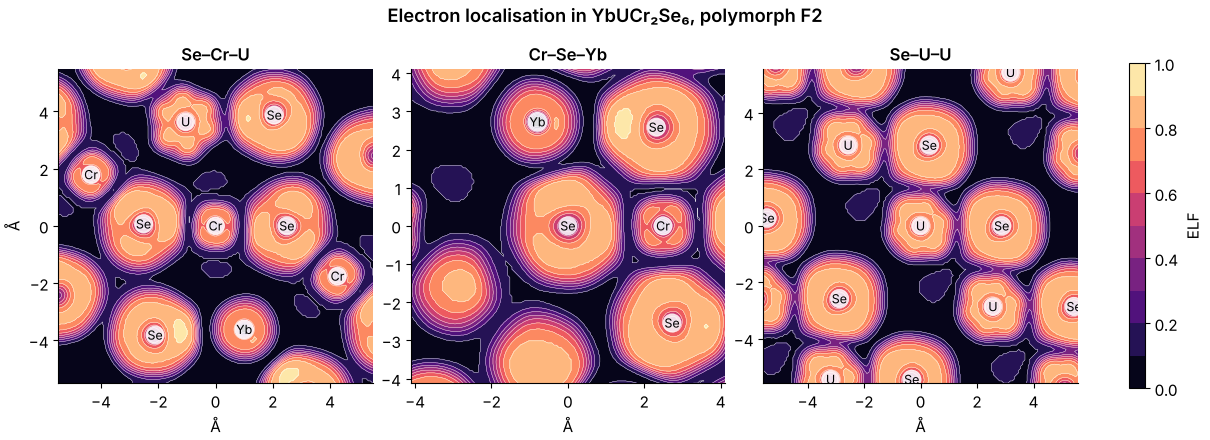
Ordering F2-2 (Amm2). The electron localisation function of the valence electrons in planes through Se–Cr–U, Cr–Se–Yb and Se–U–U. Atoms within 0.35 Å of a plane are labelled, and values inside their cores mean nothing. Any specks or ragged edges where the density is low are numerical noise.

VASP averages an electron's electrostatic energy in the smooth density over a small sphere round each nucleus. Between atoms of one element, a lower energy tends to bind the core electrons more tightly. It isn't a core level, which also feels exchange and correlation, and the true shape of the atom's own shells inside its sphere. So calculated core levels can split by more or less. These are VASP's values in eV, with the atoms in order of atomic number.

```
 average (electrostatic) potential at core
       1 -98.1041       2 -98.1041       3 -55.6296       4 -56.6505       5 -56.5772
       6 -56.2576       7 -56.5772       8 -56.2576       9 -69.3772      10 -94.9345
```

| Site | Energy at the core (eV) | Below the element's mean (eV) | Madelung potential of the Bader charges (V) | Of the nominal charges (V) |
| --- | --- | --- | --- | --- |
| Yb | -69.377 | 0.00 | -12.50 | -23.78 |
| U | -94.934 | 0.00 | -14.28 | -24.55 |
| Cr | -98.104 | 0.00 | -13.26 | -28.01 |
| Se1 | -55.630 | -0.70 | +8.03 | +18.96 |
| Se2 | -56.651 | +0.33 | +10.26 | +17.87 |
| Se3 | -56.577 | +0.25 | +9.75 | +17.97 |
| Se4 | -56.258 | -0.07 | +8.68 | +18.36 |

The Madelung potentials are Ewald sums over point charges at the other nuclei. A higher one binds electrons more tightly, but it leaves out the atom's own charge and the shapes of its neighbours, so it need not follow small shifts. Their energy, E = ½ Σ qV, is -6.93 eV per atom with the Bader charges and -26.60 with the nominal ones.

### Means over the orderings

The weights are scaled to add to one: 0.867, 0.073 and 0.060. The spread is the weighted standard deviation.

| Element | Bader charge (e) | Spread between orderings (e) | Volume (Å³) |
| --- | --- | --- | --- |
| Yb | +1.427 | 0.065 | 15.84 |
| U | +2.039 | 0.031 | 19.97 |
| Cr | +1.336 | 0.001 | 10.66 |
| Se | -1.023 | 0.006 | 26.22 |

| Pair | Distance (Å) | Least density (e/Å³) | Orderings that have it |
| --- | --- | --- | --- |
| Cr–Se | 2.554 | 0.359 | F2-1 (Pmma), F2-4 (Pm) and F2-2 (Amm2) |
| U–Se | 2.977 | 0.308 | F2-1 (Pmma), F2-4 (Pm) and F2-2 (Amm2) |
| Yb–Se | 2.985 | 0.186 | F2-1 (Pmma), F2-4 (Pm) and F2-2 (Amm2) |
| U–U | 3.833 | 0.102 | F2-1 (Pmma), F2-4 (Pm) and F2-2 (Amm2) |
| U–Cr | 3.753 | 0.089 | F2-1 (Pmma), F2-4 (Pm) and F2-2 (Amm2) |
| Yb–Yb | 3.833 | 0.062 | F2-1 (Pmma), F2-4 (Pm) and F2-2 (Amm2) |
| Yb–U | 3.829 | 0.076 | F2-4 (Pm) |
| Yb–Cr | 3.745 | 0.068 | F2-4 (Pm) and F2-2 (Amm2) |

Ordering F2-7 (Pmm2) is left out, because the electrons didn't settle.

## Ideal strength of YbUCr2Se6, polymorph F2

The ideal strength is the highest stress that a perfect crystal bears before it gives way. A real one fails at its flaws far sooner, but the ideal strength sets the limit, and shows which bonds go first and whether shear or tension is the easier way to fail.

This polymorph has several orderings, and the values are for one of them: F2-1, 20 atoms in Pmma, standing for 86% of the weight at 300 K.

The settings and the unstrained structure are those of the elastic constants: VASP with plane waves up to 600 eV and r²SCAN+rVV10 with a Hubbard U of 3 eV on Cr's d shell (fitted to half of HSE06's gap), 4.1 eV on uranium's f shell (from linear response) and 9.2 eV on Yb's f shell (from linear response), in a cell of 20 atoms with a 7×3×2 k-mesh. To keep one filling of the open shells, each distorted cell's run starts in the cell that it came from, where it must give that cell's energy to 0.1 meV per atom, if need be by restarting from that cell's on-site density matrices. It then carries those orbitals over. There is no spin–orbit coupling. The spins are parallel, since no other order had been established for this structure in a cell of this size. A load is applied in steps, each to the last one's relaxed cell. One strain is imposed, and the other five and the atoms relax until those stresses match the unstrained cell's, to forces under 10 meV/Å, or 20 after eight points. A relaxation starts from a guess in the open learned potential PET-OMat, where that stays near the start. That guess could break a bond too soon, so where the stress falls by over 3% straight after its highest, the step is done again without it. A load ends once its stress has fallen by about 2% from its highest, or after twelve steps or 1,200 core-hours, or at a step that doesn't settle. So only the first peak is found, which may be a slip or a change of structure rather than a fracture. The first pull is across the most widely spaced planes. The shear slides the most widely spaced planes along their shortest repeat, in one sense only. The cell keeps whatever symmetry the load leaves it, so a weaker way of failing that breaks that symmetry, or needs a larger cell, would be missed. The numbers of k-points and of points in the Fourier grids stay as they were, so along a stretch the k-mesh gets finer and the grids coarser.

For each point the listings have VASP's last cycle, its energy in eV and its stress, and then the largest force. The stress is in kbar, in the order xx, yy, zz, xy, yz, zx, and is positive in compression. In the tables it is multiplied by −0.1 and resolved on the load. It is the true stress, and the strain is the engineering one. Normal stresses first have the finite basis's offset taken off, which is 0.429 GPa, with tension positive, times the unstrained volume over the cell's own. The unstrained cell keeps a stress of -0.014 -0.042 -0.061 0.000 0.000 0.000 GPa, with tension positive and in the order xx, yy, zz, yz, xz, xy. Indices are the conventional cell's, and Cartesian directions refer to the frame that has x along a, y along b and z along c. The unstrained cell's last point was:

```
DAV:  14    -0.478376294133E+03    0.39545E-08   -0.80600E-08  5440   0.357E-03
   1 F= -.47837629E+03 E0= -.47837617E+03  d E =-.241510E-03  mag=    16.0000
  in kB      -4.14629    -3.86785    -3.67620     0.00000     0.00000     0.00000
```

Gaps are followed on the k-mesh alone, whose points are in the calculated cell's reciprocal vectors, so the true one may be smaller.

The levels, in eV, are:

```
on the mesh  k = 0.0000 0.0000 0.0000  spin 1  highest filled 5.6440  lowest empty 5.7293
on the mesh  k = 0.4286 0.0000 0.5000  spin 1  highest filled 4.8698  lowest empty 5.7009
```

The gap is 5.7009 − 5.6440 = 0.0569 eV.

### The pull along [0 0 1]

In Cartesian axes the pull is along (0.00, 0.00, 1.00). Each step adds a strain of 3% to the last cell.

Step 1:

```
the start, in the cell that it came from
   1 F= -.47837629E+03 E0= -.47837617E+03  d E =-.245665E-03  mag=    16.0007
point 1
DAV:  36    -0.478305280416E+03   -0.96846E-06   -0.16061E-06  8370   0.102E-02
   1 F= -.47830528E+03 E0= -.47830493E+03  d E =-.695540E-03  mag=    16.0000
  in kB      -4.42996    -5.11984   -22.66974     0.00000     0.00000     0.00000
  largest force 37.2 meV/Å
point 2
DAV:  17    -0.478306110887E+03   -0.52843E-06   -0.30715E-06  7720   0.118E-02
   1 F= -.47830611E+03 E0= -.47830576E+03  d E =-.705843E-03  mag=    16.0000
  in kB      -4.83226    -4.13611   -22.60846     0.00000     0.00000     0.00000
  largest force 10.1 meV/Å
point 3
DAV:  11    -0.478305983092E+03   -0.55481E-06   -0.46229E-06  8090   0.132E-02
   1 F= -.47830598E+03 E0= -.47830563E+03  d E =-.707574E-03  mag=    16.0000
  in kB      -2.86697    -2.45232   -21.12367     0.00000     0.00000     0.00000
  largest force 27.6 meV/Å
point 4
DAV:  10    -0.478306250896E+03   -0.42532E-06   -0.63840E-06  7260   0.159E-02
   1 F= -.47830625E+03 E0= -.47830590E+03  d E =-.706434E-03  mag=    16.0000
  in kB      -3.40237    -3.15288   -21.74650     0.00000     0.00000    -0.00000
  largest force 17.4 meV/Å
point 5
DAV:   9    -0.478306221389E+03   -0.22525E-06   -0.92955E-06  7480   0.159E-02
   1 F= -.47830622E+03 E0= -.47830587E+03  d E =-.702232E-03  mag=    16.0000
  in kB      -3.21945    -2.54613   -21.48596     0.00000     0.00000    -0.00000
  largest force 16.2 meV/Å
point 6
DAV:  15    -0.478306088063E+03    0.40320E-06   -0.20997E-06  7350   0.145E-02
   1 F= -.47830609E+03 E0= -.47830574E+03  d E =-.699318E-03  mag=    16.0000
  in kB      -3.99392    -4.75117   -22.44538     0.00000     0.00000     0.00000
  largest force 11.0 meV/Å
point 7
DAV:  12    -0.478306083671E+03   -0.14392E-06   -0.18154E-06  6610   0.130E-02
   1 F= -.47830608E+03 E0= -.47830573E+03  d E =-.704629E-03  mag=    16.0000
  in kB      -4.31245    -4.18761   -22.16985     0.00000     0.00000    -0.00000
  largest force 5.2 meV/Å
point 8
DAV:  10    -0.478306171894E+03   -0.45044E-06   -0.39508E-06  8810   0.160E-02
   1 F= -.47830617E+03 E0= -.47830582E+03  d E =-.704467E-03  mag=    16.0000
  in kB      -4.07001    -3.70394   -21.95871     0.00000     0.00000     0.00000
  largest force 7.1 meV/Å
```

The last point's cell, positions and forces are:

```
  volume of cell :      446.42
      direct lattice vectors                 reciprocal lattice vectors
     0.000000000 -3.849935145  0.000000000    -0.000000000 -0.259744635 -0.000000000
    -9.373754935  0.000000000  0.000000000    -0.106680835 -0.000000000 -0.000000000
     0.000000000  0.000000000-12.370150500    -0.000000000 -0.000000000 -0.080839760

 POSITION                                       TOTAL-FORCE (eV/Angst)
 -----------------------------------------------------------------------------------
     -4.68688      0.00000      0.00000         0.000000     -0.000000      0.000000
      0.00000     -1.92497     -6.18508         0.000000      0.000000     -0.000000
     -4.68688     -1.92497     -6.18508         0.000000     -0.000000      0.000000
      0.00000      0.00000      0.00000         0.000000      0.000000      0.000000
     -7.03032      0.00000    -11.47557         0.000000      0.000000     -0.000255
     -2.34344      0.00000     -0.89458         0.000000      0.000000      0.000255
     -0.47404     -1.92497    -10.64386         0.000756      0.000000     -0.000818
     -8.96335      0.00000     -7.88619        -0.000460      0.000000      0.000831
     -4.27647      0.00000     -4.48396        -0.000460      0.000000     -0.000831
     -5.16092     -1.92497     -1.72629         0.000756     -0.000000      0.000818
     -7.03032     -1.92497     -5.23166         0.000000     -0.000000     -0.000605
     -2.34344     -1.92497     -7.13849         0.000000      0.000000      0.000605
     -0.41041      0.00000     -4.48396         0.000460      0.000000     -0.000831
     -8.89971     -1.92497     -1.72629        -0.000756      0.000000      0.000818
     -4.21283     -1.92497    -10.64386        -0.000756      0.000000     -0.000818
     -5.09728      0.00000     -7.88619         0.000460      0.000000      0.000831
     -2.34344     -1.92497     -3.07186         0.000000     -0.000000     -0.007103
     -7.03032     -1.92497     -9.29829         0.000000      0.000000      0.007103
     -2.34344      0.00000     -9.31439         0.000000      0.000000     -0.001397
     -7.03032      0.00000     -3.05576         0.000000     -0.000000      0.001397
 -----------------------------------------------------------------------------------
    total drift:                               -0.000000     -0.000000     -0.000000
```

Its bands cross the Fermi level, so it has no gap.

Step 2:

```
the start, in the cell that it came from
   1 F= -.47830616E+03 E0= -.47830581E+03  d E =-.704658E-03  mag=    16.0000
point 1
DAV:  34    -0.478072857115E+03   -0.82255E-06   -0.12919E-06  7008   0.112E-02
   1 F= -.47807286E+03 E0= -.47807205E+03  d E =-.162284E-02  mag=    16.0013
  in kB      -5.44797    -7.54299   -45.22295     0.00000     0.00000    -0.00000
  largest force 50.1 meV/Å
point 2
DAV:  30    -0.478073605422E+03   -0.72985E-06   -0.76815E-06 13248   0.211E-02
   1 F= -.47807361E+03 E0= -.47807275E+03  d E =-.171185E-02  mag=    16.0006
  in kB      -2.88483    -1.65730   -40.68648     0.00000     0.00000    -0.00000
  largest force 29.4 meV/Å
point 3
DAV:  12    -0.478074639239E+03    0.45612E-06   -0.94397E-06  9344   0.468E-02
   1 F= -.47807464E+03 E0= -.47807381E+03  d E =-.166568E-02  mag=    16.0006
  in kB      -3.90715    -3.65624   -41.98813     0.00000     0.00000     0.00000
  largest force 5.7 meV/Å
```

The last point's cell, positions and forces are:

```
  volume of cell :      451.86
      direct lattice vectors                 reciprocal lattice vectors
     0.000000000 -3.812792567  0.000000000    -0.000000000 -0.262274955 -0.000000000
    -9.301387750  0.000000000  0.000000000    -0.107510839 -0.000000000 -0.000000000
     0.000000000  0.000000000-12.741255000    -0.000000000 -0.000000000 -0.078485204

 POSITION                                       TOTAL-FORCE (eV/Angst)
 -----------------------------------------------------------------------------------
     -4.65069      0.00000      0.00000         0.000000      0.000000     -0.000000
      0.00000     -1.90640     -6.37063         0.000000     -0.000000      0.000000
     -4.65069     -1.90640     -6.37063         0.000000      0.000000      0.000000
      0.00000      0.00000      0.00000         0.000000      0.000000      0.000000
     -6.97604      0.00000    -11.79789         0.000000      0.000000     -0.005727
     -2.32535      0.00000     -0.94336         0.000000      0.000000      0.005727
     -0.47949     -1.90640    -10.97235         0.004635     -0.000000     -0.003018
     -8.88235      0.00000     -8.10189         0.001284      0.000000     -0.004497
     -4.23166      0.00000     -4.63936         0.001284      0.000000      0.004497
     -5.13019     -1.90640     -1.76890         0.004635      0.000000      0.003018
     -6.97604     -1.90640     -5.38056         0.000000      0.000000     -0.003729
     -2.32535     -1.90640     -7.36070         0.000000      0.000000      0.003729
     -0.41904      0.00000     -4.63936        -0.001284      0.000000      0.004497
     -8.82190     -1.90640     -1.76890        -0.004635      0.000000      0.003018
     -4.17120     -1.90640    -10.97235        -0.004635      0.000000     -0.003018
     -5.06973      0.00000     -8.10189        -0.001284      0.000000     -0.004497
     -2.32535     -1.90640     -3.15122         0.000000     -0.000000     -0.001995
     -6.97604     -1.90640     -9.59003         0.000000      0.000000      0.001995
     -2.32535      0.00000     -9.55547         0.000000     -0.000000      0.005236
     -6.97604      0.00000     -3.18578         0.000000     -0.000000     -0.005236
 -----------------------------------------------------------------------------------
    total drift:                               -0.000000     -0.000000     -0.000000
```

Its bands cross the Fermi level, so it has no gap.

The table follows the longest of each kind of bond that the unstrained crystal has, which are the contacts within 1.2 times an atom's nearest distance and under 1 Å longer than the sum of the covalent radii, or else under 1.1 times that sum, counting only a cation's distances to anions. Together, the steps are:

| strain (%) | stress (GPa) | energy (meV/atom) | volume (Å³/atom) | space group | gap on the mesh (eV) | cell's moment (μB) | largest atom's moment (μB) | longest Cr–Se (Å) | longest U–Se (Å) | longest Yb–Se (Å) |
| --- | --- | --- | --- | --- | --- | --- | --- | --- | --- | --- |
| 0.00 | -0.061 | 0.00 | 22.027 | Pmma | 0.057 | 16.00 | 3.06 | 2.612 | 3.105 | 3.114 |
| 3.00 | 1.773 | 3.52 | 22.321 | Pmma | none | 16.00 | 3.07 | 2.629 | 3.102 | 3.122 |
| 6.09 | 3.781 | 15.12 | 22.593 | Pmma | none | 16.00 | 3.08 | 2.644 | 3.106 | 3.127 |

In the relaxed steps the other five stresses stay within 0.013 GPa of the unstrained cell's. The first step's rise in stress over its strain is 61.1 GPa, where the elastic tensor, calculated separately, gives 58.1 for a very small one. The work of a step is the mean of stress times volume at its two ends, times its logarithmic strain, summed over the components. Up to step 2 that comes to 15.2 meV per atom, against a rise in energy of 15.1.

The stress was at its highest in the last relaxed step, and the next step did not finish, so that stress, 3.78 GPa at a strain of 6.1%, is only a lower bound on this path's strength.

### The pull along [0 1 0]

In Cartesian axes the pull is along (0.00, 1.00, 0.00). Each step adds a strain of 3% to the last cell.

Step 1:

```
the start, in the cell that it came from
   1 F= -.47837629E+03 E0= -.47837617E+03  d E =-.248356E-03  mag=    16.0003
point 1
DAV:  26    -0.478240600216E+03   -0.31502E-06   -0.73096E-06  9260   0.185E-02
   1 F= -.47824060E+03 E0= -.47824052E+03  d E =-.151531E-03  mag=    15.9999
  in kB      -2.46346   -38.38004    -7.36732     0.00000     0.00000     0.00000
  largest force 47.9 meV/Å
point 2
DAV:  19    -0.478241972708E+03   -0.25109E-06   -0.54834E-06 10800   0.171E-02
   1 F= -.47824197E+03 E0= -.47824181E+03  d E =-.328426E-03  mag=    16.0000
  in kB       4.37676   -25.97656     7.88548     0.00000     0.00000     0.00000
  largest force 37.4 meV/Å
point 3
DAV:  22    -0.478243254211E+03   -0.71611E-06   -0.68550E-06 10410   0.158E-02
   1 F= -.47824325E+03 E0= -.47824318E+03  d E =-.156574E-03  mag=    16.0000
  in kB      -4.57663   -36.94950    -5.31472     0.00000     0.00000     0.00000
  largest force 22.1 meV/Å
point 4
DAV:  12    -0.478243642699E+03   -0.99801E-06   -0.76999E-06 11330   0.195E-02
   1 F= -.47824364E+03 E0= -.47824353E+03  d E =-.217500E-03  mag=    16.0000
  in kB      -4.29494   -35.91349    -4.39243     0.00000     0.00000    -0.00000
  largest force 39.1 meV/Å
point 5
DAV:  13    -0.478243261305E+03   -0.73750E-06   -0.80459E-06  8980   0.145E-02
   1 F= -.47824326E+03 E0= -.47824311E+03  d E =-.309972E-03  mag=    16.0000
  in kB      -4.36049   -35.46570    -3.59098     0.00000     0.00000    -0.00000
  largest force 68.6 meV/Å
point 6
DAV:  12    -0.478243659974E+03   -0.63823E-06   -0.66457E-06  8470   0.188E-02
   1 F= -.47824366E+03 E0= -.47824354E+03  d E =-.231858E-03  mag=    16.0000
  in kB      -4.86054   -36.17384    -4.21232     0.00000     0.00000    -0.00000
  largest force 5.7 meV/Å
point 7
DAV:  15    -0.478243583861E+03   -0.78765E-06   -0.13075E-06  6540   0.113E-02
   1 F= -.47824358E+03 E0= -.47824347E+03  d E =-.234804E-03  mag=    16.0000
  in kB      -3.94513   -35.77297    -3.66421     0.00000     0.00000     0.00000
  largest force 14.0 meV/Å
point 8
DAV:  10    -0.478243584545E+03   -0.56444E-06   -0.65396E-06  8720   0.142E-02
   1 F= -.47824358E+03 E0= -.47824346E+03  d E =-.246644E-03  mag=    16.0000
  in kB      -4.30947   -35.94490    -3.82853     0.00000     0.00000     0.00000
  largest force 2.1 meV/Å
```

The last point's cell, positions and forces are:

```
  volume of cell :      445.74
      direct lattice vectors                 reciprocal lattice vectors
     0.000000000 -3.997277000  0.000000000    -0.000000000 -0.250170303 -0.000000000
    -9.444030207  0.000000000  0.000000000    -0.105886997 -0.000000000 -0.000000000
     0.000000000  0.000000000-11.807660724    -0.000000000 -0.000000000 -0.084690780

 POSITION                                       TOTAL-FORCE (eV/Angst)
 -----------------------------------------------------------------------------------
     -4.72202      0.00000      0.00000        -0.000000      0.000000      0.000000
      0.00000     -1.99864     -5.90383        -0.000000     -0.000000      0.000000
     -4.72202     -1.99864     -5.90383        -0.000000     -0.000000      0.000000
      0.00000      0.00000      0.00000        -0.000000      0.000000     -0.000000
     -7.08302      0.00000    -10.99329        -0.000000      0.000000      0.000179
     -2.36101      0.00000     -0.81437         0.000000      0.000000     -0.000179
     -0.45883     -1.99864    -10.14616        -0.000398      0.000000      0.000312
     -9.04703      0.00000     -7.55258         0.000583     -0.000000     -0.000520
     -4.32501      0.00000     -4.25508         0.000583      0.000000      0.000520
     -5.18084     -1.99864     -1.66150        -0.000398     -0.000000     -0.000312
     -7.08302     -1.99864     -4.98683        -0.000000      0.000000      0.000460
     -2.36101     -1.99864     -6.82083        -0.000000      0.000000     -0.000460
     -0.39700      0.00000     -4.25508        -0.000583     -0.000000      0.000520
     -8.98520     -1.99864     -1.66150         0.000398      0.000000     -0.000312
     -4.26319     -1.99864    -10.14616         0.000398      0.000000      0.000312
     -5.11902      0.00000     -7.55258        -0.000583      0.000000     -0.000520
     -2.36101     -1.99864     -2.94759         0.000000      0.000000      0.001647
     -7.08302     -1.99864     -8.86007         0.000000     -0.000000     -0.001647
     -2.36101      0.00000     -8.95450        -0.000000      0.000000     -0.002063
     -7.08302      0.00000     -2.85316         0.000000      0.000000      0.002063
 -----------------------------------------------------------------------------------
    total drift:                               -0.000000     -0.000000      0.000000
```

The levels, in eV, are:

```
on the mesh  k = 0.0000 0.3333 0.0000  spin 1  highest filled 5.5105  lowest empty 5.6924
on the mesh  k = 0.4286 0.0000 0.5000  spin 1  highest filled 4.7433  lowest empty 5.5778
```

The gap is 5.5778 − 5.5105 = 0.0673 eV.

Step 2:

```
the start, in the cell that it came from
   1 F= -.47824358E+03 E0= -.47824345E+03  d E =-.249830E-03  mag=    16.0000
point 1
DAV:  31    -0.477855134159E+03   -0.82487E-06   -0.16926E-06  8090   0.130E-02
   1 F= -.47785513E+03 E0= -.47785449E+03  d E =-.127856E-02  mag=    16.0020
  in kB      -1.08388   -65.64033    -5.97415     0.00000     0.00000     0.00000
  largest force 51.7 meV/Å
point 2
DAV:  29    -0.477857173817E+03   -0.69705E-06   -0.12043E-06  8180   0.108E-02
   1 F= -.47785717E+03 E0= -.47785666E+03  d E =-.103557E-02  mag=    16.0135
  in kB      -4.40176   -64.16647    -2.81486     0.00000     0.00000     0.00000
  largest force 31.9 meV/Å
point 3
DAV:  11    -0.477857413557E+03    0.11115E-06   -0.28222E-06  9180   0.207E-02
   1 F= -.47785741E+03 E0= -.47785687E+03  d E =-.108709E-02  mag=    16.0129
  in kB      -4.12981   -64.56927    -3.70140     0.00000     0.00000    -0.00000
  largest force 12.0 meV/Å
point 4
DAV:   8    -0.477857438406E+03   -0.25951E-06   -0.12160E-06  7230   0.134E-02
   1 F= -.47785744E+03 E0= -.47785690E+03  d E =-.108125E-02  mag=    16.0124
  in kB      -3.87668   -64.41830    -3.49000     0.00000     0.00000     0.00000
  largest force 2.7 meV/Å
```

The last point's cell, positions and forces are:

```
  volume of cell :      450.77
      direct lattice vectors                 reciprocal lattice vectors
     0.000000000 -4.117195300  0.000000000    -0.000000000 -0.242883790 -0.000000000
    -9.443920194  0.000000000  0.000000000    -0.105888231 -0.000000000 -0.000000000
     0.000000000  0.000000000-11.593126852    -0.000000000 -0.000000000 -0.086258006

 POSITION                                       TOTAL-FORCE (eV/Angst)
 -----------------------------------------------------------------------------------
     -4.72196      0.00000      0.00000         0.000000      0.000000      0.000000
      0.00000     -2.05860     -5.79656         0.000000      0.000000      0.000000
     -4.72196     -2.05860     -5.79656         0.000000      0.000000      0.000000
      0.00000      0.00000      0.00000         0.000000      0.000000      0.000000
     -7.08294      0.00000    -10.80441         0.000000      0.000000      0.000468
     -2.36098      0.00000     -0.78872         0.000000      0.000000     -0.000468
     -0.45567     -2.05860     -9.95729        -0.001825      0.000000     -0.000179
     -9.05528      0.00000     -7.42224         0.000340      0.000000     -0.000587
     -4.33332      0.00000     -4.17088         0.000340      0.000000      0.000587
     -5.17763     -2.05860     -1.63584        -0.001825      0.000000      0.000179
     -7.08294     -2.05860     -4.88563         0.000000      0.000000      0.001432
     -2.36098     -2.05860     -6.70749         0.000000      0.000000     -0.001432
     -0.38864      0.00000     -4.17088        -0.000340      0.000000      0.000587
     -8.98825     -2.05860     -1.63584         0.001825      0.000000      0.000179
     -4.26629     -2.05860     -9.95729         0.001825      0.000000     -0.000179
     -5.11060      0.00000     -7.42224        -0.000340      0.000000     -0.000587
     -2.36098     -2.05860     -2.89354         0.000000      0.000000     -0.002426
     -7.08294     -2.05860     -8.69958         0.000000     -0.000000      0.002426
     -2.36098      0.00000     -8.81316         0.000000      0.000000     -0.002670
     -7.08294      0.00000     -2.77997         0.000000      0.000000      0.002670
 -----------------------------------------------------------------------------------
    total drift:                               -0.000000     -0.000000     -0.000000
```

Its bands cross the Fermi level, so it has no gap.

Step 3:

```
the start, in the cell that it came from
   1 F= -.47785741E+03 E0= -.47785686E+03  d E =-.109511E-02  mag=    16.0122
point 1
DAV:  28    -0.477251510295E+03    0.16689E-06   -0.62122E-06  8856   0.356E-02
   1 F= -.47725151E+03 E0= -.47725063E+03  d E =-.176040E-02  mag=    16.1222
  in kB      -0.79321   -88.31625    -4.95380     0.00000     0.00000    -0.00000
  largest force 35.8 meV/Å
point 2
DAV:  35    -0.477251298522E+03   -0.71200E-06   -0.39586E-06  9832   0.130E-02
   1 F= -.47725130E+03 E0= -.47725046E+03  d E =-.167711E-02  mag=    16.1359
  in kB      -3.72915   -86.36889    -1.58414     0.00000     0.00000     0.00000
  largest force 31.2 meV/Å
point 3
DAV:  27    -0.477253121618E+03   -0.54002E-06   -0.19555E-06  7576   0.175E-02
   1 F= -.47725312E+03 E0= -.47725226E+03  d E =-.171389E-02  mag=    16.1332
  in kB      -6.10081   -88.96648    -5.20524     0.00000     0.00000     0.00000
  largest force 26.1 meV/Å
point 4
DAV:  15    -0.477252916318E+03   -0.81445E-06   -0.93021E-06  8008   0.146E-02
   1 F= -.47725292E+03 E0= -.47725205E+03  d E =-.172419E-02  mag=    16.1324
  in kB      -1.83215   -86.01978    -1.91146     0.00000     0.00000     0.00000
  largest force 56.9 meV/Å
point 5
DAV:  16    -0.477253167354E+03   -0.67185E-06   -0.48250E-06  7624   0.148E-02
   1 F= -.47725317E+03 E0= -.47725231E+03  d E =-.171346E-02  mag=    16.1332
  in kB      -3.71452   -87.00528    -2.95961     0.00000     0.00000    -0.00000
  largest force 8.2 meV/Å
point 6
DAV:  12    -0.477253168779E+03   -0.73382E-06   -0.77505E-06  7792   0.152E-02
   1 F= -.47725317E+03 E0= -.47725231E+03  d E =-.171532E-02  mag=    16.1326
  in kB      -3.81695   -87.27005    -3.33418     0.00000     0.00000     0.00000
  largest force 41.5 meV/Å
point 7
DAV:  12    -0.477253126570E+03   -0.44894E-06   -0.42053E-06  6744   0.164E-02
   1 F= -.47725313E+03 E0= -.47725227E+03  d E =-.171582E-02  mag=    16.1323
  in kB      -3.48371   -87.01736    -3.14879     0.00000     0.00000     0.00000
  largest force 16.6 meV/Å
point 8
DAV:  11    -0.477253216743E+03   -0.43718E-06   -0.97969E-06  9304   0.203E-02
   1 F= -.47725322E+03 E0= -.47725236E+03  d E =-.171699E-02  mag=    16.1318
  in kB      -4.27198   -87.83683    -4.09308     0.00000     0.00000     0.00000
  largest force 41.6 meV/Å
point 9
DAV:  13    -0.477253201529E+03   -0.45356E-06   -0.39391E-06  9072   0.166E-02
   1 F= -.47725320E+03 E0= -.47725234E+03  d E =-.171634E-02  mag=    16.1323
  in kB      -1.04722   -84.43102    -0.69763     0.00000     0.00000     0.00000
  largest force 116.9 meV/Å
point 10
DAV:  14    -0.477253180836E+03   -0.75171E-06   -0.54996E-06  8160   0.176E-02
   1 F= -.47725318E+03 E0= -.47725233E+03  d E =-.170871E-02  mag=    16.1331
  in kB      -4.46072   -87.23844    -3.62652     0.00000     0.00000     0.00000
  largest force 18.2 meV/Å
```

The last point's cell, positions and forces are:

```
  volume of cell :      456.24
      direct lattice vectors                 reciprocal lattice vectors
     0.000000000 -4.240711200  0.000000000    -0.000000000 -0.235809503 -0.000000000
    -9.449166373  0.000000000  0.000000000    -0.105829442 -0.000000000 -0.000000000
     0.000000000  0.000000000-11.385678209    -0.000000000 -0.000000000 -0.087829638

 POSITION                                       TOTAL-FORCE (eV/Angst)
 -----------------------------------------------------------------------------------
     -4.72458      0.00000      0.00000         0.000000     -0.000000      0.000000
      0.00000     -2.12036     -5.69284         0.000000      0.000000      0.000000
     -4.72458     -2.12036     -5.69284         0.000000      0.000000      0.000000
      0.00000      0.00000      0.00000         0.000000      0.000000      0.000000
     -7.08687      0.00000    -10.62019         0.000000     -0.000000     -0.007083
     -2.36229      0.00000     -0.76548         0.000000     -0.000000      0.007083
     -0.45534     -2.12036     -9.77102        -0.002417      0.000000     -0.000152
     -9.07134      0.00000     -7.29790        -0.001070      0.000000     -0.001045
     -4.34676      0.00000     -4.08778        -0.001070      0.000000      0.001045
     -5.17992     -2.12036     -1.61466        -0.002417     -0.000000      0.000152
     -7.08687     -2.12036     -4.79254         0.000000      0.000000      0.001665
     -2.36229     -2.12036     -6.59314         0.000000      0.000000     -0.001665
     -0.37782      0.00000     -4.08778         0.001070     -0.000000      0.001045
     -8.99383     -2.12036     -1.61466         0.002417      0.000000      0.000152
     -4.26925     -2.12036     -9.77102         0.002417     -0.000000     -0.000152
     -5.10241      0.00000     -7.29790         0.001070     -0.000000     -0.001045
     -2.36229     -2.12036     -2.83275         0.000000     -0.000000     -0.018251
     -7.08687     -2.12036     -8.55293         0.000000     -0.000000      0.018251
     -2.36229      0.00000     -8.67093         0.000000      0.000000      0.006014
     -7.08687      0.00000     -2.71475         0.000000      0.000000     -0.006014
 -----------------------------------------------------------------------------------
    total drift:                               -0.000000     -0.000000     -0.000000
```

Its bands cross the Fermi level, so it has no gap.

Step 4:

```
the start, in the cell that it came from
   1 F= -.47725316E+03 E0= -.47725231E+03  d E =-.170010E-02  mag=    16.1332
point 1
DAV:  30    -0.476464993748E+03    0.61173E-06   -0.41108E-06  9576   0.212E-02
   1 F= -.47646499E+03 E0= -.47646394E+03  d E =-.211307E-02  mag=    16.2518
  in kB       0.76681  -104.18206    -3.09385     0.00000     0.00000    -0.00000
  largest force 58.7 meV/Å
point 2
DAV:  32    -0.476468324786E+03   -0.76619E-06   -0.18302E-06  7552   0.174E-02
   1 F= -.47646832E+03 E0= -.47646731E+03  d E =-.203272E-02  mag=    16.2640
  in kB      -3.30050  -103.07133    -2.48268     0.00000     0.00000     0.00000
  largest force 31.5 meV/Å
point 3
DAV:  19    -0.476468906578E+03   -0.69481E-06   -0.78398E-06  9296   0.169E-02
   1 F= -.47646891E+03 E0= -.47646789E+03  d E =-.202962E-02  mag=    16.2604
  in kB      -8.13466  -106.56301    -6.82439     0.00000     0.00000     0.00000
  largest force 18.0 meV/Å
point 4
DAV:  16    -0.476468653666E+03    0.83522E-06   -0.87417E-06  9848   0.257E-02
   1 F= -.47646865E+03 E0= -.47646762E+03  d E =-.206245E-02  mag=    16.2625
  in kB      -0.88989  -100.70545     0.01559     0.00000     0.00000     0.00000
  largest force 9.5 meV/Å
point 5
DAV:  16    -0.476468678276E+03   -0.86018E-06   -0.24427E-06  7456   0.146E-02
   1 F= -.47646868E+03 E0= -.47646763E+03  d E =-.209640E-02  mag=    16.2611
  in kB      -4.24649  -103.57512    -3.42223     0.00000     0.00000     0.00000
  largest force 30.2 meV/Å
point 6
DAV:   9    -0.476468883028E+03   -0.36014E-06   -0.33252E-06  8912   0.163E-02
   1 F= -.47646888E+03 E0= -.47646786E+03  d E =-.205240E-02  mag=    16.2601
  in kB      -4.00040  -103.64242    -3.49644     0.00000     0.00000     0.00000
  largest force 3.0 meV/Å
```

The last point's cell, positions and forces are:

```
  volume of cell :      461.55
      direct lattice vectors                 reciprocal lattice vectors
     0.000000000 -4.367932500  0.000000000    -0.000000000 -0.228941267 -0.000000000
    -9.463321121  0.000000000  0.000000000    -0.105671147 -0.000000000 -0.000000000
     0.000000000  0.000000000-11.166134770    -0.000000000 -0.000000000 -0.089556505

 POSITION                                       TOTAL-FORCE (eV/Angst)
 -----------------------------------------------------------------------------------
     -4.73166      0.00000      0.00000        -0.000000      0.000000      0.000000
      0.00000     -2.18397     -5.58307        -0.000000     -0.000000     -0.000000
     -4.73166     -2.18397     -5.58307        -0.000000     -0.000000     -0.000000
      0.00000      0.00000      0.00000        -0.000000      0.000000      0.000000
     -7.09749      0.00000    -10.43095        -0.000000      0.000000     -0.000889
     -2.36583      0.00000     -0.73519        -0.000000      0.000000      0.000889
     -0.45587     -2.18397     -9.57444        -0.001430     -0.000000      0.000288
     -9.09928      0.00000     -7.16520         0.001762     -0.000000      0.002429
     -4.36762      0.00000     -4.00093         0.001762      0.000000     -0.002429
     -5.18753     -2.18397     -1.59169        -0.001430      0.000000     -0.000288
     -7.09749     -2.18397     -4.70026        -0.000000     -0.000000     -0.002094
     -2.36583     -2.18397     -6.46588        -0.000000      0.000000      0.002094
     -0.36404      0.00000     -4.00093        -0.001762      0.000000     -0.002429
     -9.00745     -2.18397     -1.59169         0.001430     -0.000000     -0.000288
     -4.27579     -2.18397     -9.57444         0.001430      0.000000      0.000288
     -5.09571      0.00000     -7.16520        -0.001762      0.000000      0.002429
     -2.36583     -2.18397     -2.77222        -0.000000      0.000000     -0.000760
     -7.09749     -2.18397     -8.39391        -0.000000     -0.000000      0.000760
     -2.36583      0.00000     -8.51494        -0.000000     -0.000000      0.001509
     -7.09749      0.00000     -2.65120        -0.000000      0.000000     -0.001509
 -----------------------------------------------------------------------------------
    total drift:                               -0.000000     -0.000000     -0.000000
```

Its bands cross the Fermi level, so it has no gap.

Step 5:

```
the start, in the cell that it came from
   1 F= -.47646876E+03 E0= -.47646774E+03  d E =-.204979E-02  mag=    16.2604
point 1
DAV:  36    -0.475559663525E+03   -0.12942E-06   -0.54552E-06  9768   0.150E-02
   1 F= -.47555966E+03 E0= -.47555901E+03  d E =-.130326E-02  mag=    16.4274
  in kB       2.81103  -114.89920    -3.77921     0.00000     0.00000     0.00000
  largest force 76.3 meV/Å
point 2
DAV:  31    -0.475565935832E+03   -0.83467E-06   -0.38842E-06  9376   0.150E-02
   1 F= -.47556594E+03 E0= -.47556524E+03  d E =-.138763E-02  mag=    16.4282
  in kB      -4.74610  -113.86641    -3.15241     0.00000     0.00000     0.00000
  largest force 27.3 meV/Å
point 3
DAV:  11    -0.475566587813E+03   -0.55936E-06   -0.78178E-06  9840   0.240E-02
   1 F= -.47556659E+03 E0= -.47556589E+03  d E =-.140053E-02  mag=    16.4281
  in kB      -4.16818  -114.00150    -3.32487     0.00000     0.00000     0.00000
  largest force 11.8 meV/Å
point 4
DAV:  15    -0.475566551734E+03   -0.94140E-06   -0.22164E-06  7104   0.119E-02
   1 F= -.47556655E+03 E0= -.47556585E+03  d E =-.140514E-02  mag=    16.4281
  in kB      -3.08587  -113.67982    -3.09407     0.00000     0.00000     0.00000
  largest force 15.6 meV/Å
point 5
DAV:  11    -0.475566545577E+03   -0.17582E-06   -0.61631E-06  8104   0.234E-02
   1 F= -.47556655E+03 E0= -.47556585E+03  d E =-.139645E-02  mag=    16.4281
  in kB      -4.11231  -114.37213    -3.85534     0.00000     0.00000     0.00000
  largest force 14.4 meV/Å
point 6
DAV:  14    -0.475566508731E+03   -0.81203E-06   -0.36967E-06  6576   0.135E-02
   1 F= -.47556651E+03 E0= -.47556581E+03  d E =-.140182E-02  mag=    16.4281
  in kB      -3.68418  -114.15986    -3.68111     0.00000     0.00000    -0.00000
  largest force 20.3 meV/Å
point 7
DAV:  11    -0.475566589016E+03   -0.58651E-06   -0.53473E-06  6544   0.153E-02
   1 F= -.47556659E+03 E0= -.47556589E+03  d E =-.140087E-02  mag=    16.4281
  in kB      -3.65915  -114.01968    -3.47982     0.00000     0.00000     0.00000
  largest force 5.1 meV/Å
```

The last point's cell, positions and forces are:

```
  volume of cell :      467.04
      direct lattice vectors                 reciprocal lattice vectors
     0.000000000 -4.498970500  0.000000000    -0.000000000 -0.222273073 -0.000000000
    -9.485911681  0.000000000  0.000000000    -0.105419493 -0.000000000 -0.000000000
     0.000000000  0.000000000-10.943640389    -0.000000000 -0.000000000 -0.091377272

 POSITION                                       TOTAL-FORCE (eV/Angst)
 -----------------------------------------------------------------------------------
     -4.74296      0.00000      0.00000        -0.000000     -0.000000     -0.000000
      0.00000     -2.24949     -5.47182        -0.000000      0.000000     -0.000000
     -4.74296     -2.24949     -5.47182        -0.000000     -0.000000     -0.000000
      0.00000      0.00000      0.00000        -0.000000      0.000000     -0.000000
     -7.11443      0.00000    -10.23936        -0.000000      0.000000      0.001264
     -2.37148      0.00000     -0.70429         0.000000      0.000000     -0.001264
     -0.45776     -2.24949     -9.37514         0.000400      0.000000      0.000354
     -9.13772      0.00000     -7.02739        -0.000691      0.000000      0.000268
     -4.39477      0.00000     -3.91626        -0.000691     -0.000000     -0.000268
     -5.20072     -2.24949     -1.56850         0.000400      0.000000     -0.000354
     -7.11443     -2.24949     -4.61521        -0.000000      0.000000      0.000035
     -2.37148     -2.24949     -6.32843         0.000000      0.000000     -0.000035
     -0.34819      0.00000     -3.91626         0.000691      0.000000     -0.000268
     -9.02815     -2.24949     -1.56850        -0.000400     -0.000000     -0.000354
     -4.28519     -2.24949     -9.37514        -0.000400      0.000000      0.000354
     -5.09114      0.00000     -7.02739         0.000691      0.000000      0.000268
     -2.37148     -2.24949     -2.70685        -0.000000      0.000000     -0.005119
     -7.11443     -2.24949     -8.23679         0.000000     -0.000000      0.005119
     -2.37148      0.00000     -8.35036        -0.000000     -0.000000      0.002469
     -7.11443      0.00000     -2.59328         0.000000      0.000000     -0.002469
 -----------------------------------------------------------------------------------
    total drift:                               -0.000000     -0.000000     -0.000000
```

Its bands cross the Fermi level, so it has no gap.

Step 6:

```
the start, in the cell that it came from
   1 F= -.47556652E+03 E0= -.47556582E+03  d E =-.140440E-02  mag=    16.4281
point 1
DAV:  25    -0.474571706704E+03    0.12021E-06   -0.69898E-06  9072   0.203E-02
   1 F= -.47457171E+03 E0= -.47457102E+03  d E =-.137081E-02  mag=    16.4284
  in kB       1.18641  -120.39211    -4.04570     0.00000     0.00000     0.00000
  largest force 103.7 meV/Å
point 2
DAV:  22    -0.474578413336E+03   -0.95951E-06   -0.83573E-06  8880   0.200E-02
   1 F= -.47457841E+03 E0= -.47457761E+03  d E =-.159766E-02  mag=    16.4277
  in kB      -4.88134  -121.05775    -4.19636     0.00000     0.00000     0.00000
  largest force 64.1 meV/Å
point 3
DAV:  37    -0.474579333925E+03   -0.82386E-06   -0.10932E-06  6232   0.129E-02
   1 F= -.47457933E+03 E0= -.47457866E+03  d E =-.134237E-02  mag=    16.4278
  in kB      -4.25227  -119.82877    -2.55085     0.00000     0.00000    -0.00000
  largest force 22.4 meV/Å
point 4
DAV:  16    -0.474579878885E+03    0.58197E-06   -0.88997E-06 11896   0.276E-02
   1 F= -.47457988E+03 E0= -.47457918E+03  d E =-.140230E-02  mag=    16.4280
  in kB      -3.02738  -119.59921    -2.72573     0.00000     0.00000     0.00000
  largest force 17.8 meV/Å
point 5
DAV:  28    -0.474578400569E+03   -0.46802E-06   -0.12890E-06  6392   0.139E-02
   1 F= -.47457840E+03 E0= -.47457765E+03  d E =-.150239E-02  mag=    16.4279
  in kB      -4.38111  -121.79532    -5.99619     0.00000     0.00000     0.00000
  largest force 47.0 meV/Å
point 6
DAV:  20    -0.474579844358E+03   -0.55487E-06   -0.34967E-06  7344   0.106E-02
   1 F= -.47457984E+03 E0= -.47457913E+03  d E =-.143082E-02  mag=    16.4279
  in kB      -2.04258  -118.67442    -1.91691     0.00000     0.00000    -0.00000
  largest force 29.7 meV/Å
point 7
DAV:  20    -0.474578802621E+03    0.83626E-06   -0.31327E-06  7312   0.200E-02
   1 F= -.47457880E+03 E0= -.47457806E+03  d E =-.149398E-02  mag=    16.4276
  in kB      -6.29694  -121.10657    -5.22406     0.00000     0.00000     0.00000
  largest force 40.9 meV/Å
point 8
DAV:  19    -0.474579794231E+03   -0.94646E-06   -0.45490E-06  7848   0.180E-02
   1 F= -.47457979E+03 E0= -.47457907E+03  d E =-.144848E-02  mag=    16.4278
  in kB      -5.15310  -120.96647    -4.69436     0.00000     0.00000    -0.00000
  largest force 21.5 meV/Å
point 9
DAV:  11    -0.474579809983E+03   -0.19681E-06   -0.30465E-06  7656   0.152E-02
   1 F= -.47457981E+03 E0= -.47457909E+03  d E =-.143402E-02  mag=    16.4278
  in kB      -3.97894  -119.95781    -3.71994     0.00000     0.00000    -0.00000
  largest force 11.7 meV/Å
```

The last point's cell, positions and forces are:

```
  volume of cell :      472.67
      direct lattice vectors                 reciprocal lattice vectors
     0.000000000 -4.633939600  0.000000000    -0.000000000 -0.215799101 -0.000000000
    -9.519612383  0.000000000  0.000000000    -0.105046294 -0.000000000 -0.000000000
     0.000000000  0.000000000-10.714973414    -0.000000000 -0.000000000 -0.093327343

 POSITION                                       TOTAL-FORCE (eV/Angst)
 -----------------------------------------------------------------------------------
     -4.75981      0.00000      0.00000         0.000000     -0.000000     -0.000000
      0.00000     -2.31697     -5.35749         0.000000      0.000000     -0.000000
     -4.75981     -2.31697     -5.35749         0.000000     -0.000000     -0.000000
      0.00000      0.00000      0.00000         0.000000      0.000000     -0.000000
     -7.13971      0.00000    -10.04203         0.000000     -0.000000     -0.001111
     -2.37990      0.00000     -0.67295         0.000000     -0.000000      0.001111
     -0.46280     -2.31697     -9.16835         0.000049     -0.000000     -0.000261
     -9.18889      0.00000     -6.88630        -0.000735      0.000000      0.000019
     -4.42909      0.00000     -3.82867        -0.000735     -0.000000     -0.000019
     -5.22261     -2.31697     -1.54662         0.000049      0.000000      0.000261
     -7.13971     -2.31697     -4.54004         0.000000      0.000000     -0.001267
     -2.37990     -2.31697     -6.17493         0.000000      0.000000      0.001267
     -0.33072      0.00000     -3.82867         0.000735      0.000000     -0.000019
     -9.05681     -2.31697     -1.54662        -0.000049     -0.000000      0.000261
     -4.29700     -2.31697     -9.16835        -0.000049     -0.000000     -0.000261
     -5.09052      0.00000     -6.88630         0.000735     -0.000000      0.000019
     -2.37990     -2.31697     -2.62021        -0.000000      0.000000      0.011718
     -7.13971     -2.31697     -8.09476        -0.000000     -0.000000     -0.011718
     -2.37990      0.00000     -8.16591         0.000000     -0.000000     -0.002470
     -7.13971      0.00000     -2.54906        -0.000000     -0.000000      0.002470
 -----------------------------------------------------------------------------------
    total drift:                               -0.000000     -0.000000     -0.000000
```

Its bands cross the Fermi level, so it has no gap.

Step 7:

```
the start, in the cell that it came from
   1 F= -.47457978E+03 E0= -.47457906E+03  d E =-.143489E-02  mag=    16.4279
point 1
DAV:  47    -0.473487150103E+03   -0.74525E-06   -0.51578E-06 10608   0.224E-02
   1 F= -.47348715E+03 E0= -.47348606E+03  d E =-.218994E-02  mag=    16.0349
  in kB      -1.57043  -110.84688     1.96317     0.00000     0.00000     0.00000
  largest force 237.9 meV/Å
point 2
DAV:  26    -0.473546715251E+03   -0.52438E-07   -0.46183E-06  8808   0.165E-02
   1 F= -.47354672E+03 E0= -.47354581E+03  d E =-.180839E-02  mag=    16.1716
  in kB      -3.91246  -117.79506    -2.84301     0.00000     0.00000     0.00000
  largest force 77.4 meV/Å
point 3
DAV:  24    -0.473550631378E+03   -0.94234E-06   -0.14102E-06  7272   0.150E-02
   1 F= -.47355063E+03 E0= -.47354983E+03  d E =-.160954E-02  mag=    16.2212
  in kB      -4.05630  -121.78838    -5.22861     0.00000     0.00000     0.00000
  largest force 83.2 meV/Å
point 4
DAV:  20    -0.473551339536E+03   -0.88322E-06   -0.42528E-06  9232   0.180E-02
   1 F= -.47355134E+03 E0= -.47355064E+03  d E =-.139460E-02  mag=    16.2105
  in kB      -4.07079  -119.25646    -2.87206     0.00000     0.00000    -0.00000
  largest force 9.1 meV/Å
point 5
DAV:   9    -0.473551663975E+03   -0.68515E-06   -0.29767E-06  9336   0.140E-02
   1 F= -.47355166E+03 E0= -.47355096E+03  d E =-.141040E-02  mag=    16.2125
  in kB      -2.96764  -118.51930    -1.76845     0.00000     0.00000     0.00000
  largest force 4.1 meV/Å
point 6
DAV:  53    -0.473508486440E+03    0.70457E-07   -0.55229E-06 10464   0.238E-02
   1 F= -.47350849E+03 E0= -.47350722E+03  d E =-.253491E-02  mag=    16.2434
  in kB       6.39814  -124.70307   -10.39484     0.00000     0.00000    -0.00000
  largest force 216.0 meV/Å
point 7
DAV:  36    -0.473551863899E+03   -0.22113E-06   -0.45450E-06 10728   0.140E-02
   1 F= -.47355186E+03 E0= -.47355115E+03  d E =-.143743E-02  mag=    16.2135
  in kB      -2.74029  -119.13470    -3.00904     0.00000     0.00000     0.00000
  largest force 11.7 meV/Å
point 8
DAV:  10    -0.473551845070E+03   -0.48330E-06   -0.28757E-06  7176   0.109E-02
   1 F= -.47355185E+03 E0= -.47355113E+03  d E =-.143095E-02  mag=    16.2114
  in kB      -2.87981  -118.93714    -2.91253     0.00000     0.00000     0.00000
  largest force 10.6 meV/Å
point 9
DAV:  12    -0.473551567552E+03   -0.87872E-06   -0.54903E-06 10200   0.181E-02
   1 F= -.47355157E+03 E0= -.47355085E+03  d E =-.142588E-02  mag=    16.2039
  in kB      -4.77838  -118.98128    -3.44317     0.00000     0.00000     0.00000
  largest force 24.0 meV/Å
point 10
DAV:  12    -0.473551774714E+03   -0.63639E-06   -0.45694E-06  8504   0.146E-02
   1 F= -.47355177E+03 E0= -.47355106E+03  d E =-.142276E-02  mag=    16.2111
  in kB      -2.94221  -117.79339    -1.36500     0.00000     0.00000     0.00000
  largest force 39.2 meV/Å
point 11
DAV:  11    -0.473551846075E+03   -0.21533E-06   -0.33556E-06  7144   0.126E-02
   1 F= -.47355185E+03 E0= -.47355113E+03  d E =-.142883E-02  mag=    16.2117
  in kB      -3.47551  -118.90731    -2.80460     0.00000     0.00000     0.00000
  largest force 13.2 meV/Å
```

The last point's cell, positions and forces are:

```
  volume of cell :      475.90
      direct lattice vectors                 reciprocal lattice vectors
     0.000000000 -4.772957800  0.000000000    -0.000000000 -0.209513690 -0.000000000
    -9.581899239  0.000000000  0.000000000    -0.104363444 -0.000000000 -0.000000000
     0.000000000  0.000000000-10.405861562    -0.000000000 -0.000000000 -0.096099683

 POSITION                                       TOTAL-FORCE (eV/Angst)
 -----------------------------------------------------------------------------------
     -4.79095      0.00000      0.00000        -0.000000      0.000000     -0.000000
      0.00000     -2.38648     -5.20293        -0.000000      0.000000     -0.000000
     -4.79095     -2.38648     -5.20293        -0.000000      0.000000     -0.000000
      0.00000      0.00000      0.00000        -0.000000      0.000000     -0.000000
     -7.18642      0.00000     -9.77331        -0.000000      0.000000     -0.000250
     -2.39547      0.00000     -0.63255        -0.000000      0.000000      0.000250
     -0.46110     -2.38648     -8.88835        -0.002436      0.000000     -0.002944
     -9.27199      0.00000     -6.69712        -0.001158      0.000000      0.002617
     -4.48104      0.00000     -3.70874        -0.001158     -0.000000     -0.002617
     -5.25205     -2.38648     -1.51751        -0.002436     -0.000000      0.002944
     -7.18642     -2.38648     -4.45701        -0.000000      0.000000      0.000455
     -2.39547     -2.38648     -5.94885        -0.000000      0.000000     -0.000455
     -0.30991      0.00000     -3.70874         0.001158      0.000000     -0.002617
     -9.12080     -2.38648     -1.51751         0.002436      0.000000      0.002944
     -4.32985     -2.38648     -8.88835         0.002436     -0.000000     -0.002944
     -5.10086      0.00000     -6.69712         0.001158     -0.000000      0.002617
     -2.39547     -2.38648     -2.52543        -0.000000      0.000000     -0.013235
     -7.18642     -2.38648     -7.88043        -0.000000     -0.000000      0.013235
     -2.39547      0.00000     -7.90828        -0.000000     -0.000000      0.002379
     -7.18642      0.00000     -2.49758        -0.000000      0.000000     -0.002379
 -----------------------------------------------------------------------------------
    total drift:                               -0.000000     -0.000000     -0.000000
```

Its bands cross the Fermi level, so it has no gap.

Step 8:

```
the start, in the cell that it came from
   1 F= -.47355184E+03 E0= -.47355113E+03  d E =-.142850E-02  mag=    16.2116
point 1
DAV:  65    -0.472241625483E+03   -0.98189E-07   -0.85593E-07  7248   0.105E-02
   1 F= -.47224163E+03 E0= -.47224040E+03  d E =-.246047E-02  mag=    17.6141
  in kB     -14.70682   -76.64889    16.87906     0.00000     0.00000     0.00000
  largest force 423.1 meV/Å
point 2
DAV:  42    -0.472856971905E+03   -0.10966E-06   -0.51519E-06  9760   0.172E-02
   1 F= -.47285697E+03 E0= -.47285549E+03  d E =-.296419E-02  mag=    19.2989
  in kB      19.34592   -67.37479    17.04159     0.00000     0.00000     0.00000
  largest force 1170.6 meV/Å
point 3
DAV:  30    -0.473697013282E+03    0.77086E-06   -0.65317E-06  8340   0.134E-02
   1 F= -.47369701E+03 E0= -.47369648E+03  d E =-.105819E-02  mag=    20.2260
  in kB      -5.66504   -65.69278     6.04403     0.00000     0.00000    -0.00000
  largest force 772.4 meV/Å
point 4
DAV:  26    -0.473822141633E+03   -0.17011E-06   -0.35464E-06  8130   0.165E-02
   1 F= -.47382214E+03 E0= -.47382170E+03  d E =-.874669E-03  mag=    20.0822
  in kB     -12.37827   -62.88054    20.66181     0.00000     0.00000    -0.00000
  largest force 1108.5 meV/Å
point 5
DAV:  28    -0.473810772965E+03    0.49278E-06   -0.29140E-06  8520   0.266E-02
   1 F= -.47381077E+03 E0= -.47380968E+03  d E =-.217799E-02  mag=    20.1895
  in kB      -7.03562   -65.87216     6.35376     0.00000     0.00000     0.00000
  largest force 565.5 meV/Å
point 6
DAV:  27    -0.473923837158E+03   -0.67202E-06   -0.80832E-06 12690   0.201E-02
   1 F= -.47392384E+03 E0= -.47392351E+03  d E =-.651209E-03  mag=    20.0841
  in kB      -8.90370   -67.08799     6.99213     0.00000     0.00000    -0.00000
  largest force 151.0 meV/Å
point 7
DAV:  40    -0.473974619442E+03    0.13097E-06   -0.32136E-07  5500   0.158E-02
   1 F= -.47397462E+03 E0= -.47397434E+03  d E =-.567145E-03  mag=    20.0371
  in kB      -6.39716   -70.68279     2.03888     0.00000     0.00000     0.00000
  largest force 69.7 meV/Å
point 8
DAV:  24    -0.473998510261E+03   -0.12697E-06   -0.20164E-06  8070   0.107E-02
   1 F= -.47399851E+03 E0= -.47399812E+03  d E =-.773153E-03  mag=    20.0008
  in kB      -2.67700   -77.13029    -4.36749     0.00000     0.00000     0.00000
  largest force 164.9 meV/Å
point 9
DAV:  21    -0.474001380819E+03   -0.64461E-06   -0.41976E-06 10120   0.176E-02
   1 F= -.47400138E+03 E0= -.47400135E+03  d E =-.600795E-04  mag=    20.0000
  in kB      -4.62543   -75.89587    -2.71748     0.00000     0.00000    -0.00000
  largest force 132.8 meV/Å
point 10
DAV:  25    -0.474004845580E+03   -0.86615E-06   -0.14345E-06  7520   0.101E-02
   1 F= -.47400485E+03 E0= -.47400469E+03  d E =-.302786E-03  mag=    20.0001
  in kB      -1.90858   -74.96947    -1.33424     0.00000     0.00000     0.00000
  largest force 8.3 meV/Å
point 11
DAV:  27    -0.474005684510E+03    0.90028E-06   -0.17046E-06  7170   0.100E-02
   1 F= -.47400568E+03 E0= -.47400553E+03  d E =-.300421E-03  mag=    20.0000
  in kB      -4.11898   -76.52647    -3.55842     0.00000     0.00000     0.00000
  largest force 19.6 meV/Å
point 12
DAV:  12    -0.474005920451E+03   -0.78258E-06   -0.24959E-06  9220   0.169E-02
   1 F= -.47400592E+03 E0= -.47400579E+03  d E =-.266566E-03  mag=    20.0000
  in kB      -3.15272   -75.98909    -2.96393     0.00000     0.00000     0.00000
  largest force 10.8 meV/Å
```

The last point's cell, positions and forces are:

```
  volume of cell :      487.10
      direct lattice vectors                 reciprocal lattice vectors
     0.000000000 -4.916146500  0.000000000    -0.000000000 -0.203411351 -0.000000000
    -9.916969093  0.000000000  0.000000000    -0.100837261 -0.000000000 -0.000000000
     0.000000000  0.000000000 -9.991067234    -0.000000000 -0.000000000 -0.100089408

 POSITION                                       TOTAL-FORCE (eV/Angst)
 -----------------------------------------------------------------------------------
     -4.95848      0.00000      0.00000        -0.000000      0.000000     -0.000000
      0.00000     -2.45807     -4.99553        -0.000000      0.000000     -0.000000
     -4.95848     -2.45807     -4.99553        -0.000000     -0.000000     -0.000000
      0.00000      0.00000      0.00000        -0.000000      0.000000     -0.000000
     -7.43773      0.00000     -9.30858        -0.000000      0.000000      0.004780
     -2.47924      0.00000     -0.68249        -0.000000     -0.000000     -0.004780
     -0.40205     -2.45807     -8.39977         0.000708      0.000000     -0.000908
     -9.65245      0.00000     -6.17839        -0.000413     -0.000000      0.000889
     -4.69396      0.00000     -3.81267        -0.000413      0.000000     -0.000889
     -5.36053     -2.45807     -1.59129         0.000708     -0.000000      0.000908
     -7.43773     -2.45807     -4.49444        -0.000000     -0.000000     -0.003193
     -2.47924     -2.45807     -5.49663        -0.000000      0.000000      0.003193
     -0.26452      0.00000     -3.81267         0.000413     -0.000000     -0.000889
     -9.51492     -2.45807     -1.59129        -0.000708      0.000000      0.000908
     -4.55644     -2.45807     -8.39977        -0.000708      0.000000     -0.000908
     -5.22301      0.00000     -6.17839         0.000413     -0.000000      0.000889
     -2.47924     -2.45807     -2.35564        -0.000000     -0.000000      0.010489
     -7.43773     -2.45807     -7.63543        -0.000000     -0.000000     -0.010489
     -2.47924      0.00000     -7.51893        -0.000000      0.000000     -0.010843
     -7.43773      0.00000     -2.47214        -0.000000      0.000000      0.010843
 -----------------------------------------------------------------------------------
    total drift:                               -0.000000      0.000000     -0.000000
```

The levels, in eV, are:

```
on the mesh  k = 0.1429 0.0000 0.5000  spin 1  highest filled 4.7570  lowest empty 4.8205
```

The gap is 4.8205 − 4.7570 = 0.0635 eV.

The table follows the longest of each kind of bond that the unstrained crystal has, which are the contacts within 1.2 times an atom's nearest distance and under 1 Å longer than the sum of the covalent radii, or else under 1.1 times that sum, counting only a cation's distances to anions. Together, the steps are:

| strain (%) | stress (GPa) | energy (meV/atom) | volume (Å³/atom) | space group | gap on the mesh (eV) | cell's moment (μB) | largest atom's moment (μB) | longest Cr–Se (Å) | longest U–Se (Å) | longest Yb–Se (Å) |
| --- | --- | --- | --- | --- | --- | --- | --- | --- | --- | --- |
| 0.00 | -0.042 | 0.00 | 22.027 | Pmma | 0.057 | 16.00 | 3.06 | 2.612 | 3.105 | 3.114 |
| 3.00 | 3.171 | 6.64 | 22.287 | Pmma | 0.067 | 16.00 | 3.10 | 2.639 | 3.094 | 3.099 |
| 6.09 | 6.023 | 25.96 | 22.538 | Pmma | none | 16.01 | 3.13 | 2.669 | 3.081 | 3.124 |
| 9.27 | 8.310 | 56.19 | 22.812 | Pmma | none | 16.13 | 3.19 | 2.704 | 3.065 | 3.164 |
| 12.55 | 9.955 | 95.42 | 23.078 | Pmma | none | 16.26 | 3.26 | 2.741 | 3.089 | 3.207 |
| 15.93 | 10.998 | 140.51 | 23.352 | Pmma | none | 16.43 | 3.33 | 2.780 | 3.126 | 3.258 |
| 19.41 | 11.596 | 189.85 | 23.634 | Pmma | none | 16.43 | 3.39 | 2.824 | 3.170 | 3.321 |
| 22.99 | 11.494 | 241.25 | 23.795 | Pmma | none | 16.21 | 3.43 | 2.865 | 3.225 | 3.383 |
| 26.68 | 7.211 | 218.52 | 24.355 | Pmma | 0.064 | 20.00 | 3.58 | 2.956 | 3.337 | 3.615 |

In the relaxed steps the other five stresses stay within 0.058 GPa of the unstrained cell's. The first step's rise in stress over its strain is 107.1 GPa, where the elastic tensor, calculated separately, gives 114.7 for a very small one. The work of a step is the mean of stress times volume at its two ends, times its logarithmic strain, summed over the components. Up to step 6 that comes to 188.9 meV per atom, against a rise in energy of 189.9.

The highest stress is 11.60 GPa, at step 6, so the peak lies at a strain between 15.9 and 23.0%. If the curve bends downwards, no step rises by more than the one before it, so the peak is at most 2 × 11.596 − 10.998 = 12.19 GPa. The strength is then 11.60 to 12.19 GPa. At step 7 the bond that has stretched most in proportion, which need not be the longest, is Yb–Se, from 3.06 Å at rest to 3.38. By the last relaxed step a new bond has formed, Yb–Se, from 3.92 Å at rest to 3.14, so the structure is rearranging and not only stretching. A contact that was no bond at rest counts as a new one once it comes from beyond 1.25 to within 1.15 times its atom's nearest distance at rest, or from beyond 1.5 to within 1.2, if it is then under 1 Å longer than the sum of the covalent radii.

### The pull along [1 0 0]

In Cartesian axes the pull is along (1.00, 0.00, 0.00). Each step adds a strain of 3% to the last cell. Step 6, where the stress falls, started without a guess.

Step 1:

```
the start, in the cell that it came from
   1 F= -.47837629E+03 E0= -.47837617E+03  d E =-.246073E-03  mag=    16.0007
point 1
DAV:  41    -0.478238776387E+03    0.11119E-06   -0.13894E-06  9010   0.138E-02
   1 F= -.47823878E+03 E0= -.47823843E+03  d E =-.689331E-03  mag=    16.0256
  in kB     -36.67637    -0.62639    -2.30372     0.00000     0.00000     0.00000
  largest force 123.8 meV/Å
point 2
DAV:  31    -0.478245424016E+03   -0.77956E-06   -0.36114E-06  8810   0.115E-02
   1 F= -.47824542E+03 E0= -.47824498E+03  d E =-.892766E-03  mag=    16.0571
  in kB     -32.50763    -4.81708    -3.95270     0.00000     0.00000    -0.00000
  largest force 73.9 meV/Å
point 3
DAV:  13    -0.478246863275E+03   -0.40662E-06   -0.39412E-06 10310   0.149E-02
   1 F= -.47824686E+03 E0= -.47824650E+03  d E =-.733119E-03  mag=    16.0473
  in kB     -34.33874    -4.42423    -4.36431     0.00000     0.00000     0.00000
  largest force 14.0 meV/Å
point 4
DAV:  15    -0.478246526560E+03   -0.65387E-06   -0.94175E-06 10890   0.197E-02
   1 F= -.47824653E+03 E0= -.47824616E+03  d E =-.738664E-03  mag=    16.0484
  in kB     -33.51598    -3.36886    -3.10691     0.00000     0.00000     0.00000
  largest force 5.7 meV/Å
point 5
DAV:  10    -0.478246753687E+03   -0.53477E-06   -0.30717E-06  8180   0.147E-02
   1 F= -.47824675E+03 E0= -.47824638E+03  d E =-.739280E-03  mag=    16.0482
  in kB     -33.89091    -3.87532    -3.57517     0.00000     0.00000     0.00000
  largest force 3.0 meV/Å
```

The last point's cell, positions and forces are:

```
  volume of cell :      443.99
      direct lattice vectors                 reciprocal lattice vectors
     0.000000000 -3.880285039  0.000000000    -0.000000000 -0.257713026 -0.000000000
    -9.735527500  0.000000000  0.000000000    -0.102716571 -0.000000000 -0.000000000
     0.000000000  0.000000000-11.752907670    -0.000000000 -0.000000000 -0.085085328

 POSITION                                       TOTAL-FORCE (eV/Angst)
 -----------------------------------------------------------------------------------
     -4.86776      0.00000      0.00000        -0.000000      0.000000      0.000000
      0.00000     -1.94014     -5.87645        -0.000000     -0.000000      0.000000
     -4.86776     -1.94014     -5.87645        -0.000000      0.000000      0.000000
      0.00000      0.00000      0.00000        -0.000000      0.000000      0.000000
     -7.30165      0.00000    -11.01760        -0.000000      0.000000     -0.000599
     -2.43388      0.00000     -0.73530        -0.000000      0.000000      0.000599
     -0.45343     -1.94014    -10.08207         0.000475      0.000000     -0.000443
     -9.33364      0.00000     -7.53280        -0.000192      0.000000     -0.000612
     -4.46588      0.00000     -4.22011        -0.000192      0.000000      0.000612
     -5.32119     -1.94014     -1.67084         0.000475     -0.000000      0.000443
     -7.30165     -1.94014     -4.98899        -0.000000      0.000000      0.001389
     -2.43388     -1.94014     -6.76392        -0.000000      0.000000     -0.001389
     -0.40188      0.00000     -4.22011         0.000192     -0.000000      0.000612
     -9.28210     -1.94014     -1.67084        -0.000475      0.000000      0.000443
     -4.41434     -1.94014    -10.08207        -0.000475      0.000000     -0.000443
     -5.26965      0.00000     -7.53280         0.000192     -0.000000     -0.000612
     -2.43388     -1.94014     -2.93540        -0.000000     -0.000000     -0.000512
     -7.30165     -1.94014     -8.81751        -0.000000     -0.000000      0.000512
     -2.43388      0.00000     -8.94877        -0.000000      0.000000      0.003034
     -7.30165      0.00000     -2.80414        -0.000000      0.000000     -0.003034
 -----------------------------------------------------------------------------------
    total drift:                               -0.000000     -0.000000     -0.000000
```

Its bands cross the Fermi level, so it has no gap.

Step 2:

```
the start, in the cell that it came from
   1 F= -.47824674E+03 E0= -.47824637E+03  d E =-.734375E-03  mag=    16.0480
point 1
DAV:  35    -0.477892405306E+03   -0.17578E-06   -0.12003E-06  9510   0.108E-02
   1 F= -.47789241E+03 E0= -.47789207E+03  d E =-.678750E-03  mag=    16.1546
  in kB     -62.74523    -3.27997    -3.11205     0.00000     0.00000     0.00000
  largest force 107.2 meV/Å
point 2
DAV:  32    -0.477895422330E+03   -0.13009E-06   -0.33439E-06 10710   0.145E-02
   1 F= -.47789542E+03 E0= -.47789469E+03  d E =-.146122E-02  mag=    16.1838
  in kB     -55.85313    -1.60476     0.12505     0.00000     0.00000    -0.00000
  largest force 54.5 meV/Å
point 3
DAV:  43    -0.477899795764E+03   -0.92965E-06   -0.94043E-06 14720   0.223E-02
   1 F= -.47789980E+03 E0= -.47789875E+03  d E =-.209496E-02  mag=    16.2327
  in kB     -39.20038    15.85874    16.61191     0.00000     0.00000     0.00000
  largest force 186.2 meV/Å
point 4
DAV:  54    -0.477961243288E+03   -0.46847E-06   -0.29361E-06 10010   0.117E-02
   1 F= -.47796124E+03 E0= -.47795925E+03  d E =-.398819E-02  mag=    16.8981
  in kB     -49.15430   -10.99248    -3.46979     0.00000     0.00000     0.00000
  largest force 697.0 meV/Å
point 5
DAV:  45    -0.477983361594E+03   -0.48976E-06   -0.16670E-06  8220   0.119E-02
   1 F= -.47798336E+03 E0= -.47798252E+03  d E =-.168877E-02  mag=    16.9652
  in kB     -57.84953   -22.72129    -3.81135     0.00000     0.00000    -0.00000
  largest force 649.5 meV/Å
point 6
DAV:  42    -0.478121531449E+03   -0.52605E-06   -0.38475E-06  8390   0.897E-02
   1 F= -.47812153E+03 E0= -.47812039E+03  d E =-.227953E-02  mag=    17.0235
  in kB     -52.34271    -7.15826    -7.91183     0.00000     0.00000     0.00000
  largest force 152.4 meV/Å
point 7
DAV:  54    -0.478144881016E+03   -0.73443E-06   -0.33471E-06  9150   0.271E-02
   1 F= -.47814488E+03 E0= -.47814377E+03  d E =-.222376E-02  mag=    17.0004
  in kB     -47.95691    -5.95286    -0.64857     0.00000     0.00000    -0.00000
  largest force 115.3 meV/Å
point 8
DAV:  17    -0.478160359346E+03   -0.98555E-06   -0.43452E-06 10070   0.169E-02
   1 F= -.47816036E+03 E0= -.47815930E+03  d E =-.211711E-02  mag=    17.0462
  in kB     -49.03511    -4.34780    -2.49441     0.00000     0.00000     0.00000
  largest force 35.4 meV/Å
point 9
DAV:  19    -0.478161570264E+03   -0.35610E-06   -0.22390E-06  8390   0.118E-02
   1 F= -.47816157E+03 E0= -.47816054E+03  d E =-.206522E-02  mag=    17.0651
  in kB     -42.94510     4.50869     4.14278     0.00000     0.00000     0.00000
  largest force 46.0 meV/Å
point 10
DAV:  20    -0.478159387939E+03   -0.50641E-06   -0.62695E-06  9640   0.161E-02
   1 F= -.47815939E+03 E0= -.47815852E+03  d E =-.172634E-02  mag=    17.0762
  in kB     -50.53272    -2.32195    -4.46405     0.00000     0.00000     0.00000
  largest force 90.8 meV/Å
point 11
DAV:  17    -0.478162827780E+03    0.42526E-06   -0.48395E-06 10560   0.146E-02
   1 F= -.47816283E+03 E0= -.47816180E+03  d E =-.206486E-02  mag=    17.0659
  in kB     -49.30317    -3.58198    -3.27045     0.00000     0.00000    -0.00000
  largest force 22.2 meV/Å
point 12
DAV:  43    -0.478162862645E+03   -0.41962E-06   -0.19211E-06  8770   0.973E-03
   1 F= -.47816286E+03 E0= -.47816183E+03  d E =-.206577E-02  mag=    17.0655
  in kB     -49.59611    -3.95060    -3.57663     0.00000     0.00000     0.00000
  largest force 17.6 meV/Å
```

The last point's cell, positions and forces are:

```
  volume of cell :      454.11
      direct lattice vectors                 reciprocal lattice vectors
     0.000000000 -3.848552000  0.000000000    -0.000000000 -0.259837986 -0.000000000
   -10.027593300  0.000000000  0.000000000    -0.099724826 -0.000000000 -0.000000000
     0.000000000  0.000000000-11.766937100    -0.000000000 -0.000000000 -0.084983883

 POSITION                                       TOTAL-FORCE (eV/Angst)
 -----------------------------------------------------------------------------------
     -5.01380      0.00000      0.00000        -0.000000     -0.000000      0.000000
      0.00000     -1.92428     -5.88347        -0.000000     -0.000000      0.000000
     -5.01380     -1.92428     -5.88347        -0.000000      0.000000      0.000000
      0.00000      0.00000      0.00000        -0.000000     -0.000000      0.000000
     -7.52069      0.00000    -11.02029        -0.000000     -0.000000     -0.017308
     -2.50690      0.00000     -0.74665        -0.000000     -0.000000      0.017308
     -0.43756     -1.92428    -10.10712        -0.011622     -0.000000      0.007080
     -9.58880      0.00000     -7.53254        -0.009510      0.000000      0.009768
     -4.57501      0.00000     -4.23439        -0.009510     -0.000000     -0.009768
     -5.45136     -1.92428     -1.65982        -0.011622     -0.000000     -0.007080
     -7.52069     -1.92428     -5.12253        -0.000000     -0.000000     -0.000541
     -2.50690     -1.92428     -6.64441        -0.000000     -0.000000      0.000541
     -0.43879      0.00000     -4.23439         0.009510     -0.000000     -0.009768
     -9.59003     -1.92428     -1.65982         0.011622      0.000000     -0.007080
     -4.57623     -1.92428    -10.10712         0.011622      0.000000      0.007080
     -5.45259      0.00000     -7.53254         0.009510      0.000000      0.009768
     -2.50690     -1.92428     -3.02308        -0.000000      0.000000     -0.017583
     -7.52069     -1.92428     -8.74386        -0.000000      0.000000      0.017583
     -2.50690      0.00000     -8.90406        -0.000000     -0.000000     -0.013530
     -7.52069      0.00000     -2.86288        -0.000000     -0.000000      0.013530
 -----------------------------------------------------------------------------------
    total drift:                               -0.000000     -0.000000      0.000000
```

Its bands cross the Fermi level, so it has no gap.

Step 3:

```
the start, in the cell that it came from
   1 F= -.47816284E+03 E0= -.47816181E+03  d E =-.206631E-02  mag=    17.0657
point 1
DAV:  43    -0.477588619769E+03   -0.50695E-06   -0.11257E-06  7544   0.910E-03
   1 F= -.47758862E+03 E0= -.47758737E+03  d E =-.249878E-02  mag=    17.1052
  in kB     -66.49445     2.16652     1.00824     0.00000     0.00000    -0.00000
  largest force 232.2 meV/Å
point 2
DAV:  27    -0.477658256125E+03   -0.85100E-06   -0.81003E-06 10128   0.175E-02
   1 F= -.47765826E+03 E0= -.47765695E+03  d E =-.261922E-02  mag=    17.1261
  in kB     -75.55867    -5.74740    -3.17531     0.00000     0.00000    -0.00000
  largest force 236.4 meV/Å
point 3
DAV:  28    -0.477653326520E+03   -0.61231E-06   -0.11012E-06  7168   0.116E-02
   1 F= -.47765333E+03 E0= -.47765217E+03  d E =-.231222E-02  mag=    17.1097
  in kB     -70.31351    -4.68548    -1.19920     0.00000     0.00000     0.00000
  largest force 174.3 meV/Å
point 4
DAV:  25    -0.477675096669E+03   -0.25867E-06   -0.33254E-06  8760   0.135E-02
   1 F= -.47767510E+03 E0= -.47767377E+03  d E =-.264569E-02  mag=    17.1321
  in kB     -73.81049    -4.24986    -4.75053     0.00000     0.00000     0.00000
  largest force 23.8 meV/Å
point 5
DAV:  25    -0.477675502693E+03   -0.58667E-06   -0.96593E-07  6888   0.135E-02
   1 F= -.47767550E+03 E0= -.47767427E+03  d E =-.246154E-02  mag=    17.1112
  in kB     -65.78615     3.94259     4.09455     0.00000     0.00000     0.00000
  largest force 19.3 meV/Å
point 6
DAV:  17    -0.477675704714E+03   -0.37843E-06   -0.30353E-06  8176   0.245E-02
   1 F= -.47767570E+03 E0= -.47767444E+03  d E =-.251951E-02  mag=    17.1199
  in kB     -73.21126    -4.11903    -4.17025     0.00000     0.00000     0.00000
  largest force 9.7 meV/Å
point 7
DAV:  12    -0.477675832348E+03    0.12307E-06   -0.81916E-06  7744   0.178E-02
   1 F= -.47767583E+03 E0= -.47767461E+03  d E =-.245343E-02  mag=    17.1134
  in kB     -73.36799    -4.68085    -4.58962     0.00000     0.00000     0.00000
  largest force 25.6 meV/Å
point 8
DAV:  12    -0.477675698044E+03   -0.61573E-06   -0.56818E-06  7312   0.123E-02
   1 F= -.47767570E+03 E0= -.47767446E+03  d E =-.248572E-02  mag=    17.1169
  in kB     -73.24378    -4.28542    -4.30621     0.00000     0.00000     0.00000
  largest force 25.4 meV/Å
point 9
DAV:  11    -0.477675779431E+03   -0.95941E-06   -0.98370E-06  9568   0.173E-02
   1 F= -.47767578E+03 E0= -.47767455E+03  d E =-.245418E-02  mag=    17.1139
  in kB     -72.61492    -3.46976    -3.55427     0.00000     0.00000     0.00000
  largest force 33.8 meV/Å
point 10
DAV:  10    -0.477675755000E+03   -0.47730E-06   -0.49242E-06  8264   0.138E-02
   1 F= -.47767576E+03 E0= -.47767453E+03  d E =-.244095E-02  mag=    17.1148
  in kB     -73.19127    -4.30395    -4.04236     0.00000     0.00000    -0.00000
  largest force 20.1 meV/Å
point 11
DAV:   9    -0.477675790570E+03   -0.29414E-06   -0.41752E-06  9824   0.187E-02
   1 F= -.47767579E+03 E0= -.47767456E+03  d E =-.246163E-02  mag=    17.1165
  in kB     -72.96409    -3.83717    -3.67921     0.00000     0.00000    -0.00000
  largest force 6.7 meV/Å
```

The last point's cell, positions and forces are:

```
  volume of cell :      460.32
      direct lattice vectors                 reciprocal lattice vectors
     0.000000000 -3.847199923  0.000000000    -0.000000000 -0.259929304 -0.000000000
   -10.328421100  0.000000000  0.000000000    -0.096820220 -0.000000000 -0.000000000
     0.000000000  0.000000000-11.584569770    -0.000000000 -0.000000000 -0.086321721

 POSITION                                       TOTAL-FORCE (eV/Angst)
 -----------------------------------------------------------------------------------
     -5.16421      0.00000      0.00000        -0.000000     -0.000000     -0.000000
      0.00000     -1.92360     -5.79228         0.000000     -0.000000      0.000000
     -5.16421     -1.92360     -5.79228        -0.000000      0.000000      0.000000
      0.00000      0.00000      0.00000         0.000000      0.000000     -0.000000
     -7.74632      0.00000    -10.86538        -0.000000      0.000000      0.000119
     -2.58211      0.00000     -0.71919         0.000000      0.000000     -0.000119
     -0.46035     -1.92360     -9.94021        -0.000716      0.000000     -0.001289
     -9.89579      0.00000     -7.42652         0.001627     -0.000000     -0.000577
     -4.73158      0.00000     -4.15805         0.001627     -0.000000      0.000577
     -5.62456     -1.92360     -1.64436        -0.000716     -0.000000      0.001289
     -7.74632     -1.92360     -5.06498        -0.000000     -0.000000     -0.000432
     -2.58211     -1.92360     -6.51959        -0.000000     -0.000000      0.000432
     -0.43263      0.00000     -4.15805        -0.001627      0.000000      0.000577
     -9.86807     -1.92360     -1.64436         0.000716      0.000000      0.001289
     -4.70386     -1.92360     -9.94021         0.000716      0.000000     -0.001289
     -5.59684      0.00000     -7.42652        -0.001627      0.000000     -0.000577
     -2.58211     -1.92360     -3.01864         0.000000      0.000000      0.004051
     -7.74632     -1.92360     -8.56593        -0.000000     -0.000000     -0.004051
     -2.58211      0.00000     -8.79307        -0.000000     -0.000000     -0.006660
     -7.74632      0.00000     -2.79150        -0.000000      0.000000      0.006660
 -----------------------------------------------------------------------------------
    total drift:                               -0.000000     -0.000000     -0.000000
```

Its bands cross the Fermi level, so it has no gap.

Step 4:

```
the start, in the cell that it came from
   1 F= -.47767575E+03 E0= -.47767452E+03  d E =-.246029E-02  mag=    17.1162
point 1
DAV:  45    -0.476803000130E+03   -0.46011E-06   -0.25758E-06  8648   0.125E-02
   1 F= -.47680300E+03 E0= -.47680146E+03  d E =-.307414E-02  mag=    16.9562
  in kB     -79.21712     3.95285    -0.38550     0.00000     0.00000     0.00000
  largest force 375.3 meV/Å
point 2
DAV:  43    -0.476802998990E+03   -0.88091E-06   -0.43934E-06  9136   0.137E-02
   1 F= -.47680300E+03 E0= -.47680146E+03  d E =-.307699E-02  mag=    16.9563
  in kB     -79.22406     3.94986    -0.38994     0.00000     0.00000     0.00000
  largest force 375.4 meV/Å
point 3
DAV:  36    -0.476802998445E+03   -0.82400E-06   -0.57398E-06  8000   0.142E-02
   1 F= -.47680300E+03 E0= -.47680146E+03  d E =-.307589E-02  mag=    16.9563
  in kB     -79.32729     3.86156    -0.48167     0.00000     0.00000     0.00000
  largest force 375.4 meV/Å
point 4
DAV:  28    -0.476974759974E+03   -0.63972E-06   -0.42479E-06 10090   0.166E-02
   1 F= -.47697476E+03 E0= -.47697352E+03  d E =-.247223E-02  mag=    17.2425
  in kB     -91.79978    -6.26695    -5.04467     0.00000     0.00000     0.00000
  largest force 192.3 meV/Å
point 5
DAV:  44    -0.476977601136E+03   -0.54869E-06   -0.26347E-06  8580   0.116E-02
   1 F= -.47697760E+03 E0= -.47697572E+03  d E =-.376086E-02  mag=    17.3530
  in kB     -86.31172    -4.18365     1.39694     0.00000     0.00000     0.00000
  largest force 192.3 meV/Å
point 6
DAV:  28    -0.477005418668E+03   -0.76886E-06   -0.90647E-06 12510   0.237E-02
   1 F= -.47700542E+03 E0= -.47700373E+03  d E =-.337601E-02  mag=    17.3794
  in kB     -91.07968    -3.32602    -5.03869     0.00000     0.00000    -0.00000
  largest force 34.3 meV/Å
point 7
DAV:  20    -0.477005675445E+03   -0.40643E-07   -0.19842E-06  8410   0.135E-02
   1 F= -.47700568E+03 E0= -.47700393E+03  d E =-.348176E-02  mag=    17.3758
  in kB     -89.30121    -2.14575    -1.98485     0.00000     0.00000     0.00000
  largest force 10.9 meV/Å
point 8
DAV:  14    -0.477006057976E+03    0.67675E-06   -0.63584E-06  9740   0.206E-02
   1 F= -.47700606E+03 E0= -.47700430E+03  d E =-.351368E-02  mag=    17.3756
  in kB     -91.81157    -5.85209    -5.23335     0.00000     0.00000     0.00000
  largest force 11.8 meV/Å
point 9
DAV:  10    -0.477005736810E+03    0.41792E-06   -0.48352E-06  9330   0.194E-02
   1 F= -.47700574E+03 E0= -.47700399E+03  d E =-.349707E-02  mag=    17.3824
  in kB     -89.41737    -2.83768    -2.51365     0.00000     0.00000     0.00000
  largest force 36.4 meV/Å
point 10
DAV:  11    -0.477006101801E+03   -0.39574E-06   -0.91568E-06  9620   0.168E-02
   1 F= -.47700610E+03 E0= -.47700436E+03  d E =-.347775E-02  mag=    17.3909
  in kB     -90.19457    -3.65668    -3.46053     0.00000     0.00000     0.00000
  largest force 19.5 meV/Å
point 11
DAV:  11    -0.477006049290E+03   -0.74659E-06   -0.57635E-06  9430   0.160E-02
   1 F= -.47700605E+03 E0= -.47700434E+03  d E =-.342270E-02  mag=    17.3700
  in kB     -90.61450    -4.55628    -4.32157     0.00000     0.00000     0.00000
  largest force 17.9 meV/Å
point 12
DAV:  10    -0.477006072981E+03   -0.81135E-06   -0.28669E-06  9120   0.155E-02
   1 F= -.47700607E+03 E0= -.47700432E+03  d E =-.350651E-02  mag=    17.3744
  in kB     -89.61039    -3.20012    -2.98707     0.00000     0.00000     0.00000
  largest force 5.6 meV/Å
```

The last point's cell, positions and forces are:

```
  volume of cell :      466.86
      direct lattice vectors                 reciprocal lattice vectors
     0.000000000 -3.843755059  0.000000000    -0.000000000 -0.260162259 -0.000000000
   -10.638273700  0.000000000  0.000000000    -0.094000214 -0.000000000 -0.000000000
     0.000000000  0.000000000-11.417312116    -0.000000000 -0.000000000 -0.087586289

 POSITION                                       TOTAL-FORCE (eV/Angst)
 -----------------------------------------------------------------------------------
     -5.31914      0.00000      0.00000         0.000000      0.000000      0.000000
      0.00000     -1.92188     -5.70866         0.000000      0.000000     -0.000000
     -5.31914     -1.92188     -5.70866         0.000000     -0.000000     -0.000000
      0.00000      0.00000      0.00000         0.000000      0.000000      0.000000
     -7.97871      0.00000    -10.69820         0.000000      0.000000      0.002179
     -2.65957      0.00000     -0.71911         0.000000      0.000000     -0.002179
     -0.50015     -1.92188     -9.79171        -0.001837      0.000000     -0.000491
    -10.20613      0.00000     -7.32885        -0.001597      0.000000     -0.001873
     -4.88699      0.00000     -4.08846        -0.001597      0.000000      0.001873
     -5.81929     -1.92188     -1.62560        -0.001837      0.000000      0.000491
     -7.97871     -1.92188     -5.00950         0.000000      0.000000     -0.002940
     -2.65957     -1.92188     -6.40782         0.000000      0.000000      0.002940
     -0.43215      0.00000     -4.08846         0.001597     -0.000000      0.001873
    -10.13812     -1.92188     -1.62560         0.001837      0.000000      0.000491
     -4.81898     -1.92188     -9.79171         0.001837      0.000000     -0.000491
     -5.75128      0.00000     -7.32885         0.001597      0.000000     -0.001873
     -2.65957     -1.92188     -3.02773         0.000000     -0.000000      0.001288
     -7.97871     -1.92188     -8.38958         0.000000     -0.000000     -0.001288
     -2.65957      0.00000     -8.69356         0.000000     -0.000000     -0.005648
     -7.97871      0.00000     -2.72375         0.000000      0.000000      0.005648
 -----------------------------------------------------------------------------------
    total drift:                               -0.000000     -0.000000     -0.000000
```

Its bands cross the Fermi level, so it has no gap.

Step 5:

```
the start, in the cell that it came from
   1 F= -.47700591E+03 E0= -.47700415E+03  d E =-.350190E-02  mag=    17.3744
point 1
DAV:  46    -0.476072684124E+03   -0.27327E-06   -0.13482E-06  7552   0.131E-02
   1 F= -.47607268E+03 E0= -.47607123E+03  d E =-.291434E-02  mag=    16.8528
  in kB     -80.77620     5.90018     3.34650     0.00000     0.00000    -0.00000
  largest force 332.6 meV/Å
point 2
DAV:  42    -0.476171349911E+03   -0.35829E-06   -0.13373E-06  7152   0.116E-02
   1 F= -.47617135E+03 E0= -.47616947E+03  d E =-.376732E-02  mag=    17.3573
  in kB    -103.38847    -5.11381    -6.52938     0.00000     0.00000     0.00000
  largest force 252.2 meV/Å
point 3
DAV:  32    -0.476181762499E+03   -0.42676E-06   -0.96832E-07  7144   0.167E-02
   1 F= -.47618176E+03 E0= -.47618003E+03  d E =-.347267E-02  mag=    17.4144
  in kB    -102.11021   -11.26494    -6.27300     0.00000     0.00000     0.00000
  largest force 187.8 meV/Å
point 4
DAV:  38    -0.476204985512E+03   -0.38425E-06   -0.55505E-07  6256   0.105E-02
   1 F= -.47620499E+03 E0= -.47620344E+03  d E =-.308887E-02  mag=    17.4579
  in kB     -99.45084    -2.01022    -3.30055     0.00000     0.00000    -0.00000
  largest force 51.6 meV/Å
point 5
DAV:  20    -0.476205344640E+03   -0.71165E-06   -0.34498E-06  9072   0.212E-02
   1 F= -.47620534E+03 E0= -.47620348E+03  d E =-.373005E-02  mag=    17.4051
  in kB    -100.66841    -3.92171    -3.56694     0.00000     0.00000    -0.00000
  largest force 76.1 meV/Å
point 6
DAV:  13    -0.476206762596E+03    0.89572E-06   -0.62545E-06 10392   0.277E-02
   1 F= -.47620676E+03 E0= -.47620513E+03  d E =-.326069E-02  mag=    17.4602
  in kB     -99.42729    -2.79887    -2.55009     0.00000     0.00000     0.00000
  largest force 28.8 meV/Å
point 7
DAV:  15    -0.476206496968E+03   -0.64782E-06   -0.93900E-06  8680   0.149E-02
   1 F= -.47620650E+03 E0= -.47620492E+03  d E =-.314651E-02  mag=    17.4907
  in kB    -101.03322    -4.45816    -4.42426     0.00000     0.00000     0.00000
  largest force 24.2 meV/Å
point 8
DAV:  18    -0.476206720012E+03   -0.68212E-06   -0.38327E-06  8360   0.149E-02
   1 F= -.47620672E+03 E0= -.47620510E+03  d E =-.324033E-02  mag=    17.4666
  in kB    -100.58293    -3.95916    -3.87381     0.00000     0.00000     0.00000
  largest force 5.8 meV/Å
point 9
DAV:  16    -0.476206632512E+03   -0.59248E-06   -0.51953E-06 10128   0.164E-02
   1 F= -.47620663E+03 E0= -.47620505E+03  d E =-.317219E-02  mag=    17.4812
  in kB    -101.51247    -4.57397    -4.61931     0.00000     0.00000    -0.00000
  largest force 28.8 meV/Å
point 10
DAV:  11    -0.476206453539E+03    0.73683E-06   -0.36452E-06  9072   0.194E-02
   1 F= -.47620645E+03 E0= -.47620490E+03  d E =-.311243E-02  mag=    17.4909
  in kB     -99.79311    -2.51148    -2.27791     0.00000     0.00000    -0.00000
  largest force 30.4 meV/Å
point 11
DAV:  11    -0.476206609302E+03   -0.62035E-06   -0.98612E-06  8696   0.173E-02
   1 F= -.47620661E+03 E0= -.47620503E+03  d E =-.316599E-02  mag=    17.4783
  in kB    -100.56927    -3.45198    -3.06845     0.00000     0.00000     0.00000
  largest force 30.8 meV/Å
point 12
DAV:   9    -0.476206565283E+03    0.18326E-06   -0.76678E-06  7456   0.196E-02
   1 F= -.47620657E+03 E0= -.47620499E+03  d E =-.314681E-02  mag=    17.4841
  in kB    -100.64441    -3.54454    -3.36184     0.00000     0.00000    -0.00000
  largest force 13.8 meV/Å
```

The last point's cell, positions and forces are:

```
  volume of cell :      474.30
      direct lattice vectors                 reciprocal lattice vectors
     0.000000000 -3.839097164  0.000000000    -0.000000000 -0.260477909 -0.000000000
   -10.957421900  0.000000000  0.000000000    -0.091262343 -0.000000000 -0.000000000
     0.000000000  0.000000000-11.275072837    -0.000000000 -0.000000000 -0.088691223

 POSITION                                       TOTAL-FORCE (eV/Angst)
 -----------------------------------------------------------------------------------
     -5.47871      0.00000      0.00000         0.000000     -0.000000      0.000000
      0.00000     -1.91955     -5.63754        -0.000000     -0.000000      0.000000
     -5.47871     -1.91955     -5.63754         0.000000      0.000000      0.000000
      0.00000      0.00000      0.00000        -0.000000      0.000000      0.000000
     -8.21807      0.00000    -10.54554         0.000000     -0.000000     -0.000091
     -2.73936      0.00000     -0.72953         0.000000     -0.000000      0.000091
     -0.55536     -1.91955     -9.67141        -0.000030      0.000000      0.000277
    -10.51494      0.00000     -7.24671        -0.000168      0.000000      0.000694
     -5.03623      0.00000     -4.02837        -0.000168     -0.000000     -0.000694
     -6.03407     -1.91955     -1.60366        -0.000030      0.000000     -0.000277
     -8.21807     -1.91955     -4.95056         0.000000      0.000000      0.000237
     -2.73936     -1.91955     -6.32451         0.000000     -0.000000     -0.000237
     -0.44248      0.00000     -4.02837         0.000168      0.000000     -0.000694
    -10.40206     -1.91955     -1.60366         0.000030     -0.000000     -0.000277
     -4.92335     -1.91955     -9.67141         0.000030     -0.000000      0.000277
     -5.92119      0.00000     -7.24671         0.000168     -0.000000      0.000694
     -2.73936     -1.91955     -3.04299        -0.000000     -0.000000     -0.013756
     -8.21807     -1.91955     -8.23208        -0.000000      0.000000      0.013756
     -2.73936      0.00000     -8.61877         0.000000      0.000000     -0.000847
     -8.21807      0.00000     -2.65630         0.000000      0.000000      0.000847
 -----------------------------------------------------------------------------------
    total drift:                               -0.000000     -0.000000     -0.000000
```

Its bands cross the Fermi level, so it has no gap.

Step 6:

```
the start, in the cell that it came from
   1 F= -.47620593E+03 E0= -.47620436E+03  d E =-.314655E-02  mag=    17.4840
point 1
DAV:  30    -0.475294468004E+03    0.87660E-06   -0.91348E-06  9240   0.253E-02
   1 F= -.47529447E+03 E0= -.47529301E+03  d E =-.291718E-02  mag=    17.6046
  in kB    -115.81778   -15.65306   -18.52000     0.00000     0.00000     0.00000
  largest force 187.7 meV/Å
point 2
DAV:  40    -0.475329299071E+03   -0.91270E-06   -0.46035E-06  9530   0.721E-02
   1 F= -.47532930E+03 E0= -.47532724E+03  d E =-.411818E-02  mag=    17.4167
  in kB     -94.67771     1.91099     1.06976     0.00000     0.00000     0.00000
  largest force 170.4 meV/Å
point 3
DAV:  29    -0.475343664489E+03   -0.38294E-06   -0.20826E-06  8980   0.124E-02
   1 F= -.47534366E+03 E0= -.47534158E+03  d E =-.416189E-02  mag=    17.3370
  in kB     -98.42158    -0.37788    -3.71751     0.00000     0.00000     0.00000
  largest force 88.7 meV/Å
point 4
DAV:  24    -0.475320653830E+03   -0.64812E-06   -0.51871E-06 10080   0.168E-02
   1 F= -.47532065E+03 E0= -.47531916E+03  d E =-.298183E-02  mag=    17.4657
  in kB    -103.96710    -7.22596    -1.56200     0.00000     0.00000     0.00000
  largest force 180.0 meV/Å
point 5
DAV:  28    -0.475349270444E+03   -0.56662E-07   -0.12312E-06  8030   0.131E-02
   1 F= -.47534927E+03 E0= -.47534760E+03  d E =-.333722E-02  mag=    17.4609
  in kB     -99.58166    -4.26546    -4.67461     0.00000     0.00000     0.00000
  largest force 38.0 meV/Å
point 6
DAV:  22    -0.475347998007E+03   -0.81869E-07   -0.98598E-06 10170   0.174E-02
   1 F= -.47534800E+03 E0= -.47534657E+03  d E =-.286256E-02  mag=    17.5252
  in kB    -100.47671    -2.46300    -2.13466     0.00000     0.00000     0.00000
  largest force 45.7 meV/Å
point 7
DAV:  18    -0.475350354675E+03   -0.81415E-06   -0.80403E-06  9140   0.165E-02
   1 F= -.47535035E+03 E0= -.47534874E+03  d E =-.323385E-02  mag=    17.4768
  in kB     -99.40127    -3.38311    -3.41321     0.00000     0.00000    -0.00000
  largest force 11.5 meV/Å
point 8
DAV:  14    -0.475350379964E+03   -0.56752E-06   -0.84036E-06  9260   0.161E-02
   1 F= -.47535038E+03 E0= -.47534888E+03  d E =-.299490E-02  mag=    17.5044
  in kB     -99.87224    -3.44229    -3.06266     0.00000     0.00000     0.00000
  largest force 38.1 meV/Å
point 9
DAV:  13    -0.475350422857E+03   -0.45315E-07   -0.86917E-06  8860   0.127E-02
   1 F= -.47535042E+03 E0= -.47534884E+03  d E =-.316720E-02  mag=    17.4831
  in kB     -99.62649    -3.49463    -3.39179     0.00000     0.00000     0.00000
  largest force 36.9 meV/Å
point 10
DAV:  11    -0.475350436595E+03   -0.45092E-06   -0.63758E-06  7590   0.163E-02
   1 F= -.47535044E+03 E0= -.47534889E+03  d E =-.310062E-02  mag=    17.4911
  in kB     -99.73949    -3.47169    -3.28816     0.00000     0.00000     0.00000
  largest force 15.7 meV/Å
```

The last point's cell, positions and forces are:

```
  volume of cell :      481.53
      direct lattice vectors                 reciprocal lattice vectors
     0.000000000 -3.829137756  0.000000000    -0.000000000 -0.261155399 -0.000000000
   -11.286144600  0.000000000  0.000000000    -0.088604217 -0.000000000 -0.000000000
     0.000000000  0.000000000-11.142303424    -0.000000000 -0.000000000 -0.089748050

 POSITION                                       TOTAL-FORCE (eV/Angst)
 -----------------------------------------------------------------------------------
     -5.64307      0.00000      0.00000        -0.000000     -0.000000      0.000000
      0.00000     -1.91457     -5.57115        -0.000000      0.000000     -0.000000
     -5.64307     -1.91457     -5.57115        -0.000000      0.000000     -0.000000
      0.00000      0.00000      0.00000        -0.000000     -0.000000     -0.000000
     -8.46461      0.00000    -10.41248        -0.000000     -0.000000      0.001165
     -2.82154      0.00000     -0.72983        -0.000000     -0.000000     -0.001165
     -0.62961     -1.91457     -9.56598        -0.000678     -0.000000      0.001158
    -10.80314      0.00000     -7.16966         0.002217     -0.000000     -0.000610
     -5.16007      0.00000     -3.97265         0.002217     -0.000000      0.000610
     -6.27268     -1.91457     -1.57632        -0.000678     -0.000000     -0.001158
     -8.46461     -1.91457     -4.87367        -0.000000     -0.000000     -0.002072
     -2.82154     -1.91457     -6.26863        -0.000000     -0.000000      0.002072
     -0.48300      0.00000     -3.97265        -0.002217     -0.000000      0.000610
    -10.65653     -1.91457     -1.57632         0.000678     -0.000000     -0.001158
     -5.01346     -1.91457     -9.56598         0.000678     -0.000000      0.001158
     -6.12608      0.00000     -7.16966        -0.002217     -0.000000     -0.000610
     -2.82154     -1.91457     -3.07227         0.000000      0.000000     -0.015716
     -8.46461     -1.91457     -8.07004         0.000000      0.000000      0.015716
     -2.82154      0.00000     -8.57267        -0.000000     -0.000000      0.001863
     -8.46461      0.00000     -2.56963        -0.000000     -0.000000     -0.001863
 -----------------------------------------------------------------------------------
    total drift:                                0.000000     -0.000000     -0.000000
```

Its bands cross the Fermi level, so it has no gap.

Step 7:

```
the start, in the cell that it came from
   1 F= -.47534844E+03 E0= -.47534689E+03  d E =-.310071E-02  mag=    17.4910
point 1
DAV:  34    -0.474451093238E+03   -0.10756E-06   -0.30987E-06  7950   0.136E-02
   1 F= -.47445109E+03 E0= -.47444967E+03  d E =-.284485E-02  mag=    17.5689
  in kB    -106.19175   -10.92535   -13.54163     0.00000     0.00000    -0.00000
  largest force 186.0 meV/Å
point 2
DAV:  49    -0.474483505163E+03   -0.15732E-06   -0.91583E-07  7340   0.122E-02
   1 F= -.47448351E+03 E0= -.47448138E+03  d E =-.424101E-02  mag=    17.2012
  in kB     -74.72804     5.67547     5.08898     0.00000     0.00000     0.00000
  largest force 302.3 meV/Å
point 3
DAV:  29    -0.474514846337E+03   -0.76363E-06   -0.22575E-06  9030   0.113E-02
   1 F= -.47451485E+03 E0= -.47451266E+03  d E =-.437288E-02  mag=    16.7710
  in kB     -88.48270    -5.14626    -9.23656     0.00000     0.00000     0.00000
  largest force 93.3 meV/Å
point 4
DAV:  29    -0.474503482190E+03   -0.44759E-06   -0.17322E-06  8240   0.122E-02
   1 F= -.47450348E+03 E0= -.47450044E+03  d E =-.608499E-02  mag=    17.1970
  in kB     -90.58803    -7.11927    -3.58383     0.00000     0.00000     0.00000
  largest force 196.3 meV/Å
point 5
DAV:  23    -0.474522877886E+03   -0.85072E-06   -0.18347E-06  8560   0.127E-02
   1 F= -.47452288E+03 E0= -.47452063E+03  d E =-.449731E-02  mag=    16.8458
  in kB     -87.66088    -3.59236    -6.67494     0.00000     0.00000    -0.00000
  largest force 58.9 meV/Å
point 6
DAV:  23    -0.474530424909E+03   -0.75635E-06   -0.62576E-06  9910   0.143E-02
   1 F= -.47453042E+03 E0= -.47452805E+03  d E =-.475370E-02  mag=    16.9191
  in kB     -86.80268    -3.06414    -2.75402     0.00000     0.00000    -0.00000
  largest force 30.8 meV/Å
point 7
DAV:  17    -0.474530639153E+03   -0.91720E-06   -0.28488E-06  9210   0.138E-02
   1 F= -.47453064E+03 E0= -.47452824E+03  d E =-.479364E-02  mag=    16.8495
  in kB     -85.74683    -3.93793    -3.16049     0.00000     0.00000    -0.00000
  largest force 41.7 meV/Å
point 8
DAV:  14    -0.474531058440E+03   -0.74791E-06   -0.85384E-06  8460   0.162E-02
   1 F= -.47453106E+03 E0= -.47452876E+03  d E =-.459649E-02  mag=    16.8190
  in kB     -86.08943    -3.38361    -3.20749     0.00000     0.00000     0.00000
  largest force 23.3 meV/Å
point 9
DAV:  12    -0.474531356252E+03    0.37489E-06   -0.70672E-06  8290   0.201E-02
   1 F= -.47453136E+03 E0= -.47452916E+03  d E =-.440166E-02  mag=    16.7789
  in kB     -86.32746    -3.75644    -3.72590     0.00000     0.00000    -0.00000
  largest force 29.1 meV/Å
point 10
DAV:  14    -0.474531096728E+03   -0.34593E-06   -0.21585E-06  8020   0.131E-02
   1 F= -.47453110E+03 E0= -.47452893E+03  d E =-.433015E-02  mag=    16.7624
  in kB     -85.74021    -3.24168    -2.96123     0.00000     0.00000     0.00000
  largest force 3.9 meV/Å
```

The last point's cell, positions and forces are:

```
  volume of cell :      487.12
      direct lattice vectors                 reciprocal lattice vectors
     0.000000000 -3.806441608  0.000000000    -0.000000000 -0.262712555 -0.000000000
   -11.624728900  0.000000000  0.000000000    -0.086023511 -0.000000000 -0.000000000
     0.000000000  0.000000000-11.008722328    -0.000000000 -0.000000000 -0.090837063

 POSITION                                       TOTAL-FORCE (eV/Angst)
 -----------------------------------------------------------------------------------
     -5.81236      0.00000      0.00000        -0.000000      0.000000     -0.000000
      0.00000     -1.90322     -5.50436        -0.000000      0.000000     -0.000000
     -5.81236     -1.90322     -5.50436        -0.000000     -0.000000     -0.000000
      0.00000      0.00000      0.00000        -0.000000      0.000000     -0.000000
     -8.71855      0.00000    -10.27473        -0.000000     -0.000000      0.003874
     -2.90618      0.00000     -0.73399        -0.000000     -0.000000     -0.003874
     -0.69031     -1.90322     -9.44598         0.001573     -0.000000      0.000853
    -10.99194      0.00000     -7.07536         0.000510      0.000000      0.001947
     -5.17957      0.00000     -3.93336         0.000510     -0.000000     -0.001947
     -6.50267     -1.90322     -1.56275         0.001573      0.000000     -0.000853
     -8.71855     -1.90322     -4.74626        -0.000000      0.000000     -0.002877
     -2.90618     -1.90322     -6.26247        -0.000000      0.000000      0.002877
     -0.63279      0.00000     -3.93336        -0.000510      0.000000     -0.001947
    -10.93442     -1.90322     -1.56275        -0.001573     -0.000000     -0.000853
     -5.12205     -1.90322     -9.44598        -0.001573      0.000000      0.000853
     -6.44516      0.00000     -7.07536        -0.000510      0.000000      0.001947
     -2.90618     -1.90322     -3.10235        -0.000000     -0.000000      0.003364
     -8.71855     -1.90322     -7.90638        -0.000000      0.000000     -0.003364
     -2.90618      0.00000     -8.56186        -0.000000     -0.000000      0.003489
     -8.71855      0.00000     -2.44687        -0.000000      0.000000     -0.003489
 -----------------------------------------------------------------------------------
    total drift:                                0.000000     -0.000000     -0.000000
```

Its bands cross the Fermi level, so it has no gap.

The table follows the longest of each kind of bond that the unstrained crystal has, which are the contacts within 1.2 times an atom's nearest distance and under 1 Å longer than the sum of the covalent radii, or else under 1.1 times that sum, counting only a cation's distances to anions. Together, the steps are:

| strain (%) | stress (GPa) | energy (meV/atom) | volume (Å³/atom) | space group | gap on the mesh (eV) | cell's moment (μB) | largest atom's moment (μB) | longest Cr–Se (Å) | longest U–Se (Å) | longest Yb–Se (Å) |
| --- | --- | --- | --- | --- | --- | --- | --- | --- | --- | --- |
| 0.00 | -0.014 | 0.00 | 22.027 | Pmma | 0.057 | 16.00 | 3.06 | 2.612 | 3.105 | 3.114 |
| 3.00 | 2.964 | 6.49 | 22.199 | Pmma | none | 16.05 | 3.13 | 2.600 | 3.170 | 3.152 |
| 6.09 | 4.544 | 10.72 | 22.705 | Pmma | none | 17.07 | 3.17 | 2.620 | 3.249 | 3.245 |
| 9.27 | 6.886 | 35.08 | 23.016 | Pmma | none | 17.12 | 3.20 | 2.683 | 3.310 | 3.338 |
| 12.55 | 8.557 | 68.59 | 23.343 | Pmma | none | 17.37 | 3.23 | 2.755 | 3.380 | 3.457 |
| 15.93 | 9.666 | 108.56 | 23.715 | Pmma | none | 17.48 | 3.26 | 2.835 | 3.465 | 3.595 |
| 19.41 | 9.582 | 151.36 | 24.076 | Pmma | none | 17.49 | 3.35 | 2.914 | 3.590 | 3.761 |
| 22.99 | 8.186 | 192.36 | 24.356 | Pmma | none | 16.76 | 3.40 | 3.003 | 3.838 | 3.912 |

In the relaxed steps the other five stresses stay within 0.045 GPa of the unstrained cell's. The first step's rise in stress over its strain is 99.3 GPa, where the elastic tensor, calculated separately, gives 118.6 for a very small one. The work of a step is the mean of stress times volume at its two ends, times its logarithmic strain, summed over the components. Up to step 5 that comes to 119.0 meV per atom, against a rise in energy of 108.6.

The highest stress is 9.67 GPa, at step 5, so the peak lies at a strain between 12.6 and 19.4%. If the curve bends downwards, no step rises by more than the one before it, so the peak is at most 2 × 9.666 − 8.557 = 10.78 GPa. The strength is then 9.67 to 10.78 GPa. At step 6 the bond that has stretched most in proportion, which need not be the longest, is Yb–Se, from 3.11 Å at rest to 3.76. By the last relaxed step a new bond has formed, Yb–Se, from 3.92 Å at rest to 3.16, so the structure is rearranging and not only stretching. A contact that was no bond at rest counts as a new one once it comes from beyond 1.25 to within 1.15 times its atom's nearest distance at rest, or from beyond 1.5 to within 1.2, if it is then under 1 Å longer than the sum of the covalent radii.

### The shear on (0 0 1) along [0 −1 0]

In Cartesian axes the plane's normal is (0.00, 0.00, 1.00), and the side that it faces slides along (0.00, -1.00, 0.00). Each step adds a strain of 4% to the last cell.

Step 1:

```
the start, in the cell that it came from
   1 F= -.47837626E+03 E0= -.47837614E+03  d E =-.241113E-03  mag=    16.0000
point 1
DAV:  24    -0.478235393094E+03   -0.51560E-06   -0.38105E-07  9495   0.592E-03
   1 F= -.47823539E+03 E0= -.47823508E+03  d E =-.619472E-03  mag=    16.0000
  in kB      -3.67039    -5.47095    -3.96518     0.00068    24.88180     0.00036
  largest force 102.5 meV/Å
point 2
DAV:  22    -0.478239943732E+03   -0.85585E-06   -0.94607E-07 10665   0.623E-03
   1 F= -.47823994E+03 E0= -.47823963E+03  d E =-.634117E-03  mag=    16.0000
  in kB      -4.67828    -2.80230    -3.12146    -0.00003    24.99640     0.00084
  largest force 44.0 meV/Å
point 3
DAV:  85    -0.478241552849E+03    0.33442E-06   -0.12947E-06 10560   0.556E-03
   1 F= -.47824155E+03 E0= -.47824124E+03  d E =-.631786E-03  mag=    16.0000
  in kB      -4.04907    -3.92245    -3.83486    -0.00104    24.44362     0.00077
  largest force 15.7 meV/Å
point 4
DAV:  15    -0.478241651606E+03    0.11600E-06   -0.25491E-07  8925   0.588E-03
   1 F= -.47824165E+03 E0= -.47824134E+03  d E =-.627175E-03  mag=    16.0000
  in kB      -4.18522    -3.92771    -3.65094    -0.00031    24.46739     0.00101
  largest force 8.2 meV/Å
```

The last point's cell, positions and forces are:

```
  volume of cell :      441.60
      direct lattice vectors                 reciprocal lattice vectors
     0.000000000 -3.879098423 -0.000000000    -0.000000000 -0.257791861 -0.010267904
    -9.442885121  0.000000000  0.000000000    -0.105899838 -0.000000000  0.000000000
    -0.000000000  0.480177230-12.055604065     0.000000000  0.000000000 -0.082948975

 POSITION                                       TOTAL-FORCE (eV/Angst)
 -----------------------------------------------------------------------------------
     -4.72144      0.00000      0.00000        -0.000000     -0.000000     -0.000000
      0.00000     -1.69946     -6.02780        -0.000000     -0.000000     -0.000000
     -4.72144     -1.69946     -6.02780         0.000000     -0.000000      0.000000
      0.00000      0.00000      0.00000         0.000000     -0.000000     -0.000000
     -7.08216      0.40265    -11.21586         0.000015      0.002085      0.001842
     -2.36072     -3.80157     -0.83975        -0.000015     -0.002085     -0.001842
     -0.46245     -1.51296    -10.36332        -0.002456      0.000978      0.001609
     -9.03808      0.29293     -7.70342        -0.000730      0.001033      0.000383
     -4.31664     -3.69185     -4.35218        -0.000736     -0.001062     -0.000391
     -5.18389     -1.88596     -1.69228        -0.002454     -0.000883     -0.001601
     -7.08216     -1.79783     -5.10938         0.000012     -0.000748     -0.000629
     -2.36072     -1.60109     -6.94623        -0.000012      0.000748      0.000629
     -0.40481     -3.69185     -4.35218         0.000730     -0.001033     -0.000383
     -8.98044     -1.88596     -1.69228         0.002456     -0.000978     -0.001609
     -4.25900     -1.51296    -10.36332         0.002454      0.000883      0.001601
     -5.12625      0.29293     -7.70342         0.000736      0.001062      0.000391
     -2.36072     -1.81926     -3.00615         0.000010      0.008248      0.000301
     -7.08216     -1.57967     -9.04946        -0.000010     -0.008248     -0.000301
     -2.36072     -3.51035     -9.11110         0.000000     -0.002401     -0.005257
     -7.08216      0.11142     -2.94451        -0.000000      0.002401      0.005257
 -----------------------------------------------------------------------------------
    total drift:                               -0.000000     -0.000000     -0.000000
```

Its bands cross the Fermi level, so it has no gap.

Step 2:

```
the start, in the cell that it came from
   1 F= -.47824181E+03 E0= -.47824150E+03  d E =-.631524E-03  mag=    16.0000
point 1
DAV:  27    -0.477840674805E+03    0.57397E-06   -0.62273E-06 16032   0.176E-02
   1 F= -.47784067E+03 E0= -.47784042E+03  d E =-.504928E-03  mag=    16.0001
  in kB      -3.39483    -7.64957    -4.65403     0.00204    46.37987    -0.00725
  largest force 128.1 meV/Å
point 2
DAV:  78    -0.477843503649E+03   -0.20710E-06   -0.98679E-06 14912   0.308E-02
   1 F= -.47784350E+03 E0= -.47784308E+03  d E =-.849208E-03  mag=    16.0060
  in kB      -5.22354    -0.39653    -1.68628     0.00091    46.71773    -0.00351
  largest force 121.0 meV/Å
point 3
DAV:  27    -0.477840239388E+03    0.50696E-06   -0.54866E-06 16380   0.114E-02
   1 F= -.47784024E+03 E0= -.47783981E+03  d E =-.854209E-03  mag=    16.0051
  in kB      -5.55154    -0.52246    -1.69339    -0.00138    47.07846     0.00977
  largest force 130.0 meV/Å
point 4
DAV:  98    -0.477844681468E+03   -0.51504E-06   -0.25499E-06 12375   0.581E-03
   1 F= -.47784468E+03 E0= -.47784436E+03  d E =-.633924E-03  mag=    16.0003
  in kB      -1.74446    -5.17211    -4.39423     0.01574    46.16664     0.00860
  largest force 161.1 meV/Å
point 5
DAV:  11    -0.477853116759E+03    0.92908E-06   -0.54104E-06 14565   0.127E-02
   1 F= -.47785312E+03 E0= -.47785276E+03  d E =-.710110E-03  mag=    16.0006
  in kB      -4.41552    -4.18443    -3.94523    -0.00099    46.43715     0.00736
  largest force 33.1 meV/Å
point 6
DAV:  69    -0.477853641950E+03    0.29570E-06   -0.33793E-07 10365   0.610E-03
   1 F= -.47785364E+03 E0= -.47785328E+03  d E =-.727879E-03  mag=    16.0009
  in kB      -3.98578    -3.57608    -3.44179     0.00190    46.43273     0.00908
  largest force 19.9 meV/Å
point 7
DAV:  16    -0.477854083860E+03    0.51325E-06   -0.20440E-07  8580   0.715E-03
   1 F= -.47785408E+03 E0= -.47785372E+03  d E =-.724421E-03  mag=    16.0008
  in kB      -4.58161    -4.38336    -4.18193    -0.00077    46.35334     0.00603
  largest force 8.3 meV/Å
point 8
DAV:  38    -0.477854260354E+03   -0.65981E-06   -0.49924E-06 12945   0.106E-02
   1 F= -.47785426E+03 E0= -.47785390E+03  d E =-.727115E-03  mag=    16.0008
  in kB      -3.58494    -3.39747    -3.08382     0.00443    46.35228     0.00698
  largest force 3.4 meV/Å
point 9
DAV:  84    -0.477856128302E+03   -0.70505E-06   -0.51300E-06 12930   0.965E-03
   1 F= -.47785613E+03 E0= -.47785577E+03  d E =-.715692E-03  mag=    16.0005
  in kB      -3.79139    -3.49788    -3.38622     0.00251    46.29431     0.01233
  largest force 5.3 meV/Å
point 10
DAV:  86    -0.477855538056E+03   -0.31678E-06   -0.57079E-07 10155   0.705E-03
   1 F= -.47785554E+03 E0= -.47785518E+03  d E =-.715231E-03  mag=    16.0006
  in kB      -4.63610    -4.26052    -3.97080     0.01091    46.36066     0.00499
  largest force 7.2 meV/Å
```

The last point's cell, positions and forces are:

```
  volume of cell :      444.75
      direct lattice vectors                 reciprocal lattice vectors
     0.000000000 -3.874685216 -0.000000000    -0.000000000 -0.258085482 -0.020349184
    -9.414531260  0.000000000  0.000000000    -0.106218777 -0.000000000  0.000000000
    -0.000000000  0.961306463-12.192097875     0.000000000  0.000000000 -0.082020339

 POSITION                                       TOTAL-FORCE (eV/Angst)
 -----------------------------------------------------------------------------------
     -4.70727      0.00000      0.00000        -0.000000     -0.000000      0.000000
      0.00000     -1.45669     -6.09605        -0.000000      0.000000     -0.000000
     -4.70727     -1.45669     -6.09605        -0.000000     -0.000000     -0.000000
      0.00000      0.00000      0.00000        -0.000000     -0.000000     -0.000000
     -7.06090      0.79972    -11.32778         0.000037     -0.000287     -0.000797
     -2.35363     -3.71310     -0.86432        -0.000037      0.000287      0.000797
     -0.47083     -1.08334    -10.48661         0.003851     -0.002109      0.002100
     -9.00745      0.58479     -7.78343        -0.003768     -0.004958      0.002613
     -4.30019     -3.49817     -4.40866        -0.003845      0.004923     -0.002565
     -5.17810     -1.83004     -1.70549         0.003737      0.002055     -0.001915
     -7.06090     -1.64410     -5.17080        -0.000096     -0.007064     -0.001626
     -2.35363     -1.26928     -7.02130         0.000096      0.007064      0.001626
     -0.40708     -3.49817     -4.40866         0.003768      0.004958     -0.002613
     -8.94370     -1.83004     -1.70549        -0.003851      0.002109     -0.002100
     -4.23643     -1.08334    -10.48661        -0.003737     -0.002055      0.001915
     -5.11434      0.58479     -7.78343         0.003845     -0.004923      0.002565
     -2.35363     -1.69266     -3.02991         0.000105     -0.001037      0.001377
     -7.06090     -1.22072     -9.16219        -0.000105      0.001037     -0.001377
     -2.35363     -3.14765     -9.18722        -0.000414      0.002934      0.004684
     -7.06090      0.23427     -3.00488         0.000414     -0.002934     -0.004684
 -----------------------------------------------------------------------------------
    total drift:                               -0.000000     -0.000000     -0.000000
```

Its bands cross the Fermi level, so it has no gap.

The table follows the longest of each kind of bond that the unstrained crystal has, which are the contacts within 1.2 times an atom's nearest distance and under 1 Å longer than the sum of the covalent radii, or else under 1.1 times that sum, counting only a cation's distances to anions. Together, the steps are:

| strain (%) | stress (GPa) | energy (meV/atom) | volume (Å³/atom) | space group | gap on the mesh (eV) | cell's moment (μB) | largest atom's moment (μB) | longest Cr–Se (Å) | longest U–Se (Å) | longest Yb–Se (Å) |
| --- | --- | --- | --- | --- | --- | --- | --- | --- | --- | --- |
| 0.00 | 0.000 | 0.00 | 22.027 | Pmma | 0.057 | 16.00 | 3.06 | 2.612 | 3.105 | 3.114 |
| 4.00 | 2.447 | 6.74 | 22.080 | P21/m | none | 16.00 | 3.07 | 2.655 | 3.104 | 3.115 |
| 8.00 | 4.636 | 26.05 | 22.237 | P21/m | none | 16.00 | 3.07 | 2.704 | 3.100 | 3.158 |

In the relaxed steps the other five stresses stay within 0.053 GPa of the unstrained cell's. The first step's rise in stress over its strain is 61.2 GPa, where the elastic tensor, calculated separately, gives 62.4 for a very small one. The work of a step is the mean of stress times volume at its two ends, times its logarithmic strain, summed over the components. Up to step 2 that comes to 26.1 meV per atom, against a rise in energy of 26.0.

The stress was at its highest in the last relaxed step, and the next step did not finish, so that stress, 4.64 GPa at a strain of 8.0%, is only a lower bound on this path's strength.

### All the loads

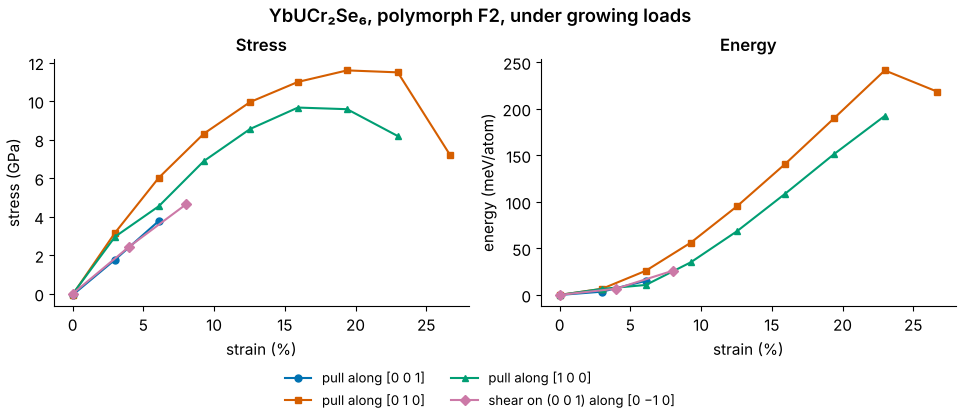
The stress (left) and the energy (right) of polymorph F2 along each load, with the other strains and the atoms relaxed at every step. A curve's peak, which lies near its highest point, is its ideal strength. A curve that ends without a peak gives only a lower bound on its strength.

The f shell of uranium has several self-consistent fillings. The unstrained cell's is what an unconstrained start gave, and need not be the lowest. Spin–orbit coupling would change both it and its coupling to strain. In 7 of these cells the net moment differs from the unstrained one's, by up to 4.0 μB, so they aren't all in one magnetic state. These runs describe Yb²⁺ and U⁴⁺, the valence that HSE06 favours. With these Hubbard terms it is only metastable, and Yb³⁺ with U³⁺ lies lower. In the pull along [0 0 1] the gap on the mesh is under 0.1 eV by a strain of 3.0%, while the mesh and the smearing stay an insulator's, so that strength is less certain than its range. In the pull along [0 1 0] the gap on the mesh is under 0.1 eV by a strain of 6.1%, while the mesh and the smearing stay an insulator's, so that strength is less certain than its range. In the pull along [1 0 0] the gap on the mesh is under 0.1 eV by a strain of 3.0%, while the mesh and the smearing stay an insulator's, so that strength is less certain than its range. In the shear on (0 0 1) along [0 −1 0] the gap on the mesh is under 0.1 eV by a strain of 4.0%, while the mesh and the smearing stay an insulator's, so that strength is less certain than its range. These strengths are for a perfect crystal at 0 K, with its symmetry kept, and along these loads alone. The weakest direction may be another, and vibrations and flaws would lower them all. Their ranges come from the steps' size alone, and leave out the k-mesh and the functional's error.

The optical calculation, with the same valences and U, reached a lower energy at the starting structure, so uranium's filling here is probably not the lowest. Several other starts failed to reach that state, so these runs weren't repeated in it.

## Thermal expansion and heat capacity of polymorph F2

The potential here is PET-OMat (pet-omat-s v1.0.0), an open one that learned PBE and covers these elements. It has no spin–orbit coupling, and no bar covers that. U is given a mass of 238.03, and the heat and damage of radioactive decay are left out.

A harmonic crystal doesn't expand. A real one does because its frequencies change with strain, so that straining it can lower the phonons' free energy at the cost of some elastic energy. Two routes are taken. The first expands to first order about the static structure, which gives every direction. The second finds the least of the free energy over several volumes, which also gives the bulk modulus against temperature, but it keeps the static shape of the cell at each volume. Neither includes the change of frequency that the phonons' own amplitudes bring.

Polymorph F2 is an ensemble of orderings. The values are for ordering F2-1 (Pmma, 20 atoms), ordering F2-4 (Pm, 40 atoms) and ordering F2-2 (Amm2, 10 atoms), which stand for 86%, 7% and 6% of its weight at 300 K, each for itself and for any uncalculated orderings that are assigned to it. Its values are their averages with those weights, scaled to add up to one, at every temperature, and a spread is their weighted standard deviation. Each is a periodic ordering, so disorder within a crystal isn't included.

### Ordering F2-1

The ordering (Pmma, 20 atoms) was taken from DFT and relaxed again in PET-OMat, since phonons need a structure at rest in the forces that are used. Its volume went from 21.449 to 21.515 Å³ per atom, a change of 0.3%, and the furthest that an atom moved within the cell was 0.056 Å. The conventional cell is then a = 9.316, b = 3.821 and c = 12.088 Å, with α = 90.0°, β = 90.0° and γ = 90.0°.

The force constants come from moving each of the 20 atoms of the primitive cell by ±0.02 Å along three axes, in a supercell of 240 atoms whose shortest repeat is 18.6 Å. On a mesh of 18×8×6 wave vectors, which avoids Γ, the frequencies reach 7.77 THz and average 4.11 THz. The lowest is 0.24 THz, so none is imaginary.

The mesh's modes are spread as follows, per atom of the crystal. Each mode is divided among the elements by their shares of its kinetic energy.

| Frequency (THz) | All | Cr | Se | Yb | U |
| --- | --- | --- | --- | --- | --- |
| 0.00 to 0.26 | 0.0005 | 0.0000 | 0.0002 | 0.0001 | 0.0001 |
| 0.26 to 0.52 | 0.0023 | 0.0002 | 0.0011 | 0.0004 | 0.0006 |
| 0.52 to 0.78 | 0.0069 | 0.0007 | 0.0031 | 0.0012 | 0.0019 |
| 0.78 to 1.04 | 0.0152 | 0.0013 | 0.0065 | 0.0028 | 0.0046 |
| 1.04 to 1.29 | 0.0380 | 0.0026 | 0.0141 | 0.0078 | 0.0135 |
| 1.29 to 1.55 | 0.0919 | 0.0038 | 0.0273 | 0.0206 | 0.0401 |
| 1.55 to 1.81 | 0.1509 | 0.0029 | 0.0349 | 0.0563 | 0.0568 |
| 1.81 to 2.07 | 0.1270 | 0.0035 | 0.0237 | 0.0502 | 0.0495 |
| 2.07 to 2.33 | 0.0803 | 0.0048 | 0.0196 | 0.0336 | 0.0222 |
| 2.33 to 2.59 | 0.0870 | 0.0110 | 0.0341 | 0.0215 | 0.0205 |
| 2.59 to 2.85 | 0.0992 | 0.0135 | 0.0490 | 0.0209 | 0.0158 |
| 2.85 to 3.11 | 0.1429 | 0.0205 | 0.0999 | 0.0148 | 0.0078 |
| 3.11 to 3.37 | 0.1525 | 0.0206 | 0.1143 | 0.0112 | 0.0064 |
| 3.37 to 3.63 | 0.1605 | 0.0161 | 0.1295 | 0.0085 | 0.0063 |
| 3.63 to 3.88 | 0.1708 | 0.0174 | 0.1356 | 0.0061 | 0.0118 |
| 3.88 to 4.14 | 0.1902 | 0.0169 | 0.1536 | 0.0103 | 0.0094 |
| 4.14 to 4.40 | 0.2025 | 0.0149 | 0.1707 | 0.0100 | 0.0070 |
| 4.40 to 4.66 | 0.2249 | 0.0150 | 0.1962 | 0.0061 | 0.0075 |
| 4.66 to 4.92 | 0.1793 | 0.0101 | 0.1582 | 0.0063 | 0.0047 |
| 4.92 to 5.18 | 0.1256 | 0.0081 | 0.1038 | 0.0060 | 0.0076 |
| 5.18 to 5.44 | 0.1010 | 0.0044 | 0.0887 | 0.0037 | 0.0043 |
| 5.44 to 5.70 | 0.0394 | 0.0040 | 0.0348 | 0.0004 | 0.0002 |
| 5.70 to 5.96 | 0.1605 | 0.0994 | 0.0603 | 0.0003 | 0.0005 |
| 5.96 to 6.22 | 0.1911 | 0.1282 | 0.0619 | 0.0005 | 0.0005 |
| 6.22 to 6.47 | 0.0586 | 0.0415 | 0.0166 | 0.0004 | 0.0001 |
| 6.47 to 6.73 | 0.0051 | 0.0041 | 0.0010 | 0.0000 | 0.0000 |
| 6.73 to 6.99 | 0.0227 | 0.0175 | 0.0051 | 0.0000 | 0.0000 |
| 6.99 to 7.25 | 0.0315 | 0.0219 | 0.0096 | 0.0000 | 0.0000 |
| 7.25 to 7.51 | 0.0743 | 0.0517 | 0.0225 | 0.0000 | 0.0000 |
| 7.51 to 7.77 | 0.0674 | 0.0435 | 0.0238 | 0.0000 | 0.0000 |

#### Heat capacity and entropy

With x = hν/kT, a mode adds k·x²eˣ/(eˣ − 1)² to the heat capacity, k[x/(eˣ − 1) − ln(1 − e⁻ˣ)] to the entropy, and hν/2 + kT ln(1 − e⁻ˣ) to the free energy. These are averaged over the mesh, and given per atom. The mean square frequency is 19.55 THz², which corresponds to a Debye temperature of (h/k)·√(5⟨ν²⟩/3) = 274 K.

| T (K) | Free energy (meV) | Energy (meV) | Entropy (k) | Cv (k) | Cv (J/(g K)) |
| --- | --- | --- | --- | --- | --- |
| 0 | 25.49 | 25.49 | 0.0000 | 0.0000 | 0.0000 |
| 30 | 25.36 | 25.86 | 0.1918 | 0.4684 | 0.0394 |
| 40 | 25.12 | 26.40 | 0.3705 | 0.7934 | 0.0667 |
| 50 | 24.71 | 27.22 | 0.5826 | 1.1155 | 0.0938 |
| 75 | 22.83 | 30.37 | 1.1654 | 1.7587 | 0.1479 |
| 100 | 19.71 | 34.63 | 1.7314 | 2.1621 | 0.1818 |
| 125 | 15.41 | 39.57 | 2.2426 | 2.4093 | 0.2026 |
| 150 | 10.08 | 44.94 | 2.6968 | 2.5659 | 0.2157 |
| 200 | −3.24 | 56.42 | 3.4620 | 2.7408 | 0.2304 |
| 250 | −19.54 | 68.44 | 4.0841 | 2.8293 | 0.2379 |
| 300 | −38.29 | 80.75 | 4.6048 | 2.8795 | 0.2421 |
| 350 | −59.12 | 93.23 | 5.0512 | 2.9106 | 0.2447 |
| 400 | −81.74 | 105.82 | 5.4412 | 2.9311 | 0.2464 |
| 450 | −105.94 | 118.48 | 5.7874 | 2.9453 | 0.2476 |
| 500 | −131.56 | 131.19 | 6.0982 | 2.9556 | 0.2485 |
| 600 | −186.51 | 156.72 | 6.6384 | 2.9690 | 0.2496 |
| 700 | −245.74 | 182.35 | 7.0967 | 2.9772 | 0.2503 |
| 800 | −308.65 | 208.03 | 7.4947 | 2.9825 | 0.2508 |
| 900 | −374.77 | 233.74 | 7.8462 | 2.9862 | 0.2511 |
| 1000 | −443.77 | 259.49 | 8.1609 | 2.9888 | 0.2513 |

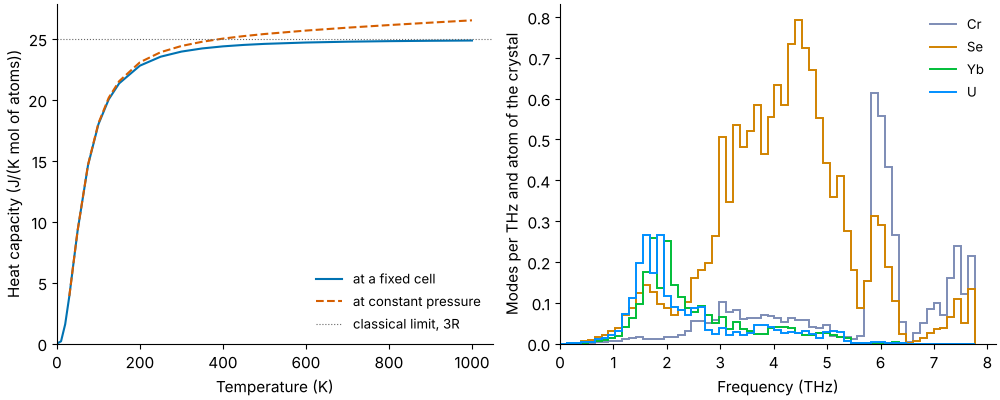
The lattice's heat capacity in ordering F2-1 (left), and the density of the phonons from which it comes, divided among the elements by their shares of each mode's kinetic energy (right).

#### Stiffness

The cell was strained by ±0.6% in each of the six Voigt directions, with shears as engineering strains, and its atoms were relaxed each time. x, y and z are the Cartesian axes in which the conventional cell's unit vectors are a = (1.000, 0.000, 0.000), b = (0.000, 1.000, 0.000), c = (0.000, 0.000, 1.000). Stresses are in GPa, and positive in tension.

| Strain | xx | yy | zz | yz | xz | xy | Energy (meV/atom) | Largest shift (Å) |
| --- | --- | --- | --- | --- | --- | --- | --- | --- |
| +xx | 0.842 | 0.259 | 0.306 | 0.000 | 0.000 | 0.000 | 0.343 | 0.003 |
| −xx | −0.893 | −0.266 | −0.319 | 0.000 | 0.000 | 0.001 | 0.356 | 0.004 |
| +yy | 0.261 | 0.750 | 0.258 | −0.001 | 0.000 | 0.000 | 0.304 | 0.005 |
| −yy | −0.265 | −0.772 | −0.268 | 0.000 | 0.000 | 0.001 | 0.310 | 0.005 |
| +zz | 0.304 | 0.258 | 0.535 | 0.000 | 0.001 | 0.000 | 0.214 | 0.008 |
| −zz | −0.325 | −0.270 | −0.507 | 0.000 | −0.001 | 0.000 | 0.207 | 0.011 |
| +yz | 0.000 | −0.005 | −0.004 | 0.297 | 0.000 | 0.000 | 0.120 | 0.011 |
| −yz | 0.000 | −0.005 | −0.005 | −0.297 | 0.000 | 0.001 | 0.120 | 0.011 |
| +xz | −0.006 | 0.002 | −0.003 | 0.000 | 0.195 | 0.000 | 0.079 | 0.007 |
| −xz | −0.005 | 0.001 | −0.004 | 0.000 | −0.194 | 0.001 | 0.079 | 0.007 |
| +xy | −0.003 | −0.002 | −0.003 | −0.001 | 0.000 | 0.233 | 0.094 | 0.002 |
| −xy | −0.002 | −0.002 | −0.003 | 0.000 | 0.000 | −0.233 | 0.094 | 0.002 |

Each column of the stiffness is the difference between two such stresses over 0.012. So C₁₁ = (0.842 − (−0.893))/0.012 = 144.6 GPa. Making the matrix symmetric and giving it the relaxed structure's symmetry changes no entry by more than 0.2 GPa.

| C (GPa) | xx | yy | zz | yz | xz | xy |
| --- | --- | --- | --- | --- | --- | --- |
| xx | 144.6 | 43.8 | 52.3 | 0.0 | 0.0 | −0.1 |
| yy | 43.8 | 126.9 | 43.9 | −0.1 | 0.1 | −0.1 |
| zz | 52.3 | 43.9 | 86.8 | 0.0 | 0.1 | 0.0 |
| yz | 0.0 | −0.1 | 0.0 | 49.5 | 0.1 | −0.1 |
| xz | 0.0 | 0.1 | 0.1 | 0.1 | 32.4 | −0.1 |
| xy | −0.1 | −0.1 | 0.0 | −0.1 | −0.1 | 38.9 |

Its least eigenvalue is 32.4 GPa, so it resists every strain. Its inverse is the compliance S, and one over the sum of S's upper left nine entries is the static bulk modulus under even pressure, 67.8 GPa.

#### Grüneisen parameters

The force constants were calculated again in each of the twelve strained cells. A mode with eigenvector e and angular frequency ω then has γᵢ = −⟨e|∂D/∂εᵢ|e⟩/(2ω²) = −∂ln ω/∂εᵢ, where D is the dynamical matrix, and its volume parameter is the mean of γ along x, y and z. The optical modes at Γ are these. Modes within 0.005 THz share their mean. No separate long-range electric term is added to the phonons, so the splitting of longitudinal from transverse optical modes is missing at Γ and rough near it.

| Mode | THz | Mostly | γ xx | γ yy | γ zz | γ volume |
| --- | --- | --- | --- | --- | --- | --- |
| 4 | 1.29 | U 38% | 9.52 | 1.10 | −19.67 | −3.02 |
| 5 | 1.46 | U 51% | 0.46 | 2.90 | 2.64 | 2.00 |
| 6 | 1.54 | U 43% | 2.47 | 0.32 | 2.31 | 1.70 |
| 7 | 1.58 | Se 55% | 7.07 | −2.33 | 2.77 | 2.50 |
| 8 | 1.79 | Yb 38% | 1.33 | 0.63 | 0.81 | 0.92 |
| 9 | 1.82 | Yb 56% | 2.05 | 1.62 | 1.53 | 1.73 |
| 10 | 1.86 | U 80% | 4.44 | 0.60 | −7.37 | −0.78 |
| 11 | 2.05 | Yb 76% | 3.91 | −0.38 | −2.36 | 0.39 |
| 12 | 2.13 | Se 48% | 0.36 | 0.87 | 2.03 | 1.09 |
| 13 | 2.22 | Se 49% | 4.41 | −0.64 | 1.49 | 1.75 |
| 14 | 2.41 | Se 71% | 2.02 | 1.49 | 1.43 | 1.65 |
| 15 | 2.52 | Se 55% | 2.05 | 2.84 | 2.39 | 2.42 |
| 16 | 2.63 | Yb 56% | 3.22 | 0.04 | 1.81 | 1.69 |
| 17 | 2.80 | Se 54% | 2.05 | 1.40 | 2.04 | 1.83 |
| 18 | 3.02 | Se 47% | 1.74 | 1.98 | 1.60 | 1.77 |
| 19 | 3.15 | Se 53% | 2.37 | 0.59 | 0.46 | 1.14 |
| 20 | 3.20 | Se 59% | 1.04 | 1.45 | 1.93 | 1.47 |
| 21 | 3.21 | Se 90% | 1.14 | 0.20 | 1.57 | 0.97 |
| 22 | 3.34 | Se 96% | 1.59 | −0.04 | 0.25 | 0.60 |
| 23 | 3.40 | Se 73% | 0.89 | 0.77 | 0.65 | 0.77 |
| 24 | 3.54 | Se 88% | 2.57 | 0.88 | 1.38 | 1.61 |
| 25 | 3.59 | Se 86% | 0.80 | 0.29 | 0.85 | 0.65 |
| 26 | 3.67 | Se 59% | 1.95 | 1.15 | 1.78 | 1.63 |
| 27 | 3.75 | Se 95% | 3.04 | 0.00 | 0.14 | 1.06 |
| 28 | 3.76 | Se 79% | 1.36 | 0.18 | 0.68 | 0.74 |
| 29 | 3.90 | Se 90% | 0.86 | 0.91 | 1.05 | 0.94 |
| 30 | 3.91 | Se 100% | 1.49 | 3.74 | 2.81 | 2.68 |
| 31 | 3.97 | Se 86% | 5.16 | 0.58 | 0.21 | 1.99 |
| 32 | 4.11 | Se 75% | 0.82 | 0.56 | 0.95 | 0.78 |
| 33 | 4.14 | Se 80% | 1.74 | 2.94 | 2.35 | 2.34 |
| 34 | 4.15 | Se 84% | 2.76 | 0.99 | 1.29 | 1.68 |
| 35 | 4.24 | Se 83% | 1.79 | 0.88 | 0.76 | 1.15 |
| 36 | 4.31 | Se 92% | 1.88 | 2.96 | 2.81 | 2.55 |
| 37 | 4.49 | Se 100% | 1.25 | 2.95 | 2.93 | 2.38 |
| 38 | 4.54 | Se 74% | 1.97 | 1.21 | 1.00 | 1.39 |
| 39 | 4.56 | Se 90% | 1.61 | 3.02 | 2.91 | 2.51 |
| 40 | 4.66 | Se 86% | 1.72 | 2.45 | 1.75 | 1.97 |
| 41 | 4.78 | Se 96% | 1.24 | 2.17 | 2.75 | 2.05 |
| 42 | 4.93 | Se 96% | 1.31 | 2.23 | 1.66 | 1.73 |
| 43 | 4.95 | Se 77% | 0.76 | 1.57 | −0.93 | 0.46 |
| 44 | 5.07 | Se 81% | 0.81 | 1.20 | 0.03 | 0.68 |
| 45 | 5.26 | Se 90% | 1.45 | 0.79 | −0.28 | 0.65 |
| 46 | 5.47 | Se 97% | 3.27 | 0.74 | 0.84 | 1.62 |
| 47 | 5.48 | Se 92% | 2.12 | 1.01 | 0.29 | 1.14 |
| 48 | 5.65 | Cr 66% | 0.47 | 4.22 | 2.70 | 2.46 |
| 49 | 5.71 | Cr 71% | 0.40 | 4.16 | 2.74 | 2.43 |
| 50 | 5.83 | Se 99% | 4.05 | 0.82 | 1.31 | 2.06 |
| 51 | 5.94 | Cr 54% | 0.47 | 3.76 | 2.86 | 2.37 |
| 52 | 6.01 | Cr 58% | 0.44 | 3.71 | 2.85 | 2.33 |
| 53 | 6.06 | Cr 79% | −0.04 | 3.29 | 2.23 | 1.82 |
| 54 | 6.13 | Cr 76% | 0.81 | 2.66 | 2.14 | 1.87 |
| 55 | 6.28 | Cr 73% | 0.10 | 2.93 | 2.08 | 1.70 |
| 56 | 6.34 | Cr 77% | 1.66 | 1.89 | 1.64 | 1.73 |
| 57 | 7.02 | Cr 85% | 3.27 | 0.83 | 0.90 | 1.67 |
| 58 | 7.47 | Cr 59% | 5.42 | 0.39 | 1.20 | 2.33 |
| 59 | 7.48 | Cr 85% | 3.27 | 0.67 | 1.12 | 1.69 |
| 60 | 7.77 | Cr 59% | 4.89 | 0.62 | 1.67 | 2.39 |

Over the whole mesh, with the branches numbered by frequency at each wave vector:

| Branch | Range (THz) | Mean γ | Its standard deviation | Heat capacity at 300 K (k) | Mostly |
| --- | --- | --- | --- | --- | --- |
| 1 | 0.24 to 1.60 | −0.33 | 0.84 | 0.996 | U 52% |
| 2 | 0.29 to 1.62 | 0.27 | 0.95 | 0.996 | U 49% |
| 3 | 0.48 to 1.72 | 0.43 | 1.13 | 0.995 | Yb 42% |
| 4 | 1.13 to 1.75 | 0.43 | 1.15 | 0.995 | Yb 38% |
| 5 | 1.17 to 1.86 | 1.25 | 0.81 | 0.994 | U 51% |
| 6 | 1.34 to 1.87 | 1.07 | 0.84 | 0.994 | U 45% |
| 7 | 1.52 to 2.11 | 1.59 | 0.76 | 0.993 | Yb 46% |
| 8 | 1.59 to 2.18 | 1.63 | 0.52 | 0.992 | Yb 45% |
| 9 | 1.71 to 2.65 | 0.94 | 0.43 | 0.990 | U 36% |
| 10 | 1.77 to 2.69 | 1.00 | 0.44 | 0.989 | U 35% |
| 11 | 1.91 to 2.80 | 1.09 | 0.35 | 0.988 | Yb 43% |
| 12 | 2.14 to 2.89 | 1.09 | 0.34 | 0.987 | Yb 40% |
| 13 | 2.24 to 3.02 | 1.44 | 0.39 | 0.985 | Se 55% |
| 14 | 2.32 to 3.08 | 1.38 | 0.37 | 0.984 | Se 62% |
| 15 | 2.54 to 3.27 | 1.37 | 0.32 | 0.982 | Se 73% |
| 16 | 2.55 to 3.31 | 1.27 | 0.28 | 0.981 | Se 71% |
| 17 | 2.74 to 3.41 | 1.30 | 0.29 | 0.980 | Se 71% |
| 18 | 2.89 to 3.44 | 1.22 | 0.22 | 0.979 | Se 74% |
| 19 | 2.99 to 3.57 | 1.29 | 0.22 | 0.978 | Se 71% |
| 20 | 3.04 to 3.68 | 1.32 | 0.27 | 0.977 | Se 75% |
| 21 | 3.09 to 3.69 | 1.25 | 0.24 | 0.976 | Se 78% |
| 22 | 3.26 to 3.77 | 1.35 | 0.29 | 0.974 | Se 78% |
| 23 | 3.40 to 3.81 | 1.32 | 0.26 | 0.973 | Se 80% |
| 24 | 3.44 to 3.88 | 1.28 | 0.23 | 0.972 | Se 78% |
| 25 | 3.50 to 3.92 | 1.31 | 0.24 | 0.971 | Se 79% |
| 26 | 3.54 to 3.98 | 1.32 | 0.26 | 0.970 | Se 79% |
| 27 | 3.63 to 4.08 | 1.28 | 0.28 | 0.969 | Se 80% |
| 28 | 3.68 to 4.14 | 1.42 | 0.34 | 0.968 | Se 81% |
| 29 | 3.73 to 4.21 | 1.49 | 0.31 | 0.966 | Se 80% |
| 30 | 3.78 to 4.26 | 1.51 | 0.34 | 0.965 | Se 81% |
| 31 | 3.95 to 4.28 | 1.61 | 0.33 | 0.964 | Se 85% |
| 32 | 3.96 to 4.34 | 1.54 | 0.31 | 0.963 | Se 83% |
| 33 | 4.10 to 4.42 | 1.57 | 0.30 | 0.962 | Se 83% |
| 34 | 4.12 to 4.46 | 1.63 | 0.30 | 0.961 | Se 84% |
| 35 | 4.25 to 4.54 | 1.70 | 0.31 | 0.960 | Se 86% |
| 36 | 4.32 to 4.63 | 1.70 | 0.36 | 0.959 | Se 88% |
| 37 | 4.43 to 4.68 | 1.79 | 0.36 | 0.957 | Se 89% |
| 38 | 4.45 to 4.72 | 1.81 | 0.35 | 0.957 | Se 88% |
| 39 | 4.54 to 4.79 | 1.69 | 0.27 | 0.955 | Se 87% |
| 40 | 4.61 to 4.83 | 1.61 | 0.32 | 0.954 | Se 88% |
| 41 | 4.68 to 4.89 | 1.50 | 0.36 | 0.953 | Se 89% |
| 42 | 4.75 to 4.92 | 1.41 | 0.29 | 0.952 | Se 89% |
| 43 | 4.80 to 5.05 | 1.16 | 0.26 | 0.950 | Se 83% |
| 44 | 4.83 to 5.09 | 1.16 | 0.26 | 0.948 | Se 82% |
| 45 | 5.06 to 5.27 | 1.05 | 0.17 | 0.945 | Se 85% |
| 46 | 5.09 to 5.46 | 1.14 | 0.17 | 0.944 | Se 86% |
| 47 | 5.23 to 5.53 | 1.46 | 0.34 | 0.941 | Se 90% |
| 48 | 5.37 to 5.80 | 1.77 | 0.32 | 0.936 | Se 84% |
| 49 | 5.68 to 5.93 | 2.27 | 0.08 | 0.930 | Cr 66% |
| 50 | 5.72 to 5.94 | 2.28 | 0.07 | 0.930 | Cr 64% |
| 51 | 5.86 to 6.01 | 2.23 | 0.12 | 0.928 | Cr 65% |
| 52 | 5.90 to 6.04 | 2.21 | 0.14 | 0.927 | Cr 65% |
| 53 | 5.99 to 6.22 | 2.00 | 0.15 | 0.925 | Cr 68% |
| 54 | 6.00 to 6.27 | 1.97 | 0.17 | 0.924 | Cr 67% |
| 55 | 6.08 to 6.44 | 1.87 | 0.15 | 0.922 | Cr 71% |
| 56 | 6.11 to 6.48 | 1.83 | 0.14 | 0.920 | Cr 69% |
| 57 | 6.66 to 7.18 | 2.03 | 0.16 | 0.903 | Cr 75% |
| 58 | 7.18 to 7.46 | 2.18 | 0.19 | 0.893 | Cr 70% |
| 59 | 7.38 to 7.63 | 2.17 | 0.18 | 0.889 | Cr 69% |
| 60 | 7.62 to 7.77 | 2.34 | 0.04 | 0.882 | Cr 62% |

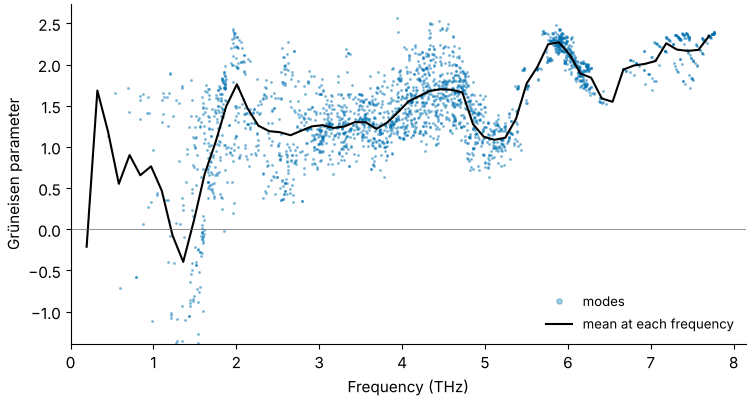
The volume Grüneisen parameters of 2,500 modes of ordering F2-1 picked at random from the mesh, of which 14 lie outside the plot. A positive one softens as the crystal swells. Modes with a negative one hold 3.4% of the heat capacity at 300 K.

#### Expansion to first order

Warming at a fixed cell builds up a thermal pressure, positive in compression, whose slope with temperature is Σ c·γᵢ/V over the modes, where c is a mode's heat capacity. Letting the cell yield turns that into α = S·Σ c·γ/V. At 300 K, Cv = 2.8795 k per atom and V = 21.515 Å³ per atom, so Cv/V = 1.8478 MPa/K.

| Direction | γ, weighted by heat capacity | Thermal pressure's slope (MPa/K) | α (10⁻⁶/K) |
| --- | --- | --- | --- |
| xx | 1.925 | 3.557 | 20.70 |
| yy | 1.581 | 2.922 | 17.11 |
| zz | 0.825 | 1.524 | −3.56 |
| yz | −0.002 | −0.003 | −0.04 |
| xz | 0.007 | 0.014 | 0.43 |
| xy | −0.006 | −0.011 | −0.20 |

The first three add up to a volume coefficient of 34.3×10⁻⁶/K, and the shears are engineering strains. The tensor's principal values are −3.6, 17.1, 20.7×10⁻⁶/K. Zero-point motion alone swells the static cell by 0.42% in volume. The heat capacity at constant pressure adds T·V·α·C·α, which is 0.0553 k per atom at 300 K.

| T (K) | γ = αBV/Cv | α along a (10⁻⁶/K) | along b | along c | α volume | Volume over the static one (%) | Cp (J/(K mol of atoms)) |
| --- | --- | --- | --- | --- | --- | --- | --- |
| 30 | 0.467 | 7.17 | 3.23 | −8.33 | 2.07 | 0.418 | 3.897 |
| 40 | 0.726 | 9.72 | 4.89 | −9.16 | 5.45 | 0.422 | 6.604 |
| 50 | 0.881 | 11.70 | 6.65 | −9.05 | 9.30 | 0.429 | 9.289 |
| 75 | 1.071 | 15.02 | 10.43 | −7.62 | 17.83 | 0.464 | 14.668 |
| 100 | 1.151 | 16.99 | 12.86 | −6.29 | 23.56 | 0.516 | 18.064 |
| 125 | 1.192 | 18.23 | 14.35 | −5.39 | 27.18 | 0.580 | 20.166 |
| 150 | 1.215 | 19.03 | 15.28 | −4.80 | 29.51 | 0.651 | 21.516 |
| 200 | 1.239 | 19.95 | 16.31 | −4.11 | 32.15 | 0.806 | 23.065 |
| 250 | 1.250 | 20.43 | 16.82 | −3.76 | 33.49 | 0.970 | 23.893 |
| 300 | 1.256 | 20.70 | 17.11 | −3.56 | 34.26 | 1.140 | 24.401 |
| 350 | 1.260 | 20.88 | 17.29 | −3.43 | 34.73 | 1.312 | 24.748 |
| 400 | 1.263 | 20.99 | 17.40 | −3.35 | 35.04 | 1.487 | 25.007 |
| 450 | 1.264 | 21.07 | 17.48 | −3.29 | 35.26 | 1.663 | 25.211 |
| 500 | 1.266 | 21.13 | 17.54 | −3.25 | 35.42 | 1.839 | 25.383 |
| 600 | 1.267 | 21.20 | 17.62 | −3.19 | 35.63 | 2.195 | 25.665 |
| 700 | 1.268 | 21.25 | 17.67 | −3.16 | 35.75 | 2.552 | 25.903 |
| 800 | 1.269 | 21.28 | 17.70 | −3.14 | 35.83 | 2.910 | 26.116 |
| 900 | 1.269 | 21.30 | 17.72 | −3.13 | 35.89 | 3.268 | 26.315 |
| 1000 | 1.270 | 21.31 | 17.73 | −3.11 | 35.93 | 3.627 | 26.505 |

Under 30 K the mesh is too coarse for the few modes that count.

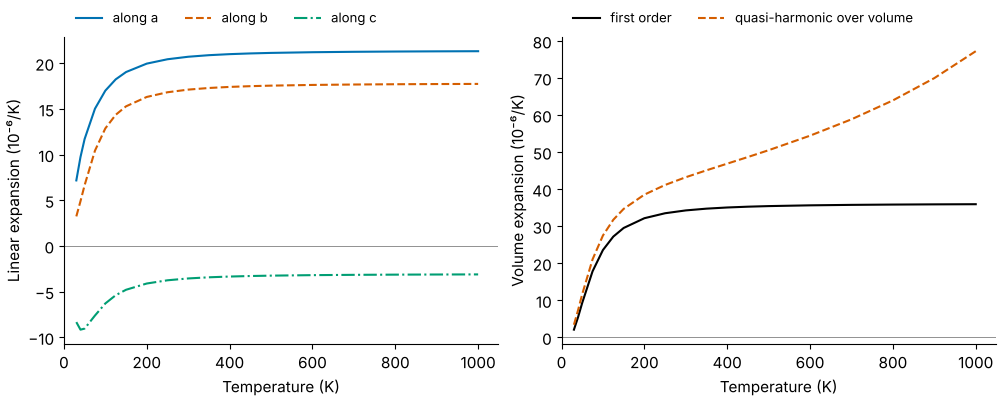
The coefficients of thermal expansion of ordering F2-1, along the conventional cell's axes to first order (left) and of its volume (right). The quasi-harmonic curve ends where its least free energy leaves the volumes in the fit, or at 1,000 K.

#### The quasi-harmonic approximation over volume

At each of these volumes the cell's shape and the atoms were relaxed in the static potential, and the phonons were calculated again. Energies are in meV per atom, the static one being measured from the static minimum.

| Change (%) | Volume (Å³/atom) | Static energy | Static pressure (GPa) | Lowest mode (THz) | Mean (THz) | Phonons' free energy at 0 K | 300 K | 600 K | 900 K | In the fit |
| --- | --- | --- | --- | --- | --- | --- | --- | --- | --- | --- |
| 0.0 | 21.515 | 0.00 | 0.000 | 0.24 | 4.109 | 25.49 | −38.29 | −186.51 | −374.77 | yes |
| 1.0 | 21.730 | 0.45 | −0.667 | 0.24 | 4.048 | 25.11 | −39.37 | −188.58 | −377.86 | yes |
| 2.0 | 21.945 | 1.78 | −1.308 | 0.24 | 3.983 | 24.71 | −40.59 | −190.95 | −381.40 | yes |
| 3.5 | 22.268 | 5.34 | −2.213 | 0.23 | 3.880 | 24.07 | −42.66 | −194.97 | −387.39 | yes |
| 5.0 | 22.591 | 10.66 | −3.060 | 0.23 | 3.783 | 23.47 | −44.65 | −198.84 | −393.16 | yes |
| 7.0 | 23.021 | 20.31 | −4.109 | 0.23 | 3.663 | 22.72 | −47.22 | −203.86 | −400.65 | yes |
| 9.5 | 23.559 | 36.12 | −5.289 | 0.23 | 3.524 | 21.86 | −50.32 | −209.91 | −409.70 | no |

The scan's 2 volumes below the static one aren't shown, and the fit uses 2 of them.

Modes that are imaginary or under 0.1 THz are left out of the sums, and take their entropy with them. So the fit uses the longest run of volumes round the static one in which a real lowest mode keeps a third of its frequency, the share that is left out changes by under 0.05%, the cell relaxed, and the results lie on smooth curves.

The static energy is fitted by a third-order Birch–Murnaghan curve, which gives the calculated pressures within 0.02 GPa, and the phonons' free energy by a parabola, which misses it at 300 K by at most 0.142 meV per atom. Their sum F is least at the equilibrium volume. There B = V·∂²F/∂V², α = (∂s/∂V)/B with s the entropy, and Cp = Cv + T·V·B·α².

| T (K) | Volume (Å³/atom) | B (GPa) | α volume (10⁻⁶/K) | The same to first order | Cp (J/(K mol of atoms)) |
| --- | --- | --- | --- | --- | --- |
| 0 | 21.6071 | 66.9 | 0.0 | 0.0 | 0.000 |
| 50 | 21.6110 | 66.5 | 11.6 | 9.3 | 9.371 |
| 75 | 21.6197 | 66.1 | 21.1 | 17.8 | 14.754 |
| 100 | 21.6333 | 65.6 | 27.5 | 23.6 | 18.137 |
| 125 | 21.6492 | 65.1 | 31.7 | 27.2 | 20.223 |
| 150 | 21.6671 | 64.5 | 34.7 | 29.5 | 21.560 |
| 200 | 21.7068 | 63.4 | 38.5 | 32.1 | 23.094 |
| 250 | 21.7504 | 62.3 | 41.1 | 33.5 | 23.918 |
| 300 | 21.7964 | 61.2 | 43.2 | 34.3 | 24.433 |
| 350 | 21.8443 | 60.0 | 45.1 | 34.7 | 24.798 |
| 400 | 21.8947 | 58.8 | 46.9 | 35.0 | 25.085 |
| 450 | 21.9469 | 57.6 | 48.7 | 35.3 | 25.329 |
| 500 | 22.0016 | 56.4 | 50.5 | 35.4 | 25.553 |
| 600 | 22.1173 | 53.9 | 54.4 | 35.6 | 25.984 |
| 700 | 22.2427 | 51.3 | 58.8 | 35.8 | 26.438 |
| 800 | 22.3797 | 48.6 | 63.9 | 35.8 | 26.957 |
| 900 | 22.5298 | 45.7 | 70.0 | 35.9 | 27.580 |
| 1000 | 22.6958 | 42.8 | 77.2 | 35.9 | 28.354 |

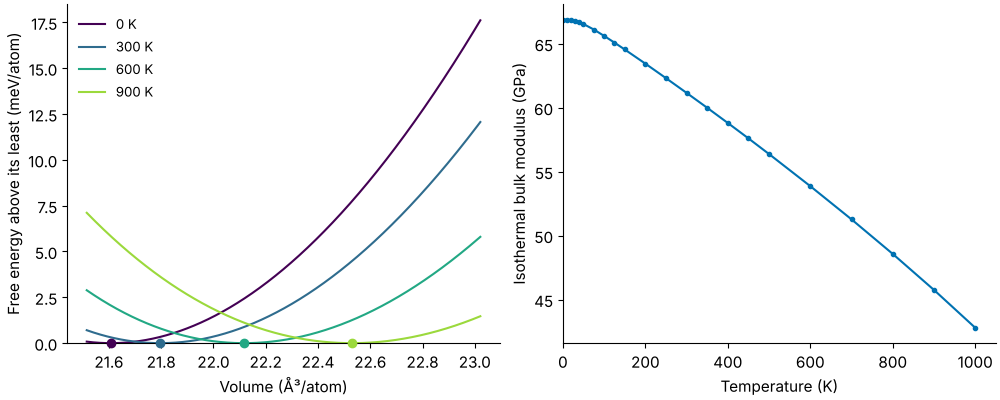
The fitted quasi-harmonic free energy of ordering F2-1 against volume, each curve measured from its own lowest value, with a dot on each minimum that lies inside the range (left). The bulk modulus is the curvature at the minimum (right). Volumes below the static one aren't shown.

#### Error bars

The first-order calculation was repeated with a supercell of 120 atoms, a mesh of 14×6×4 and strains of ±1.0%. Its lowest mode is 0.33 THz. At 300 K the two runs give the following.

| Run | α along a (10⁻⁶/K) | along b | along c | α volume | γ = αBV/Cv | Static B (GPa) | Cp (J/(K mol of atoms)) | Entropy (J/(K mol of atoms)) |
| --- | --- | --- | --- | --- | --- | --- | --- | --- |
| Main | 20.70 | 17.11 | −3.56 | 34.26 | 1.26 | 67.77 | 24.40 | 38.29 |
| Repeated | 18.92 | 16.22 | 1.88 | 37.02 | 1.35 | 67.56 | 24.40 | 38.28 |

The fit over volume was repeated without an outer volume.

| Fit | B (GPa) | α volume (10⁻⁶/K) |
| --- | --- | --- |
| All volumes | 61.16 | 43.21 |
| Without the smallest | 61.85 | 43.43 |
| Without the largest | 58.76 | 45.43 |

| Value | Source | Arithmetic | Change |
| --- | --- | --- | --- |
| Volume expansion, first order (10⁻⁶/K) | supercell, mesh and strain | 37.02 − 34.26 | 2.76 |
| Volume expansion, first order (10⁻⁶/K) | the two theories | 43.21 − 34.26 | 8.95 |
| Volume expansion, quasi-harmonic over volume (10⁻⁶/K) | the two theories | 34.26 − 43.21 | −8.95 |
| Volume expansion, quasi-harmonic over volume (10⁻⁶/K) | the fit's range | 45.43 − 43.21 | 2.22 |
| Grüneisen parameter, αBV/Cv | supercell, mesh and strain | 1.35 − 1.26 | 0.09 |
| Grüneisen parameter, αBV/Cv | the two theories | 8.95 × 0.0367, which is BV/Cv in 10⁶ K | 0.33 |
| Cp (J/(K mol of atoms)) | supercell, mesh and strain | 24.40 − 24.40 | 0.00 |
| Cp (J/(K mol of atoms)) | the expansion's bar | 2 × 9.37/41.37 × 0.46, which is Cp − Cv; 41.37 is the sum of the principal expansions without their signs | 0.21 |
| Vibrational entropy (J/(K mol of atoms)) | supercell, mesh and strain | 38.28 − 38.29 | −0.01 |
| Static bulk modulus (GPa) | supercell, mesh and strain | 67.56 − 67.77 | −0.21 |
| Bulk modulus, quasi-harmonic over volume (GPa) | the fit's range | 58.76 − 61.16 | −2.40 |

A value's bar is the root of the sum of the squares of its changes, and at least one in the last place that is printed.

### Ordering F2-4

The ordering (Pm, 40 atoms) was taken from DFT and relaxed again in PET-OMat, since phonons need a structure at rest in the forces that are used. Its volume went from 21.383 to 21.548 Å³ per atom, a change of 0.8%, and the furthest that an atom moved within the cell was 0.080 Å. The conventional cell is then a = 7.663, b = 9.300 and c = 12.095 Å, with α = 90.0°, β = 90.0° and γ = 90.0°.

The force constants come from moving each of the 40 atoms of the primitive cell by ±0.02 Å along three axes, in a supercell of 320 atoms whose shortest repeat is 19.5 Å. On a mesh of 10×8×6 wave vectors, which avoids Γ, the frequencies reach 7.77 THz and average 4.10 THz. The lowest is 0.23 THz, so none is imaginary.

The mesh's modes are spread as follows, per atom of the crystal. Each mode is divided among the elements by their shares of its kinetic energy.

| Frequency (THz) | All | Cr | Se | Yb | U |
| --- | --- | --- | --- | --- | --- |
| 0.00 to 0.26 | 0.0004 | 0.0000 | 0.0002 | 0.0001 | 0.0001 |
| 0.26 to 0.52 | 0.0029 | 0.0003 | 0.0014 | 0.0005 | 0.0007 |
| 0.52 to 0.78 | 0.0051 | 0.0005 | 0.0023 | 0.0009 | 0.0014 |
| 0.78 to 1.04 | 0.0149 | 0.0013 | 0.0064 | 0.0028 | 0.0044 |
| 1.04 to 1.30 | 0.0319 | 0.0023 | 0.0122 | 0.0060 | 0.0114 |
| 1.30 to 1.55 | 0.0860 | 0.0037 | 0.0257 | 0.0163 | 0.0403 |
| 1.55 to 1.81 | 0.1670 | 0.0036 | 0.0385 | 0.0581 | 0.0668 |
| 1.81 to 2.07 | 0.1228 | 0.0031 | 0.0235 | 0.0497 | 0.0465 |
| 2.07 to 2.33 | 0.0785 | 0.0044 | 0.0190 | 0.0324 | 0.0227 |
| 2.33 to 2.59 | 0.0681 | 0.0073 | 0.0261 | 0.0194 | 0.0154 |
| 2.59 to 2.85 | 0.1042 | 0.0166 | 0.0525 | 0.0207 | 0.0144 |
| 2.85 to 3.11 | 0.1523 | 0.0232 | 0.1020 | 0.0157 | 0.0113 |
| 3.11 to 3.37 | 0.1618 | 0.0199 | 0.1224 | 0.0114 | 0.0081 |
| 3.37 to 3.63 | 0.1654 | 0.0174 | 0.1314 | 0.0096 | 0.0070 |
| 3.63 to 3.89 | 0.1923 | 0.0195 | 0.1523 | 0.0108 | 0.0097 |
| 3.89 to 4.14 | 0.1879 | 0.0165 | 0.1502 | 0.0131 | 0.0082 |
| 4.14 to 4.40 | 0.2115 | 0.0162 | 0.1781 | 0.0102 | 0.0070 |
| 4.40 to 4.66 | 0.2181 | 0.0142 | 0.1916 | 0.0054 | 0.0069 |
| 4.66 to 4.92 | 0.1520 | 0.0090 | 0.1335 | 0.0045 | 0.0050 |
| 4.92 to 5.18 | 0.1138 | 0.0074 | 0.0934 | 0.0059 | 0.0070 |
| 5.18 to 5.44 | 0.1011 | 0.0051 | 0.0873 | 0.0047 | 0.0040 |
| 5.44 to 5.70 | 0.0689 | 0.0158 | 0.0521 | 0.0005 | 0.0004 |
| 5.70 to 5.96 | 0.2121 | 0.1331 | 0.0777 | 0.0004 | 0.0009 |
| 5.96 to 6.22 | 0.1631 | 0.1091 | 0.0531 | 0.0006 | 0.0004 |
| 6.22 to 6.48 | 0.0179 | 0.0120 | 0.0057 | 0.0001 | 0.0001 |
| 6.74 to 6.99 | 0.0050 | 0.0043 | 0.0007 | 0.0000 | 0.0000 |
| 6.99 to 7.25 | 0.0350 | 0.0282 | 0.0067 | 0.0000 | 0.0000 |
| 7.25 to 7.51 | 0.0738 | 0.0532 | 0.0205 | 0.0000 | 0.0000 |
| 7.51 to 7.77 | 0.0862 | 0.0529 | 0.0333 | 0.0000 | 0.0000 |

#### Heat capacity and entropy

With x = hν/kT, a mode adds k·x²eˣ/(eˣ − 1)² to the heat capacity, k[x/(eˣ − 1) − ln(1 − e⁻ˣ)] to the entropy, and hν/2 + kT ln(1 − e⁻ˣ) to the free energy. These are averaged over the mesh, and given per atom. The mean square frequency is 19.43 THz², which corresponds to a Debye temperature of (h/k)·√(5⟨ν²⟩/3) = 273 K.

| T (K) | Free energy (meV) | Energy (meV) | Entropy (k) | Cv (k) | Cv (J/(g K)) |
| --- | --- | --- | --- | --- | --- |
| 0 | 25.43 | 25.43 | 0.0000 | 0.0000 | 0.0000 |
| 30 | 25.30 | 25.79 | 0.1884 | 0.4657 | 0.0392 |
| 40 | 25.07 | 26.33 | 0.3668 | 0.7936 | 0.0667 |
| 50 | 24.66 | 27.16 | 0.5792 | 1.1180 | 0.0940 |
| 75 | 22.79 | 30.31 | 1.1636 | 1.7631 | 0.1482 |
| 100 | 19.66 | 34.58 | 1.7308 | 2.1660 | 0.1821 |
| 125 | 15.37 | 39.53 | 2.2428 | 2.4123 | 0.2028 |
| 150 | 10.04 | 44.91 | 2.6974 | 2.5682 | 0.2159 |
| 200 | −3.29 | 56.40 | 3.4631 | 2.7423 | 0.2306 |
| 250 | −19.60 | 68.42 | 4.0855 | 2.8302 | 0.2380 |
| 300 | −38.35 | 80.73 | 4.6063 | 2.8802 | 0.2422 |
| 350 | −59.18 | 93.21 | 5.0528 | 2.9111 | 0.2448 |
| 400 | −81.81 | 105.80 | 5.4430 | 2.9315 | 0.2465 |
| 450 | −106.02 | 118.47 | 5.7891 | 2.9457 | 0.2477 |
| 500 | −131.65 | 131.18 | 6.1000 | 2.9558 | 0.2485 |
| 600 | −186.61 | 156.71 | 6.6402 | 2.9692 | 0.2496 |
| 700 | −245.86 | 182.34 | 7.0986 | 2.9773 | 0.2503 |
| 800 | −308.78 | 208.02 | 7.4965 | 2.9826 | 0.2508 |
| 900 | −374.92 | 233.74 | 7.8480 | 2.9862 | 0.2511 |
| 1000 | −443.93 | 259.48 | 8.1628 | 2.9888 | 0.2513 |

#### Stiffness

The cell was strained by ±0.6% in each of the six Voigt directions, with shears as engineering strains, and its atoms were relaxed each time. x, y and z are the Cartesian axes in which the conventional cell's unit vectors are a = (1.000, 0.000, 0.000), b = (0.000, 1.000, 0.000), c = (0.000, 0.000, 1.000). Stresses are in GPa, and positive in tension.

| Strain | xx | yy | zz | yz | xz | xy | Energy (meV/atom) | Largest shift (Å) |
| --- | --- | --- | --- | --- | --- | --- | --- | --- |
| +xx | 0.761 | 0.264 | 0.263 | 0.000 | 0.000 | 0.000 | 0.309 | 0.005 |
| −xx | −0.782 | −0.267 | −0.270 | 0.000 | 0.001 | 0.000 | 0.314 | 0.005 |
| +yy | 0.263 | 0.848 | 0.306 | −0.001 | 0.000 | 0.000 | 0.347 | 0.003 |
| −yy | −0.264 | −0.898 | −0.310 | 0.001 | 0.000 | 0.000 | 0.360 | 0.004 |
| +zz | 0.262 | 0.303 | 0.548 | 0.000 | −0.001 | 0.000 | 0.223 | 0.006 |
| −zz | −0.269 | −0.313 | −0.538 | 0.000 | 0.002 | 0.000 | 0.219 | 0.008 |
| +yz | 0.001 | −0.006 | −0.003 | 0.197 | 0.000 | −0.002 | 0.079 | 0.006 |
| −yz | 0.001 | −0.005 | −0.003 | −0.197 | 0.000 | 0.002 | 0.079 | 0.006 |
| +xz | −0.006 | 0.000 | −0.006 | 0.000 | 0.289 | 0.000 | 0.117 | 0.010 |
| −xz | −0.005 | −0.001 | −0.003 | 0.000 | −0.289 | 0.000 | 0.117 | 0.010 |
| +xy | −0.003 | −0.003 | −0.003 | −0.002 | 0.000 | 0.233 | 0.095 | 0.003 |
| −xy | −0.002 | −0.002 | −0.003 | 0.002 | 0.000 | −0.233 | 0.094 | 0.003 |

Each column of the stiffness is the difference between two such stresses over 0.012. So C₁₁ = (0.761 − (−0.782))/0.012 = 128.6 GPa. Making the matrix symmetric and giving it the relaxed structure's symmetry changes no entry by more than 0.2 GPa.

| C (GPa) | xx | yy | zz | yz | xz | xy |
| --- | --- | --- | --- | --- | --- | --- |
| xx | 128.6 | 44.1 | 44.3 | 0.0 | −0.1 | 0.0 |
| yy | 44.1 | 145.5 | 51.4 | −0.1 | 0.1 | −0.1 |
| zz | 44.3 | 51.4 | 90.5 | 0.0 | −0.3 | 0.0 |
| yz | 0.0 | −0.1 | 0.0 | 32.8 | 0.0 | −0.4 |
| xz | −0.1 | 0.1 | −0.3 | 0.0 | 48.1 | −0.1 |
| xy | 0.0 | −0.1 | 0.0 | −0.4 | −0.1 | 38.8 |

Its least eigenvalue is 32.8 GPa, so it resists every strain. Its inverse is the compliance S, and one over the sum of S's upper left nine entries is the static bulk modulus under even pressure, 68.9 GPa.

#### Grüneisen parameters

The force constants were calculated again in each of the twelve strained cells. A mode with eigenvector e and angular frequency ω then has γᵢ = −⟨e|∂D/∂εᵢ|e⟩/(2ω²) = −∂ln ω/∂εᵢ, where D is the dynamical matrix, and its volume parameter is the mean of γ along x, y and z. The optical modes at Γ are these. Modes within 0.005 THz share their mean. No separate long-range electric term is added to the phonons, so the splitting of longitudinal from transverse optical modes is missing at Γ and rough near it.

| Mode | THz | Mostly | γ xx | γ yy | γ zz | γ volume |
| --- | --- | --- | --- | --- | --- | --- |
| 4 | 1.36 | U 54% | −0.60 | 5.90 | −8.40 | −1.03 |
| 5 | 1.44 | U 44% | 3.19 | 0.49 | 2.35 | 2.01 |
| 6 | 1.49 | U 46% | −0.17 | 3.23 | 2.01 | 1.69 |
| 7 | 1.62 | U 80% | 4.12 | 2.96 | −4.20 | 0.96 |
| 8 | 1.64 | Se 40% | −1.26 | 4.39 | 2.05 | 1.73 |
| 9 | 1.67 | U 48% | 2.04 | 1.11 | −0.72 | 0.81 |
| 10 | 1.70 | Yb 42% | 1.90 | 2.02 | −1.24 | 0.89 |
| 11 | 1.71 | Yb 76% | 1.30 | 1.58 | −0.25 | 0.88 |
| 12 | 1.79 | U 49% | −0.12 | 2.43 | 2.11 | 1.48 |
| 13 | 1.81 | U 39% | 1.20 | 1.46 | 0.84 | 1.17 |
| 14 | 1.82 | Yb 41% | 1.82 | 1.92 | 1.40 | 1.71 |
| 15 | 1.86 | U 86% | 0.77 | 1.12 | 2.22 | 1.37 |
| 16 | 1.90 | Yb 41% | 0.07 | 2.72 | 2.48 | 1.76 |
| 17 | 1.98 | U 43% | 0.10 | 2.63 | −0.38 | 0.78 |
| 18 | 2.04 | Yb 88% | −0.09 | 2.85 | 3.05 | 1.94 |
| 19 | 2.09 | Yb 59% | −1.17 | 3.23 | −3.08 | −0.34 |
| 20 | 2.18 | Se 39% | 0.75 | 0.25 | 1.67 | 0.89 |
| 21 | 2.28 | Se 50% | −0.60 | 3.76 | 1.44 | 1.53 |
| 22 | 2.46 | Se 70% | 1.80 | 2.19 | 1.40 | 1.79 |
| 23 | 2.59 | Se 57% | 2.74 | 1.71 | 2.19 | 2.21 |
| 24 | 2.61 | Yb 61% | 0.23 | 1.15 | 0.98 | 0.79 |
| 25 | 2.62 | U 68% | 0.23 | 1.15 | 0.98 | 0.79 |
| 26 | 2.72 | Se 58% | 0.52 | 1.50 | 0.46 | 0.83 |
| 27 | 2.77 | Se 54% | 1.32 | 2.05 | 1.62 | 1.66 |
| 28 | 2.81 | Yb 53% | 2.10 | 0.19 | −0.06 | 0.74 |
| 29 | 2.88 | Se 34% | 2.31 | 1.47 | 0.80 | 1.52 |
| 30 | 2.91 | U 31% | 1.57 | 0.15 | 0.12 | 0.61 |
| 31 | 2.95 | Yb 43% | 2.05 | 1.09 | 0.45 | 1.20 |
| 32 | 2.95 | Se 58% | 0.89 | 1.25 | 0.57 | 0.90 |
| 33 | 3.05 | Se 92% | 0.46 | 1.52 | 1.14 | 1.04 |
| 34 | 3.12 | Se 60% | 1.64 | 1.24 | 1.85 | 1.58 |
| 35 | 3.16 | Se 92% | 0.54 | 2.17 | 1.60 | 1.44 |
| 36 | 3.19 | Se 62% | 0.30 | 2.10 | 0.21 | 0.87 |
| 37 | 3.21 | Se 92% | 0.51 | 2.47 | 1.12 | 1.36 |
| 38 | 3.24 | Se 81% | 0.47 | 1.70 | 0.11 | 0.76 |
| 39 | 3.32 | Se 91% | 0.08 | 1.91 | 0.43 | 0.81 |
| 40 | 3.33 | Se 90% | 0.44 | 2.21 | 1.48 | 1.38 |
| 41 | 3.40 | Se 80% | 0.67 | 1.75 | 0.17 | 0.87 |
| 42 | 3.43 | Se 88% | 0.37 | 2.36 | 0.54 | 1.09 |
| 43 | 3.44 | Se 89% | 0.55 | 2.45 | 0.79 | 1.26 |
| 44 | 3.46 | Se 89% | 0.77 | 2.85 | 1.39 | 1.67 |
| 45 | 3.64 | Se 87% | 0.66 | 0.89 | 1.15 | 0.90 |
| 46 | 3.65 | Se 66% | 1.60 | 1.90 | 1.71 | 1.74 |
| 47 | 3.66 | Se 92% | 0.23 | 2.58 | 0.48 | 1.09 |
| 48 | 3.71 | Se 72% | 1.88 | 2.04 | 1.78 | 1.90 |
| 49 | 3.74 | Se 67% | 1.02 | 1.81 | 0.79 | 1.21 |
| 50 | 3.75 | Se 89% | 1.02 | 1.81 | 0.79 | 1.21 |
| 51 | 3.78 | Se 89% | 1.89 | 1.49 | 1.55 | 1.65 |
| 52 | 3.78 | Se 85% | 1.89 | 1.49 | 1.55 | 1.65 |
| 53 | 3.82 | Se 90% | 0.90 | 2.18 | 0.83 | 1.30 |
| 54 | 3.84 | Se 78% | 0.83 | 0.98 | 1.17 | 0.99 |
| 55 | 3.87 | Se 88% | 3.02 | 1.48 | 2.12 | 2.21 |
| 56 | 3.89 | Se 77% | 1.82 | 0.99 | 1.04 | 1.28 |
| 57 | 3.92 | Se 70% | 2.46 | 1.89 | 0.61 | 1.65 |
| 58 | 3.97 | Se 81% | 2.56 | 2.17 | 1.13 | 1.95 |
| 59 | 4.03 | Se 85% | 2.26 | 1.93 | 1.35 | 1.85 |
| 60 | 4.04 | Se 89% | 2.26 | 1.93 | 1.35 | 1.85 |
| 61 | 4.05 | Se 86% | 0.60 | 4.95 | 0.26 | 1.94 |
| 62 | 4.08 | Se 75% | 0.72 | 0.90 | 1.28 | 0.97 |
| 63 | 4.12 | Se 86% | 1.81 | 2.96 | 1.34 | 2.04 |
| 64 | 4.12 | Se 90% | 1.81 | 2.96 | 1.34 | 2.04 |
| 65 | 4.16 | Se 83% | 2.83 | 1.79 | 1.63 | 2.08 |
| 66 | 4.21 | Se 88% | 2.75 | 1.68 | 2.52 | 2.31 |
| 67 | 4.23 | Se 84% | 1.61 | 1.72 | 1.22 | 1.52 |
| 68 | 4.25 | Se 81% | 2.24 | 1.14 | 0.74 | 1.37 |
| 69 | 4.30 | Se 81% | 2.43 | 1.10 | 1.94 | 1.82 |
| 70 | 4.30 | Se 87% | 2.24 | 1.60 | 1.77 | 1.87 |
| 71 | 4.42 | Se 78% | 1.49 | 1.88 | 1.24 | 1.54 |
| 72 | 4.45 | Se 93% | 1.89 | 2.49 | 0.65 | 1.68 |
| 73 | 4.48 | Se 97% | 2.98 | 1.24 | 2.60 | 2.27 |
| 74 | 4.50 | Se 93% | 2.34 | 2.18 | 1.51 | 2.01 |
| 75 | 4.58 | Se 87% | 2.32 | 1.95 | 1.75 | 2.01 |
| 76 | 4.65 | Se 96% | 2.42 | 1.64 | 1.08 | 1.71 |
| 77 | 4.67 | Se 87% | 2.18 | 1.09 | 1.62 | 1.63 |
| 78 | 4.70 | Se 89% | 2.27 | 1.22 | 1.25 | 1.58 |
| 79 | 4.70 | Se 90% | 2.27 | 1.22 | 1.25 | 1.58 |
| 80 | 4.72 | Se 89% | 1.71 | 1.56 | 0.71 | 1.32 |
| 81 | 4.77 | Se 94% | 2.27 | 1.19 | 2.36 | 1.94 |
| 82 | 4.79 | Se 88% | 2.39 | 0.88 | 1.27 | 1.51 |
| 83 | 4.86 | Se 91% | 1.36 | 1.21 | 0.68 | 1.08 |
| 84 | 4.94 | Se 93% | 1.97 | 1.42 | 1.55 | 1.64 |
| 85 | 4.98 | Se 76% | 1.41 | 0.85 | 0.35 | 0.87 |
| 86 | 5.01 | Se 78% | 1.32 | 1.31 | 0.65 | 1.09 |
| 87 | 5.03 | Se 75% | 1.36 | 1.51 | 0.30 | 1.06 |
| 88 | 5.06 | Se 79% | 1.33 | 0.88 | 0.51 | 0.91 |
| 89 | 5.10 | Se 75% | 1.30 | 1.44 | 0.89 | 1.21 |
| 90 | 5.11 | Se 76% | 1.30 | 1.44 | 0.89 | 1.21 |
| 91 | 5.32 | Se 88% | 0.83 | 1.28 | 0.42 | 0.84 |
| 92 | 5.44 | Se 88% | 1.13 | 1.45 | 0.67 | 1.09 |
| 93 | 5.58 | Se 55% | 3.10 | 1.84 | 2.26 | 2.40 |
| 94 | 5.58 | Se 54% | 3.10 | 1.84 | 2.26 | 2.40 |
| 95 | 5.64 | Se 87% | 1.25 | 3.51 | 1.59 | 2.12 |
| 96 | 5.65 | Se 55% | 3.00 | 1.82 | 2.22 | 2.35 |
| 97 | 5.70 | Se 84% | 1.35 | 3.47 | 1.53 | 2.12 |
| 98 | 5.80 | Cr 64% | 3.86 | 0.35 | 2.65 | 2.29 |
| 99 | 5.82 | Cr 54% | 3.32 | 1.06 | 2.50 | 2.29 |
| 100 | 5.83 | Se 86% | 1.24 | 3.24 | 1.50 | 1.99 |
| 101 | 5.86 | Cr 58% | 3.53 | 0.50 | 2.31 | 2.12 |
| 102 | 5.89 | Cr 62% | 3.23 | 0.81 | 2.45 | 2.16 |
| 103 | 5.90 | Cr 61% | 3.45 | 0.63 | 2.39 | 2.15 |
| 104 | 5.90 | Cr 59% | 3.58 | 0.58 | 2.57 | 2.24 |
| 105 | 5.92 | Cr 60% | 3.68 | 0.49 | 2.61 | 2.26 |
| 106 | 5.99 | Cr 75% | 3.31 | 0.04 | 2.25 | 1.87 |
| 107 | 6.01 | Cr 73% | 3.66 | 0.25 | 2.24 | 2.05 |
| 108 | 6.05 | Cr 65% | 3.48 | 0.49 | 2.50 | 2.15 |
| 109 | 6.08 | Cr 73% | 2.72 | 0.65 | 2.05 | 1.81 |
| 110 | 6.13 | Cr 66% | 3.24 | 0.64 | 2.16 | 2.01 |
| 111 | 6.18 | Cr 72% | 3.10 | −0.05 | 2.09 | 1.71 |
| 112 | 6.28 | Cr 74% | 2.20 | 0.84 | 1.77 | 1.61 |
| 113 | 6.91 | Cr 86% | 0.26 | 4.13 | 1.23 | 1.87 |
| 114 | 7.14 | Cr 87% | 0.57 | 3.63 | 1.09 | 1.77 |
| 115 | 7.18 | Cr 87% | 0.38 | 3.88 | 1.41 | 1.89 |
| 116 | 7.41 | Cr 84% | 0.61 | 3.30 | 1.06 | 1.66 |
| 117 | 7.60 | Cr 58% | 0.50 | 5.31 | 1.48 | 2.43 |
| 118 | 7.64 | Cr 59% | 0.54 | 5.29 | 1.44 | 2.43 |
| 119 | 7.75 | Cr 59% | 0.52 | 4.96 | 1.61 | 2.36 |
| 120 | 7.77 | Cr 59% | 0.59 | 4.98 | 1.55 | 2.38 |

Over the whole mesh, with the branches numbered by frequency at each wave vector:

| Branch | Range (THz) | Mean γ | Its standard deviation | Heat capacity at 300 K (k) | Mostly |
| --- | --- | --- | --- | --- | --- |
| 1 | 0.23 to 1.39 | 0.65 | 0.67 | 0.998 | Se 40% |
| 2 | 0.28 to 1.45 | 1.07 | 0.71 | 0.997 | Se 39% |
| 3 | 0.47 to 1.47 | 0.39 | 0.89 | 0.997 | U 42% |
| 4 | 1.11 to 1.51 | 0.64 | 0.78 | 0.996 | U 44% |
| 5 | 1.20 to 1.58 | 0.87 | 0.64 | 0.995 | U 48% |
| 6 | 1.41 to 1.63 | 0.73 | 0.52 | 0.995 | U 46% |
| 7 | 1.49 to 1.65 | 1.01 | 0.36 | 0.995 | U 51% |
| 8 | 1.57 to 1.67 | 1.05 | 0.30 | 0.994 | U 43% |
| 9 | 1.61 to 1.74 | 1.09 | 0.25 | 0.994 | U 39% |
| 10 | 1.65 to 1.76 | 1.08 | 0.28 | 0.994 | Yb 40% |
| 11 | 1.66 to 1.82 | 1.14 | 0.18 | 0.994 | Yb 42% |
| 12 | 1.68 to 1.86 | 1.14 | 0.24 | 0.993 | Yb 44% |
| 13 | 1.73 to 2.01 | 1.14 | 0.30 | 0.993 | U 46% |
| 14 | 1.78 to 2.08 | 1.14 | 0.27 | 0.993 | U 48% |
| 15 | 1.80 to 2.14 | 1.23 | 0.30 | 0.992 | U 48% |
| 16 | 1.85 to 2.16 | 1.36 | 0.27 | 0.992 | U 41% |
| 17 | 1.90 to 2.20 | 1.37 | 0.31 | 0.991 | Yb 49% |
| 18 | 1.97 to 2.25 | 1.30 | 0.40 | 0.991 | Yb 53% |
| 19 | 2.02 to 2.27 | 1.29 | 0.39 | 0.990 | Yb 52% |
| 20 | 2.15 to 2.41 | 1.07 | 0.18 | 0.989 | Yb 43% |
| 21 | 2.26 to 2.63 | 0.99 | 0.41 | 0.988 | U 32% |
| 22 | 2.28 to 2.73 | 1.19 | 0.43 | 0.987 | Se 40% |
| 23 | 2.34 to 2.73 | 1.11 | 0.50 | 0.986 | Se 40% |
| 24 | 2.40 to 2.78 | 1.22 | 0.39 | 0.986 | Se 45% |
| 25 | 2.43 to 2.88 | 1.34 | 0.39 | 0.985 | Se 52% |
| 26 | 2.46 to 2.94 | 1.22 | 0.28 | 0.984 | Se 53% |
| 27 | 2.53 to 2.95 | 1.24 | 0.32 | 0.984 | Se 56% |
| 28 | 2.60 to 2.98 | 1.25 | 0.23 | 0.983 | Se 58% |
| 29 | 2.73 to 3.02 | 1.29 | 0.24 | 0.982 | Se 61% |
| 30 | 2.80 to 3.07 | 1.26 | 0.25 | 0.982 | Se 65% |
| 31 | 2.88 to 3.09 | 1.20 | 0.22 | 0.981 | Se 67% |
| 32 | 2.97 to 3.14 | 1.31 | 0.24 | 0.981 | Se 69% |
| 33 | 3.00 to 3.17 | 1.24 | 0.24 | 0.980 | Se 72% |
| 34 | 3.06 to 3.20 | 1.28 | 0.24 | 0.980 | Se 74% |
| 35 | 3.10 to 3.26 | 1.27 | 0.19 | 0.979 | Se 73% |
| 36 | 3.13 to 3.30 | 1.34 | 0.22 | 0.978 | Se 75% |
| 37 | 3.17 to 3.32 | 1.32 | 0.15 | 0.978 | Se 77% |
| 38 | 3.23 to 3.37 | 1.34 | 0.20 | 0.977 | Se 76% |
| 39 | 3.27 to 3.43 | 1.34 | 0.20 | 0.977 | Se 76% |
| 40 | 3.29 to 3.44 | 1.41 | 0.21 | 0.976 | Se 78% |
| 41 | 3.33 to 3.49 | 1.41 | 0.20 | 0.976 | Se 78% |
| 42 | 3.36 to 3.52 | 1.49 | 0.15 | 0.975 | Se 78% |
| 43 | 3.39 to 3.55 | 1.42 | 0.14 | 0.975 | Se 80% |
| 44 | 3.45 to 3.59 | 1.43 | 0.23 | 0.974 | Se 79% |
| 45 | 3.46 to 3.63 | 1.49 | 0.20 | 0.974 | Se 80% |
| 46 | 3.49 to 3.67 | 1.39 | 0.14 | 0.973 | Se 81% |
| 47 | 3.53 to 3.72 | 1.34 | 0.16 | 0.972 | Se 82% |
| 48 | 3.57 to 3.75 | 1.38 | 0.17 | 0.972 | Se 82% |
| 49 | 3.59 to 3.77 | 1.37 | 0.19 | 0.971 | Se 80% |
| 50 | 3.64 to 3.79 | 1.41 | 0.18 | 0.971 | Se 79% |
| 51 | 3.65 to 3.84 | 1.49 | 0.19 | 0.970 | Se 78% |
| 52 | 3.71 to 3.86 | 1.41 | 0.16 | 0.970 | Se 78% |
| 53 | 3.77 to 3.90 | 1.37 | 0.18 | 0.969 | Se 77% |
| 54 | 3.81 to 3.93 | 1.44 | 0.22 | 0.969 | Se 79% |
| 55 | 3.82 to 3.98 | 1.47 | 0.22 | 0.968 | Se 78% |
| 56 | 3.83 to 4.03 | 1.54 | 0.27 | 0.968 | Se 80% |
| 57 | 3.84 to 4.06 | 1.63 | 0.21 | 0.967 | Se 79% |
| 58 | 3.92 to 4.08 | 1.68 | 0.16 | 0.966 | Se 80% |
| 59 | 3.95 to 4.10 | 1.67 | 0.20 | 0.966 | Se 81% |
| 60 | 4.00 to 4.14 | 1.64 | 0.16 | 0.965 | Se 81% |
| 61 | 4.04 to 4.19 | 1.63 | 0.16 | 0.965 | Se 81% |
| 62 | 4.06 to 4.21 | 1.66 | 0.18 | 0.964 | Se 81% |
| 63 | 4.07 to 4.23 | 1.71 | 0.19 | 0.964 | Se 82% |
| 64 | 4.10 to 4.27 | 1.72 | 0.21 | 0.963 | Se 83% |
| 65 | 4.14 to 4.30 | 1.71 | 0.20 | 0.963 | Se 83% |
| 66 | 4.18 to 4.34 | 1.74 | 0.24 | 0.962 | Se 84% |
| 67 | 4.23 to 4.37 | 1.77 | 0.21 | 0.962 | Se 85% |
| 68 | 4.26 to 4.38 | 1.77 | 0.21 | 0.961 | Se 85% |
| 69 | 4.28 to 4.40 | 1.77 | 0.19 | 0.960 | Se 86% |
| 70 | 4.33 to 4.43 | 1.80 | 0.22 | 0.960 | Se 86% |
| 71 | 4.37 to 4.46 | 1.75 | 0.19 | 0.959 | Se 87% |
| 72 | 4.41 to 4.50 | 1.71 | 0.20 | 0.959 | Se 87% |
| 73 | 4.42 to 4.51 | 1.78 | 0.22 | 0.958 | Se 89% |
| 74 | 4.46 to 4.55 | 1.78 | 0.15 | 0.958 | Se 88% |
| 75 | 4.48 to 4.60 | 1.76 | 0.17 | 0.957 | Se 88% |
| 76 | 4.52 to 4.64 | 1.73 | 0.15 | 0.957 | Se 88% |
| 77 | 4.55 to 4.66 | 1.76 | 0.16 | 0.956 | Se 88% |
| 78 | 4.57 to 4.69 | 1.70 | 0.15 | 0.956 | Se 89% |
| 79 | 4.60 to 4.70 | 1.64 | 0.15 | 0.955 | Se 88% |
| 80 | 4.62 to 4.73 | 1.63 | 0.17 | 0.955 | Se 89% |
| 81 | 4.67 to 4.80 | 1.62 | 0.19 | 0.954 | Se 88% |
| 82 | 4.68 to 4.83 | 1.63 | 0.16 | 0.953 | Se 88% |
| 83 | 4.72 to 4.86 | 1.47 | 0.22 | 0.952 | Se 88% |
| 84 | 4.77 to 4.93 | 1.50 | 0.17 | 0.952 | Se 88% |
| 85 | 4.81 to 5.01 | 1.24 | 0.22 | 0.950 | Se 82% |
| 86 | 4.82 to 5.05 | 1.23 | 0.21 | 0.949 | Se 83% |
| 87 | 4.85 to 5.06 | 1.23 | 0.19 | 0.949 | Se 82% |
| 88 | 4.90 to 5.10 | 1.23 | 0.16 | 0.948 | Se 83% |
| 89 | 5.08 to 5.20 | 1.32 | 0.13 | 0.946 | Se 84% |
| 90 | 5.11 to 5.24 | 1.28 | 0.11 | 0.945 | Se 84% |
| 91 | 5.16 to 5.31 | 1.20 | 0.16 | 0.943 | Se 86% |
| 92 | 5.20 to 5.43 | 1.28 | 0.11 | 0.942 | Se 86% |
| 93 | 5.26 to 5.59 | 1.76 | 0.30 | 0.940 | Se 87% |
| 94 | 5.29 to 5.62 | 1.73 | 0.33 | 0.939 | Se 87% |
| 95 | 5.34 to 5.69 | 1.81 | 0.28 | 0.938 | Se 82% |
| 96 | 5.40 to 5.73 | 1.83 | 0.34 | 0.936 | Se 74% |
| 97 | 5.61 to 5.77 | 2.28 | 0.11 | 0.933 | Cr 62% |
| 98 | 5.63 to 5.79 | 2.28 | 0.10 | 0.932 | Cr 64% |
| 99 | 5.74 to 5.83 | 2.24 | 0.06 | 0.932 | Cr 64% |
| 100 | 5.76 to 5.85 | 2.18 | 0.09 | 0.931 | Cr 62% |
| 101 | 5.79 to 5.88 | 2.19 | 0.08 | 0.930 | Cr 63% |
| 102 | 5.81 to 5.91 | 2.17 | 0.08 | 0.930 | Cr 62% |
| 103 | 5.83 to 5.92 | 2.14 | 0.09 | 0.929 | Cr 62% |
| 104 | 5.85 to 5.96 | 2.11 | 0.07 | 0.929 | Cr 61% |
| 105 | 5.93 to 6.03 | 2.12 | 0.07 | 0.928 | Cr 65% |
| 106 | 5.94 to 6.05 | 2.06 | 0.09 | 0.927 | Cr 66% |
| 107 | 5.98 to 6.10 | 1.97 | 0.09 | 0.926 | Cr 69% |
| 108 | 6.00 to 6.13 | 1.96 | 0.08 | 0.925 | Cr 68% |
| 109 | 6.03 to 6.15 | 1.96 | 0.07 | 0.924 | Cr 68% |
| 110 | 6.07 to 6.21 | 1.91 | 0.14 | 0.924 | Cr 67% |
| 111 | 6.08 to 6.32 | 1.83 | 0.16 | 0.923 | Cr 66% |
| 112 | 6.09 to 6.39 | 1.73 | 0.19 | 0.921 | Cr 65% |
| 113 | 6.92 to 7.28 | 2.05 | 0.14 | 0.899 | Cr 76% |
| 114 | 7.05 to 7.36 | 2.02 | 0.16 | 0.896 | Cr 77% |
| 115 | 7.19 to 7.40 | 2.06 | 0.17 | 0.893 | Cr 77% |
| 116 | 7.28 to 7.48 | 1.99 | 0.24 | 0.891 | Cr 76% |
| 117 | 7.47 to 7.60 | 2.33 | 0.14 | 0.887 | Cr 63% |
| 118 | 7.51 to 7.64 | 2.33 | 0.13 | 0.886 | Cr 63% |
| 119 | 7.59 to 7.75 | 2.33 | 0.03 | 0.883 | Cr 61% |
| 120 | 7.63 to 7.77 | 2.32 | 0.05 | 0.882 | Cr 62% |

#### Expansion to first order

Warming at a fixed cell builds up a thermal pressure, positive in compression, whose slope with temperature is Σ c·γᵢ/V over the modes, where c is a mode's heat capacity. Letting the cell yield turns that into α = S·Σ c·γ/V. At 300 K, Cv = 2.8802 k per atom and V = 21.548 Å³ per atom, so Cv/V = 1.8454 MPa/K.

| Direction | γ, weighted by heat capacity | Thermal pressure's slope (MPa/K) | α (10⁻⁶/K) |
| --- | --- | --- | --- |
| xx | 1.570 | 2.898 | 14.57 |
| yy | 1.876 | 3.462 | 17.30 |
| zz | 1.121 | 2.068 | 5.90 |
| yz | −0.013 | −0.025 | −0.66 |
| xz | −0.009 | −0.017 | −0.32 |
| xy | −0.006 | −0.011 | −0.25 |

The first three add up to a volume coefficient of 37.8×10⁻⁶/K, and the shears are engineering strains. The tensor's principal values are 5.9, 14.6, 17.3×10⁻⁶/K. Zero-point motion alone swells the static cell by 0.43% in volume. The heat capacity at constant pressure adds T·V·α·C·α, which is 0.0535 k per atom at 300 K.

| T (K) | γ = αBV/Cv | α along a (10⁻⁶/K) | along b | along c | α volume | Volume over the static one (%) | Cp (J/(K mol of atoms)) |
| --- | --- | --- | --- | --- | --- | --- | --- |
| 30 | 0.912 | 1.69 | 4.44 | −2.17 | 3.95 | 0.436 | 3.873 |
| 40 | 1.055 | 3.08 | 6.55 | −1.84 | 7.79 | 0.442 | 6.602 |
| 50 | 1.149 | 4.68 | 8.35 | −1.07 | 11.96 | 0.452 | 9.306 |
| 75 | 1.276 | 8.24 | 11.56 | 1.13 | 20.93 | 0.494 | 14.697 |
| 100 | 1.332 | 10.55 | 13.53 | 2.77 | 26.85 | 0.554 | 18.088 |
| 125 | 1.362 | 11.96 | 14.78 | 3.82 | 30.56 | 0.626 | 20.182 |
| 150 | 1.379 | 12.85 | 15.59 | 4.51 | 32.94 | 0.706 | 21.525 |
| 200 | 1.396 | 13.82 | 16.53 | 5.28 | 35.63 | 0.878 | 23.066 |
| 250 | 1.405 | 14.30 | 17.01 | 5.68 | 36.99 | 1.060 | 23.889 |
| 300 | 1.409 | 14.57 | 17.30 | 5.90 | 37.77 | 1.247 | 24.393 |
| 350 | 1.412 | 14.74 | 17.47 | 6.04 | 38.25 | 1.437 | 24.736 |
| 400 | 1.414 | 14.85 | 17.59 | 6.13 | 38.57 | 1.629 | 24.992 |
| 450 | 1.415 | 14.93 | 17.67 | 6.20 | 38.79 | 1.823 | 25.194 |
| 500 | 1.416 | 14.99 | 17.73 | 6.24 | 38.95 | 2.017 | 25.363 |
| 600 | 1.417 | 15.06 | 17.80 | 6.30 | 39.16 | 2.408 | 25.641 |
| 700 | 1.418 | 15.10 | 17.85 | 6.34 | 39.29 | 2.800 | 25.874 |
| 800 | 1.419 | 15.13 | 17.88 | 6.36 | 39.37 | 3.194 | 26.083 |
| 900 | 1.419 | 15.15 | 17.90 | 6.38 | 39.43 | 3.588 | 26.278 |
| 1000 | 1.419 | 15.16 | 17.92 | 6.39 | 39.47 | 3.982 | 26.464 |

Under 30 K the mesh is too coarse for the few modes that count.

#### The quasi-harmonic approximation over volume

At each of these volumes the cell's shape and the atoms were relaxed in the static potential, and the phonons were calculated again. Energies are in meV per atom, the static one being measured from the static minimum.

| Change (%) | Volume (Å³/atom) | Static energy | Static pressure (GPa) | Lowest mode (THz) | Mean (THz) | Phonons' free energy at 0 K | 300 K | 600 K | 900 K | In the fit |
| --- | --- | --- | --- | --- | --- | --- | --- | --- | --- | --- |
| 0.0 | 21.548 | 0.00 | 0.000 | 0.23 | 4.100 | 25.43 | −38.35 | −186.61 | −374.92 | yes |
| 1.0 | 21.763 | 0.46 | −0.676 | 0.23 | 4.031 | 25.01 | −39.62 | −189.07 | −378.58 | yes |
| 2.0 | 21.979 | 1.80 | −1.307 | 0.23 | 3.964 | 24.59 | −40.93 | −191.61 | −382.37 | yes |
| 3.5 | 22.302 | 5.35 | −2.204 | 0.23 | 3.862 | 23.96 | −42.97 | −195.57 | −388.28 | yes |
| 5.0 | 22.625 | 10.66 | −3.051 | 0.23 | 3.765 | 23.36 | −44.96 | −199.44 | −394.05 | yes |
| 7.0 | 23.056 | 20.30 | −4.108 | 0.22 | 3.646 | 22.62 | −47.49 | −204.38 | −401.43 | yes |
| 9.5 | 23.595 | 36.16 | −5.297 | 0.22 | 3.501 | 21.72 | −50.74 | −210.73 | −410.92 | yes |

The scan's 2 volumes below the static one aren't shown, and the fit uses 1 of them.

Modes that are imaginary or under 0.1 THz are left out of the sums, and take their entropy with them. So the fit uses the longest run of volumes round the static one in which a real lowest mode keeps a third of its frequency, the share that is left out changes by under 0.05%, the cell relaxed, and the results lie on smooth curves.

The static energy is fitted by a third-order Birch–Murnaghan curve, which gives the calculated pressures within 0.02 GPa, and the phonons' free energy by a parabola, which misses it at 300 K by at most 0.129 meV per atom. Their sum F is least at the equilibrium volume. There B = V·∂²F/∂V², α = (∂s/∂V)/B with s the entropy, and Cp = Cv + T·V·B·α².

| T (K) | Volume (Å³/atom) | B (GPa) | α volume (10⁻⁶/K) | The same to first order | Cp (J/(K mol of atoms)) |
| --- | --- | --- | --- | --- | --- |
| 0 | 21.6475 | 67.2 | 0.0 | 0.0 | 0.000 |
| 50 | 21.6532 | 67.1 | 15.1 | 12.0 | 9.417 |
| 75 | 21.6640 | 66.8 | 25.3 | 20.9 | 14.825 |
| 100 | 21.6798 | 66.5 | 31.9 | 26.8 | 18.211 |
| 125 | 21.6985 | 66.2 | 36.1 | 30.6 | 20.299 |
| 150 | 21.7188 | 66.0 | 38.9 | 32.9 | 21.637 |
| 200 | 21.7629 | 65.4 | 42.2 | 35.6 | 23.175 |
| 250 | 21.8099 | 64.8 | 44.1 | 37.0 | 24.003 |
| 300 | 21.8591 | 64.2 | 45.5 | 37.8 | 24.520 |
| 350 | 21.9094 | 63.6 | 46.5 | 38.3 | 24.881 |
| 400 | 21.9609 | 63.0 | 47.4 | 38.6 | 25.158 |
| 450 | 22.0135 | 62.4 | 48.1 | 38.8 | 25.386 |
| 500 | 22.0667 | 61.7 | 48.9 | 39.0 | 25.585 |
| 600 | 22.1764 | 60.5 | 50.2 | 39.2 | 25.937 |
| 700 | 22.2895 | 59.3 | 51.6 | 39.3 | 26.260 |
| 800 | 22.4066 | 58.0 | 53.0 | 39.4 | 26.577 |
| 900 | 22.5271 | 56.7 | 54.4 | 39.4 | 26.899 |
| 1000 | 22.6521 | 55.4 | 56.0 | 39.5 | 27.234 |

#### Error bars

The first-order calculation was repeated with a supercell of 160 atoms, a mesh of 6×6×4 and strains of ±1.0%. Its lowest mode is 0.35 THz. At 300 K the two runs give the following.

| Run | α along a (10⁻⁶/K) | along b | along c | α volume | γ = αBV/Cv | Static B (GPa) | Cp (J/(K mol of atoms)) | Entropy (J/(K mol of atoms)) |
| --- | --- | --- | --- | --- | --- | --- | --- | --- |
| Main | 14.57 | 17.30 | 5.90 | 37.77 | 1.41 | 68.86 | 24.39 | 38.30 |
| Repeated | 14.42 | 16.64 | 7.87 | 38.93 | 1.44 | 68.20 | 24.40 | 38.30 |

The fit over volume was repeated without an outer volume.

| Fit | B (GPa) | α volume (10⁻⁶/K) |
| --- | --- | --- |
| All volumes | 64.17 | 45.47 |
| Without the smallest | 64.56 | 46.82 |
| Without the largest | 63.63 | 45.50 |

| Value | Source | Arithmetic | Change |
| --- | --- | --- | --- |
| Volume expansion, first order (10⁻⁶/K) | supercell, mesh and strain | 38.93 − 37.77 | 1.16 |
| Volume expansion, first order (10⁻⁶/K) | the two theories | 45.47 − 37.77 | 7.70 |
| Volume expansion, quasi-harmonic over volume (10⁻⁶/K) | the two theories | 37.77 − 45.47 | −7.70 |
| Volume expansion, quasi-harmonic over volume (10⁻⁶/K) | the fit's range | 46.82 − 45.47 | 1.35 |
| Grüneisen parameter, αBV/Cv | supercell, mesh and strain | 1.44 − 1.41 | 0.03 |
| Grüneisen parameter, αBV/Cv | the two theories | 7.70 × 0.0373, which is BV/Cv in 10⁶ K | 0.29 |
| Cp (J/(K mol of atoms)) | supercell, mesh and strain | 24.40 − 24.39 | 0.01 |
| Cp (J/(K mol of atoms)) | the expansion's bar | 2 × 7.79/37.77 × 0.45, which is Cp − Cv | 0.19 |
| Vibrational entropy (J/(K mol of atoms)) | supercell, mesh and strain | 38.30 − 38.30 | 0.00 |
| Static bulk modulus (GPa) | supercell, mesh and strain | 68.20 − 68.86 | −0.66 |
| Bulk modulus, quasi-harmonic over volume (GPa) | the fit's range | 63.63 − 64.17 | −0.54 |

A value's bar is the root of the sum of the squares of its changes, and at least one in the last place that is printed.

### Ordering F2-2

The ordering (Amm2, 10 atoms) was taken from DFT and relaxed again in PET-OMat, since phonons need a structure at rest in the forces that are used. Its volume went from 21.423 to 21.509 Å³ per atom, a change of 0.4%, and the furthest that an atom moved within the cell was 0.050 Å. The conventional cell is then a = 9.313, b = 3.818 and c = 12.099 Å, with α = 90.0°, β = 90.0° and γ = 90.0°.

The force constants come from moving each of the 10 atoms of the primitive cell by ±0.02 Å along three axes, in a supercell of 260 atoms whose shortest repeat is 18.2 Å. On a mesh of 20×12×8 wave vectors, which avoids Γ, the frequencies reach 7.69 THz and average 4.12 THz. The lowest is 0.22 THz, so none is imaginary.

The mesh's modes are spread as follows, per atom of the crystal. Each mode is divided among the elements by their shares of its kinetic energy.

| Frequency (THz) | All | Cr | Se | Yb | U |
| --- | --- | --- | --- | --- | --- |
| 0.00 to 0.26 | 0.0003 | 0.0000 | 0.0001 | 0.0001 | 0.0001 |
| 0.26 to 0.51 | 0.0025 | 0.0003 | 0.0012 | 0.0004 | 0.0006 |
| 0.51 to 0.77 | 0.0062 | 0.0006 | 0.0028 | 0.0011 | 0.0016 |
| 0.77 to 1.03 | 0.0145 | 0.0013 | 0.0063 | 0.0028 | 0.0042 |
| 1.03 to 1.28 | 0.0326 | 0.0023 | 0.0123 | 0.0055 | 0.0125 |
| 1.28 to 1.54 | 0.0682 | 0.0031 | 0.0213 | 0.0128 | 0.0310 |
| 1.54 to 1.80 | 0.1616 | 0.0036 | 0.0385 | 0.0548 | 0.0646 |
| 1.80 to 2.05 | 0.1354 | 0.0031 | 0.0257 | 0.0545 | 0.0520 |
| 2.05 to 2.31 | 0.0879 | 0.0044 | 0.0198 | 0.0381 | 0.0257 |
| 2.31 to 2.56 | 0.0771 | 0.0070 | 0.0269 | 0.0201 | 0.0230 |
| 2.56 to 2.82 | 0.1003 | 0.0160 | 0.0501 | 0.0214 | 0.0127 |
| 2.82 to 3.08 | 0.1407 | 0.0208 | 0.0985 | 0.0134 | 0.0080 |
| 3.08 to 3.33 | 0.1314 | 0.0171 | 0.0979 | 0.0082 | 0.0082 |
| 3.33 to 3.59 | 0.1761 | 0.0192 | 0.1419 | 0.0084 | 0.0066 |
| 3.59 to 3.85 | 0.1802 | 0.0181 | 0.1434 | 0.0091 | 0.0095 |
| 3.85 to 4.10 | 0.1700 | 0.0171 | 0.1353 | 0.0105 | 0.0070 |
| 4.10 to 4.36 | 0.1922 | 0.0137 | 0.1599 | 0.0118 | 0.0069 |
| 4.36 to 4.62 | 0.2305 | 0.0142 | 0.2026 | 0.0071 | 0.0066 |
| 4.62 to 4.87 | 0.1792 | 0.0099 | 0.1582 | 0.0049 | 0.0062 |
| 4.87 to 5.13 | 0.1222 | 0.0076 | 0.1023 | 0.0050 | 0.0073 |
| 5.13 to 5.39 | 0.1137 | 0.0056 | 0.0971 | 0.0071 | 0.0040 |
| 5.39 to 5.64 | 0.0598 | 0.0058 | 0.0522 | 0.0013 | 0.0005 |
| 5.64 to 5.90 | 0.1385 | 0.0822 | 0.0557 | 0.0003 | 0.0004 |
| 5.90 to 6.16 | 0.2006 | 0.1353 | 0.0643 | 0.0006 | 0.0005 |
| 6.16 to 6.41 | 0.0765 | 0.0524 | 0.0234 | 0.0005 | 0.0002 |
| 6.41 to 6.67 | 0.0017 | 0.0011 | 0.0006 | 0.0000 | 0.0000 |
| 6.93 to 7.18 | 0.0305 | 0.0254 | 0.0051 | 0.0000 | 0.0000 |
| 7.18 to 7.44 | 0.0658 | 0.0496 | 0.0161 | 0.0000 | 0.0000 |
| 7.44 to 7.69 | 0.1036 | 0.0633 | 0.0403 | 0.0000 | 0.0000 |

#### Heat capacity and entropy

With x = hν/kT, a mode adds k·x²eˣ/(eˣ − 1)² to the heat capacity, k[x/(eˣ − 1) − ln(1 − e⁻ˣ)] to the entropy, and hν/2 + kT ln(1 − e⁻ˣ) to the free energy. These are averaged over the mesh, and given per atom. The mean square frequency is 19.59 THz², which corresponds to a Debye temperature of (h/k)·√(5⟨ν²⟩/3) = 274 K.

| T (K) | Free energy (meV) | Energy (meV) | Entropy (k) | Cv (k) | Cv (J/(g K)) |
| --- | --- | --- | --- | --- | --- |
| 0 | 25.53 | 25.53 | 0.0000 | 0.0000 | 0.0000 |
| 30 | 25.40 | 25.89 | 0.1874 | 0.4642 | 0.0390 |
| 40 | 25.17 | 26.42 | 0.3651 | 0.7904 | 0.0665 |
| 50 | 24.76 | 27.25 | 0.5766 | 1.1132 | 0.0936 |
| 75 | 22.90 | 30.39 | 1.1587 | 1.7572 | 0.1477 |
| 100 | 19.78 | 34.64 | 1.7243 | 2.1610 | 0.1817 |
| 125 | 15.51 | 39.59 | 2.2352 | 2.4084 | 0.2025 |
| 150 | 10.19 | 44.95 | 2.6892 | 2.5652 | 0.2157 |
| 200 | −3.10 | 56.43 | 3.4543 | 2.7403 | 0.2304 |
| 250 | −19.37 | 68.45 | 4.0763 | 2.8289 | 0.2379 |
| 300 | −38.08 | 80.76 | 4.5969 | 2.8793 | 0.2421 |
| 350 | −58.88 | 93.23 | 5.0433 | 2.9104 | 0.2447 |
| 400 | −81.46 | 105.82 | 5.4333 | 2.9310 | 0.2464 |
| 450 | −105.63 | 118.48 | 5.7794 | 2.9452 | 0.2476 |
| 500 | −131.22 | 131.20 | 6.0903 | 2.9555 | 0.2485 |
| 600 | −186.09 | 156.73 | 6.6305 | 2.9690 | 0.2496 |
| 700 | −245.26 | 182.35 | 7.0888 | 2.9771 | 0.2503 |
| 800 | −308.09 | 208.03 | 7.4867 | 2.9825 | 0.2508 |
| 900 | −374.15 | 233.75 | 7.8382 | 2.9861 | 0.2511 |
| 1000 | −443.08 | 259.49 | 8.1530 | 2.9888 | 0.2513 |

#### Stiffness

The cell was strained by ±0.6% in each of the six Voigt directions, with shears as engineering strains, and its atoms were relaxed each time. x, y and z are the Cartesian axes in which the conventional cell's unit vectors are a = (−1.000, 0.000, 0.000), b = (0.000, 1.000, 0.000), c = (0.000, 0.000, −1.000). Stresses are in GPa, and positive in tension.

| Strain | xx | yy | zz | yz | xz | xy | Energy (meV/atom) | Largest shift (Å) |
| --- | --- | --- | --- | --- | --- | --- | --- | --- |
| +xx | 0.842 | 0.258 | 0.303 | −0.001 | 0.003 | −0.001 | 0.345 | 0.002 |
| −xx | −0.905 | −0.266 | −0.323 | 0.001 | −0.001 | 0.001 | 0.362 | 0.003 |
| +yy | 0.262 | 0.743 | 0.257 | −0.001 | 0.000 | 0.000 | 0.301 | 0.005 |
| −yy | −0.265 | −0.762 | −0.266 | 0.001 | 0.001 | 0.001 | 0.306 | 0.005 |
| +zz | 0.301 | 0.255 | 0.554 | 0.000 | 0.005 | 0.000 | 0.226 | 0.005 |
| −zz | −0.324 | −0.268 | −0.566 | 0.000 | −0.003 | 0.000 | 0.229 | 0.005 |
| +yz | −0.001 | −0.006 | −0.004 | 0.299 | 0.000 | 0.000 | 0.121 | 0.010 |
| −yz | 0.001 | −0.005 | −0.005 | −0.299 | 0.000 | 0.000 | 0.121 | 0.010 |
| +xz | −0.002 | 0.001 | 0.002 | 0.000 | 0.189 | 0.000 | 0.076 | 0.006 |
| −xz | −0.008 | 0.002 | −0.008 | 0.000 | −0.188 | 0.001 | 0.076 | 0.006 |
| +xy | −0.003 | −0.003 | −0.003 | 0.000 | 0.000 | 0.232 | 0.094 | 0.003 |
| −xy | −0.002 | −0.002 | −0.002 | 0.000 | 0.000 | −0.231 | 0.093 | 0.003 |

Each column of the stiffness is the difference between two such stresses over 0.012. So C₁₁ = (0.842 − (−0.905))/0.012 = 145.6 GPa. Making the matrix symmetric and giving it the relaxed structure's symmetry changes no entry by more than 0.2 GPa.

| C (GPa) | xx | yy | zz | yz | xz | xy |
| --- | --- | --- | --- | --- | --- | --- |
| xx | 145.6 | 43.8 | 52.1 | −0.1 | 0.4 | −0.1 |
| yy | 43.8 | 125.4 | 43.6 | −0.1 | −0.1 | −0.1 |
| zz | 52.1 | 43.6 | 93.3 | 0.0 | 0.7 | 0.0 |
| yz | −0.1 | −0.1 | 0.0 | 49.9 | 0.0 | −0.1 |
| xz | 0.4 | −0.1 | 0.7 | 0.0 | 31.4 | −0.1 |
| xy | −0.1 | −0.1 | 0.0 | −0.1 | −0.1 | 38.6 |

Its least eigenvalue is 31.4 GPa, so it resists every strain. Its inverse is the compliance S, and one over the sum of S's upper left nine entries is the static bulk modulus under even pressure, 69.1 GPa.

#### Grüneisen parameters

The force constants were calculated again in each of the twelve strained cells. A mode with eigenvector e and angular frequency ω then has γᵢ = −⟨e|∂D/∂εᵢ|e⟩/(2ω²) = −∂ln ω/∂εᵢ, where D is the dynamical matrix, and its volume parameter is the mean of γ along x, y and z. The optical modes at Γ are these. Modes within 0.005 THz share their mean. No separate long-range electric term is added to the phonons, so the splitting of longitudinal from transverse optical modes is missing at Γ and rough near it.

| Mode | THz | Mostly | γ xx | γ yy | γ zz | γ volume |
| --- | --- | --- | --- | --- | --- | --- |
| 4 | 1.81 | Yb 41% | 2.03 | 1.62 | 1.32 | 1.66 |
| 5 | 1.98 | Yb 45% | 2.71 | 0.39 | 1.01 | 1.37 |
| 6 | 2.19 | Se 57% | 2.67 | −0.78 | 0.80 | 0.89 |
| 7 | 2.46 | Se 72% | 2.13 | 1.76 | 1.38 | 1.76 |
| 8 | 2.61 | Yb 67% | 3.17 | 0.01 | 1.50 | 1.56 |
| 9 | 2.76 | Se 54% | 1.89 | 1.30 | 1.37 | 1.52 |
| 10 | 2.85 | Se 38% | 2.42 | 2.66 | 1.47 | 2.19 |
| 11 | 3.18 | Se 58% | 2.27 | 0.18 | 0.25 | 0.90 |
| 12 | 3.37 | Se 97% | 2.07 | 0.94 | 1.74 | 1.58 |
| 13 | 3.65 | Se 87% | 0.86 | 0.46 | 1.19 | 0.84 |
| 14 | 3.72 | Se 90% | 2.38 | 0.56 | 0.83 | 1.26 |
| 15 | 3.98 | Se 79% | 0.72 | 0.20 | 1.36 | 0.76 |
| 16 | 4.09 | Se 88% | 4.83 | 0.33 | 0.42 | 1.86 |
| 17 | 4.36 | Se 79% | 2.30 | 1.22 | 1.28 | 1.60 |
| 18 | 4.46 | Se 100% | 1.23 | 2.95 | 2.77 | 2.32 |
| 19 | 4.52 | Se 91% | 1.56 | 2.94 | 2.76 | 2.42 |
| 20 | 4.78 | Se 97% | 1.82 | 2.11 | 2.96 | 2.30 |
| 21 | 4.96 | Se 96% | 1.93 | 2.42 | 2.27 | 2.21 |
| 22 | 5.03 | Se 79% | 1.16 | 1.18 | −0.28 | 0.69 |
| 23 | 5.37 | Se 87% | 1.52 | 1.10 | 0.87 | 1.16 |
| 24 | 5.61 | Cr 65% | 0.48 | 4.36 | 2.69 | 2.51 |
| 25 | 5.68 | Cr 71% | 0.41 | 4.27 | 2.71 | 2.46 |
| 26 | 5.72 | Se 98% | 4.72 | 1.17 | 2.01 | 2.63 |
| 27 | 6.08 | Cr 79% | −0.04 | 3.13 | 2.16 | 1.75 |
| 28 | 6.18 | Cr 73% | 0.40 | 2.54 | 2.22 | 1.72 |
| 29 | 7.16 | Cr 88% | 3.22 | 0.67 | 1.43 | 1.77 |
| 30 | 7.70 | Cr 59% | 5.10 | 0.58 | 1.49 | 2.39 |

Over the whole mesh, with the branches numbered by frequency at each wave vector:

| Branch | Range (THz) | Mean γ | Its standard deviation | Heat capacity at 300 K (k) | Mostly |
| --- | --- | --- | --- | --- | --- |
| 1 | 0.22 to 1.75 | 0.74 | 0.50 | 0.996 | U 54% |
| 2 | 0.26 to 1.77 | 1.06 | 0.57 | 0.995 | Yb 38% |
| 3 | 0.43 to 1.92 | 1.09 | 0.38 | 0.994 | U 48% |
| 4 | 1.32 to 2.18 | 1.31 | 0.43 | 0.992 | Yb 46% |
| 5 | 1.53 to 2.63 | 1.01 | 0.39 | 0.990 | U 39% |
| 6 | 1.90 to 2.83 | 1.01 | 0.22 | 0.988 | Yb 40% |
| 7 | 2.20 to 3.07 | 1.44 | 0.32 | 0.984 | Se 61% |
| 8 | 2.57 to 3.30 | 1.38 | 0.26 | 0.981 | Se 74% |
| 9 | 2.78 to 3.55 | 1.42 | 0.37 | 0.979 | Se 71% |
| 10 | 2.84 to 3.68 | 1.42 | 0.30 | 0.977 | Se 77% |
| 11 | 3.05 to 3.75 | 1.48 | 0.28 | 0.975 | Se 74% |
| 12 | 3.37 to 3.84 | 1.51 | 0.20 | 0.973 | Se 80% |
| 13 | 3.51 to 3.97 | 1.42 | 0.22 | 0.970 | Se 79% |
| 14 | 3.60 to 4.14 | 1.48 | 0.26 | 0.968 | Se 79% |
| 15 | 3.68 to 4.26 | 1.63 | 0.30 | 0.966 | Se 82% |
| 16 | 3.97 to 4.41 | 1.46 | 0.28 | 0.963 | Se 82% |
| 17 | 4.08 to 4.53 | 1.73 | 0.30 | 0.961 | Se 85% |
| 18 | 4.12 to 4.59 | 1.81 | 0.31 | 0.959 | Se 87% |
| 19 | 4.23 to 4.74 | 1.82 | 0.27 | 0.957 | Se 88% |
| 20 | 4.40 to 4.82 | 1.84 | 0.30 | 0.955 | Se 89% |
| 21 | 4.62 to 4.95 | 1.85 | 0.41 | 0.952 | Se 88% |
| 22 | 4.83 to 5.07 | 1.33 | 0.23 | 0.949 | Se 83% |
| 23 | 5.11 to 5.42 | 1.43 | 0.17 | 0.944 | Se 84% |
| 24 | 5.20 to 5.72 | 2.05 | 0.35 | 0.938 | Se 87% |
| 25 | 5.64 to 6.01 | 2.24 | 0.09 | 0.930 | Cr 66% |
| 26 | 5.67 to 6.06 | 2.20 | 0.12 | 0.929 | Cr 64% |
| 27 | 5.85 to 6.38 | 1.99 | 0.17 | 0.924 | Cr 71% |
| 28 | 5.92 to 6.45 | 1.91 | 0.20 | 0.923 | Cr 68% |
| 29 | 7.02 to 7.49 | 1.98 | 0.14 | 0.895 | Cr 78% |
| 30 | 7.46 to 7.69 | 2.37 | 0.03 | 0.885 | Cr 61% |

#### Expansion to first order

Warming at a fixed cell builds up a thermal pressure, positive in compression, whose slope with temperature is Σ c·γᵢ/V over the modes, where c is a mode's heat capacity. Letting the cell yield turns that into α = S·Σ c·γ/V. At 300 K, Cv = 2.8793 k per atom and V = 21.509 Å³ per atom, so Cv/V = 1.8482 MPa/K.

| Direction | γ, weighted by heat capacity | Thermal pressure's slope (MPa/K) | α (10⁻⁶/K) |
| --- | --- | --- | --- |
| xx | 1.829 | 3.381 | 15.22 |
| yy | 1.610 | 2.976 | 15.03 |
| zz | 1.274 | 2.355 | 9.73 |
| yz | −0.001 | −0.003 | 0.01 |
| xz | −0.035 | −0.065 | −2.46 |
| xy | −0.004 | −0.008 | −0.12 |

The first three add up to a volume coefficient of 40.0×10⁻⁶/K, and the shears are engineering strains. The tensor's principal values are 9.5, 15.0, 15.5×10⁻⁶/K. Zero-point motion alone swells the static cell by 0.46% in volume. The heat capacity at constant pressure adds T·V·α·C·α, which is 0.0557 k per atom at 300 K.

| T (K) | γ = αBV/Cv | α along a (10⁻⁶/K) | along b | along c | α volume | Volume over the static one (%) | Cp (J/(K mol of atoms)) |
| --- | --- | --- | --- | --- | --- | --- | --- |
| 30 | 1.017 | 3.98 | 1.68 | −1.28 | 4.38 | 0.461 | 3.861 |
| 40 | 1.145 | 5.85 | 3.12 | −0.56 | 8.41 | 0.467 | 6.575 |
| 50 | 1.236 | 7.42 | 4.76 | 0.60 | 12.78 | 0.478 | 9.265 |
| 75 | 1.361 | 10.22 | 8.41 | 3.58 | 22.21 | 0.522 | 14.648 |
| 100 | 1.418 | 11.93 | 10.81 | 5.71 | 28.46 | 0.586 | 18.048 |
| 125 | 1.448 | 13.02 | 12.28 | 7.07 | 32.38 | 0.663 | 20.153 |
| 150 | 1.465 | 13.73 | 13.21 | 7.95 | 34.89 | 0.747 | 21.506 |
| 200 | 1.483 | 14.55 | 14.23 | 8.94 | 37.72 | 0.929 | 23.061 |
| 250 | 1.491 | 14.98 | 14.74 | 9.45 | 39.17 | 1.122 | 23.892 |
| 300 | 1.496 | 15.22 | 15.03 | 9.73 | 39.99 | 1.320 | 24.403 |
| 350 | 1.499 | 15.37 | 15.21 | 9.91 | 40.50 | 1.521 | 24.753 |
| 400 | 1.501 | 15.48 | 15.33 | 10.03 | 40.83 | 1.725 | 25.013 |
| 450 | 1.502 | 15.55 | 15.41 | 10.11 | 41.07 | 1.929 | 25.220 |
| 500 | 1.503 | 15.60 | 15.47 | 10.17 | 41.24 | 2.135 | 25.393 |
| 600 | 1.504 | 15.67 | 15.55 | 10.25 | 41.46 | 2.549 | 25.679 |
| 700 | 1.505 | 15.71 | 15.59 | 10.29 | 41.59 | 2.964 | 25.920 |
| 800 | 1.505 | 15.73 | 15.62 | 10.32 | 41.68 | 3.380 | 26.137 |
| 900 | 1.506 | 15.75 | 15.64 | 10.34 | 41.74 | 3.798 | 26.339 |
| 1000 | 1.506 | 15.76 | 15.66 | 10.36 | 41.78 | 4.215 | 26.532 |

Under 30 K the mesh is too coarse for the few modes that count.

#### The quasi-harmonic approximation over volume

At each of these volumes the cell's shape and the atoms were relaxed in the static potential, and the phonons were calculated again. Energies are in meV per atom, the static one being measured from the static minimum.

| Change (%) | Volume (Å³/atom) | Static energy | Static pressure (GPa) | Lowest mode (THz) | Mean (THz) | Phonons' free energy at 0 K | 300 K | 600 K | 900 K | In the fit |
| --- | --- | --- | --- | --- | --- | --- | --- | --- | --- | --- |
| 0.0 | 21.509 | 0.00 | 0.000 | 0.22 | 4.115 | 25.53 | −38.08 | −186.09 | −374.15 | yes |
| 1.0 | 21.724 | 0.46 | −0.668 | 0.22 | 4.044 | 25.08 | −39.41 | −188.66 | −377.98 | yes |
| 2.0 | 21.939 | 1.77 | −1.285 | 0.21 | 3.975 | 24.66 | −40.73 | −191.23 | −381.81 | yes |
| 3.5 | 22.262 | 5.25 | −2.167 | 0.21 | 3.873 | 24.03 | −42.76 | −195.15 | −387.66 | yes |
| 5.0 | 22.584 | 10.47 | −3.005 | 0.21 | 3.776 | 23.42 | −44.73 | −199.00 | −393.40 | yes |
| 7.0 | 23.015 | 19.97 | −4.059 | 0.20 | 3.659 | 22.70 | −47.19 | −203.80 | −400.57 | yes |
| 9.5 | 23.552 | 35.63 | −5.249 | 0.20 | 3.518 | 21.82 | −50.34 | −209.95 | −409.76 | yes |

The scan's 2 volumes below the static one aren't shown, and the fit uses 1 of them.

Modes that are imaginary or under 0.1 THz are left out of the sums, and take their entropy with them. So the fit uses the longest run of volumes round the static one in which a real lowest mode keeps a third of its frequency, the share that is left out changes by under 0.05%, the cell relaxed, and the results lie on smooth curves.

The static energy is fitted by a third-order Birch–Murnaghan curve, which gives the calculated pressures within 0.04 GPa, and the phonons' free energy by a parabola, which misses it at 300 K by at most 0.134 meV per atom. Their sum F is least at the equilibrium volume. There B = V·∂²F/∂V², α = (∂s/∂V)/B with s the entropy, and Cp = Cv + T·V·B·α².

| T (K) | Volume (Å³/atom) | B (GPa) | α volume (10⁻⁶/K) | The same to first order | Cp (J/(K mol of atoms)) |
| --- | --- | --- | --- | --- | --- |
| 0 | 21.6134 | 66.2 | 0.0 | 0.0 | 0.000 |
| 50 | 21.6191 | 66.0 | 15.5 | 12.8 | 9.386 |
| 75 | 21.6304 | 65.8 | 25.9 | 22.2 | 14.788 |
| 100 | 21.6462 | 65.6 | 32.8 | 28.5 | 18.183 |
| 125 | 21.6654 | 65.3 | 37.1 | 32.4 | 20.281 |
| 150 | 21.6863 | 65.1 | 39.9 | 34.9 | 21.627 |
| 200 | 21.7320 | 64.6 | 43.3 | 37.7 | 23.176 |
| 250 | 21.7800 | 64.2 | 45.1 | 39.2 | 24.010 |
| 300 | 21.8297 | 63.7 | 46.3 | 40.0 | 24.530 |
| 350 | 21.8811 | 63.3 | 47.2 | 40.5 | 24.892 |
| 400 | 21.9330 | 62.8 | 47.8 | 40.8 | 25.168 |
| 450 | 21.9855 | 62.4 | 48.4 | 41.1 | 25.394 |
| 500 | 22.0392 | 61.9 | 49.0 | 41.2 | 25.589 |
| 600 | 22.1487 | 61.0 | 49.9 | 41.5 | 25.927 |
| 700 | 22.2605 | 60.1 | 50.8 | 41.6 | 26.230 |
| 800 | 22.3745 | 59.1 | 51.6 | 41.7 | 26.518 |
| 900 | 22.4914 | 58.2 | 52.5 | 41.7 | 26.802 |
| 1000 | 22.6111 | 57.3 | 53.4 | 41.8 | 27.088 |

#### Error bars

The first-order calculation was repeated with a supercell of 120 atoms, a mesh of 14×8×6 and strains of ±1.0%. Its lowest mode is 0.32 THz. At 300 K the two runs give the following.

| Run | α along a (10⁻⁶/K) | along b | along c | α volume | γ = αBV/Cv | Static B (GPa) | Cp (J/(K mol of atoms)) | Entropy (J/(K mol of atoms)) |
| --- | --- | --- | --- | --- | --- | --- | --- | --- |
| Main | 15.22 | 15.03 | 9.73 | 39.99 | 1.50 | 69.14 | 24.40 | 38.22 |
| Repeated | 14.73 | 15.35 | 10.90 | 40.99 | 1.52 | 68.37 | 24.41 | 38.22 |

The fit over volume was repeated without an outer volume.

| Fit | B (GPa) | α volume (10⁻⁶/K) |
| --- | --- | --- |
| All volumes | 63.73 | 46.29 |
| Without the smallest | 63.88 | 47.85 |
| Without the largest | 63.40 | 46.25 |

| Value | Source | Arithmetic | Change |
| --- | --- | --- | --- |
| Volume expansion, first order (10⁻⁶/K) | supercell, mesh and strain | 40.99 − 39.99 | 1.00 |
| Volume expansion, first order (10⁻⁶/K) | the two theories | 46.29 − 39.99 | 6.30 |
| Volume expansion, quasi-harmonic over volume (10⁻⁶/K) | the two theories | 39.99 − 46.29 | −6.30 |
| Volume expansion, quasi-harmonic over volume (10⁻⁶/K) | the fit's range | 47.85 − 46.29 | 1.56 |
| Grüneisen parameter, αBV/Cv | supercell, mesh and strain | 1.52 − 1.50 | 0.02 |
| Grüneisen parameter, αBV/Cv | the two theories | 6.30 × 0.0374, which is BV/Cv in 10⁶ K | 0.24 |
| Cp (J/(K mol of atoms)) | supercell, mesh and strain | 24.41 − 24.40 | 0.01 |
| Cp (J/(K mol of atoms)) | the expansion's bar | 2 × 6.38/39.99 × 0.46, which is Cp − Cv | 0.15 |
| Vibrational entropy (J/(K mol of atoms)) | supercell, mesh and strain | 38.22 − 38.22 | 0.00 |
| Static bulk modulus (GPa) | supercell, mesh and strain | 68.37 − 69.14 | −0.77 |
| Bulk modulus, quasi-harmonic over volume (GPa) | the fit's range | 63.40 − 63.73 | −0.33 |

A value's bar is the root of the sum of the squares of its changes, and at least one in the last place that is printed.

### The polymorph's values

| At 300 K | Value | Error bar | The bar covers | Spread among orderings |
| --- | --- | --- | --- | --- |
| Volume expansion, first order (10⁻⁶/K) | 34.9 | ±9.1 | supercell, mesh and strain; the two theories | 1.6 |
| Volume expansion, quasi-harmonic over volume (10⁻⁶/K) | 43.6 | ±9.0 | the two theories; the fit's range | 0.9 |
| Grüneisen parameter, αBV/Cv | 1.28 | ±0.33 | supercell, mesh and strain; the two theories | 0.07 |
| Cp (J/(K mol of atoms)) | 24.40 | ±0.21 | supercell, mesh and strain; the expansion's bar | 0.00 |
| Vibrational entropy (J/(K mol of atoms)) | 38.28 | ±0.01 | supercell, mesh and strain | 0.02 |
| Static bulk modulus (GPa) | 67.9 | ±0.3 | supercell, mesh and strain | 0.4 |
| Bulk modulus, quasi-harmonic over volume (GPa) | 61.5 | ±2.1 | the fit's range | 1.0 |
| Cp (J/(g K)) | 0.247 | ±0.002 | supercell, mesh and strain; the expansion's bar | 0.000 |
| Debye temperature of the hot limit, from the mean square frequency (K) | 274 | not calculated | nothing | 0 |

The linear expansion of ordering F2-1 at 300 K, to first order and in 10⁻⁶/K, is:

| Run | Along a | Along b | Along c | Least principal value | Middle | Greatest |
| --- | --- | --- | --- | --- | --- | --- |
| Main | 20.7 | 17.1 | −3.6 | −3.6 | 17.1 | 20.7 |
| Repeated with other settings | 18.9 | 16.2 | 1.9 | 1.9 | 16.2 | 18.9 |

As a test, six supercells were drawn from the harmonic phonons' own distribution of displacements, with zero-point motion. This is the rms force that the harmonic constants miss in them, as a share of the whole, at the first of 100, 300 and 600 K where it passes 40%. A large share need not shift an element's mean frequency much.

| T (K) | All atoms of ordering F2-4 | Cr | Se | Yb | U |
| --- | --- | --- | --- | --- | --- |
| 600 | 35% | 35% | 35% | 40% | 34% |

Each error bar is the weighted mean of the orderings' own. No bar covers anharmonicity beyond the quasi-harmonic level or the functional's error. As relaxed in the potential, ordering F2-1 has only the symmetry P1 within the tolerance used, so tensors' entries that DFT's Pmma forbids, and small differences between its equal sites, shouldn't be trusted. This potential isn't exactly invariant under rotation, so that need not be a real distortion. The potential has no spins, so magnetic order, its heat capacity and its coupling to the lattice are left out. As relaxed in the potential, ordering F2-4 has only the symmetry P1 within the tolerance used, so tensors' entries that DFT's Pm forbids, and small differences between its equal sites, shouldn't be trusted. This potential isn't exactly invariant under rotation, so that need not be a real distortion. As relaxed in the potential, ordering F2-2 has only the symmetry P1 within the tolerance used, so tensors' entries that DFT's Amm2 forbids, and small differences between its equal sites, shouldn't be trusted. This potential isn't exactly invariant under rotation, so that need not be a real distortion. For Yb in ordering F2-4 40% of the rms force isn't harmonic at 600 K, so that element's motion is rough from there. No separate long-range electric term is added to the phonons, so the splitting of longitudinal from transverse optical modes is missing at Γ and rough near it. Values above room temperature assume that the phase survives. The electrons' heat capacity is left out.

The route over volume fits a parabola to the phonons' free energy and entropy. On the same volumes, other polynomials give:

| T (K) | Fit | Volume expansion (10⁻⁶/K) | Bulk modulus (GPa) |
| --- | --- | --- | --- |
| 900 | Parabola, as above | 67.8 | 47.3 |
| 900 | Cubic | 53.2 | 60.2 |
| 900 | Quartic | 48.4 | 67.9 |

So these quasi-harmonic values hang on the fit's order, which no bar covers. The higher orders also follow the noise more, so they don't replace the parabola's.

## Thermal conductivity of the lattice of polymorph F2

The potential here is PET-OMat (pet-omat-s v1.0.0), an open one that learned PBE and covers these elements. It has no spin–orbit coupling, and no bar covers that. U is given a mass of 238.03, and the heat and damage of radioactive decay are left out.

Phonons carry heat in two ways. Each mode travels as a particle until it is scattered, which gives κ = Σ c·v·v·τ/V from its heat capacity c, group velocity v and lifetime τ. Where branches lie closer together than their widths, heat also passes between them like a wave. That second part, the coherence, comes from the terms of the Green–Kubo formula that join two different branches at one wave vector, each weighted by a Lorentzian of their difference in frequency with the sum of their widths. It is negligible in simple crystals, but its share grows with temperature, and it can dominate in large or soft cells. Both need the modes' widths, and so the cubic part of the energy.

Polymorph F2 is an ensemble of orderings. The values are for ordering F2-1 (Pmma, 20 atoms), ordering F2-4 (Pm, 40 atoms) and ordering F2-2 (Amm2, 10 atoms), which stand for 86%, 7% and 6% of its weight at 300 K, each for itself and for any uncalculated orderings that are assigned to it. Its values are their averages with those weights, scaled to add up to one, at every temperature, and a spread is their weighted standard deviation. Each is a periodic ordering, so disorder within a crystal isn't included.

### Ordering F2-1

The structure (20 atoms in the primitive cell) is at rest in the potential, and its harmonic constants come from a supercell of 240 atoms.

#### How anharmonic it is

Six supercells were drawn at each temperature from the harmonic phonons' own distribution of displacements, with zero-point motion and without modes under 0.3 THz. The measure is the rms of the force that the harmonic constants miss, over the rms of the whole force. Perturbation theory is taken here to be rough where that passes 0.4.

| T (K) | All atoms | Cr | Se | Yb | U |
| --- | --- | --- | --- | --- | --- |
| 100 | 0.152 | 0.157 | 0.148 | 0.166 | 0.153 |
| 300 | 0.241 | 0.239 | 0.236 | 0.266 | 0.248 |
| 600 | 0.313 | 0.341 | 0.298 | 0.337 | 0.315 |

#### Third-order force constants

Each atom of the primitive cell was moved by ±0.03 Å along each axis, together with each atom within 5.94 Å of it, in a supercell of 120 atoms. That took 29,232 supercells. From the force F on a third atom, Φ = −[F(+,+) − F(+,−) − F(−,+) + F(−,−)]/(4h²), where h is the step. The constants were kept for the 15,836 ordered sets of three atoms, the first in the primitive cell, that all lie within that range of one another. They should not depend on the order of the three, and averaging over the orders changed them by 0.69%. They should also sum to zero over any one atom, since moving the whole crystal costs nothing. The cut-off breaks that rule slightly, and restoring it changed them by 2.41%.

#### Widths

A mode decays into two others, or merges with one, at a rate given by the golden rule, and its width is that rate over 2π. The sum runs over a mesh of 336 wave vectors, of which 172 are distinct, with tetrahedra for the conservation of energy. Natural isotopes add a width that doesn't depend on temperature. Widths here are full widths in THz, and a lifetime is τ = 1/(2π × width). These are the optical modes at Γ. The rule fails for a mode that is wider than its frequency, and overstates the isotopes' width in a flat branch. No separate long-range electric term is added to the phonons, so the splitting of longitudinal from transverse optical modes is missing at Γ and rough near it.

| Mode | THz | Width at 100 K | 300 K | 600 K | From isotopes | Lifetime at 300 K (ps) |
| --- | --- | --- | --- | --- | --- | --- |
| 4 | 1.29 | 0.0159 | 0.0536 | 0.1084 | 0.0001 | 2.97 |
| 5 | 1.46 | 0.0065 | 0.0255 | 0.0525 | 0.0001 | 6.22 |
| 6 | 1.54 | 0.0040 | 0.0143 | 0.0292 | 0.0000 | 11.1 |
| 7 | 1.58 | 0.0323 | 0.1109 | 0.2249 | 0.0000 | 1.43 |
| 8 | 1.79 | 0.0057 | 0.0209 | 0.0426 | 0.0002 | 7.57 |
| 9 | 1.82 | 0.0071 | 0.0262 | 0.0534 | 0.0002 | 6.03 |
| 10 | 1.86 | 0.0271 | 0.0873 | 0.1758 | 0.0000 | 1.82 |
| 11 | 2.05 | 0.0194 | 0.0623 | 0.1256 | 0.0001 | 2.55 |
| 12 | 2.13 | 0.0099 | 0.0340 | 0.0690 | 0.0002 | 4.65 |
| 13 | 2.22 | 0.0092 | 0.0322 | 0.0655 | 0.0002 | 4.90 |
| 14 | 2.41 | 0.0203 | 0.0705 | 0.1431 | 0.0002 | 2.25 |
| 15 | 2.52 | 0.0161 | 0.0571 | 0.1161 | 0.0003 | 2.77 |
| 16 | 2.63 | 0.0133 | 0.0437 | 0.0883 | 0.0001 | 3.63 |
| 17 | 2.80 | 0.0130 | 0.0431 | 0.0870 | 0.0006 | 3.64 |
| 18 | 3.02 | 0.0149 | 0.0515 | 0.1045 | 0.0010 | 3.03 |
| 19 | 3.15 | 0.0280 | 0.0864 | 0.1733 | 0.0017 | 1.81 |
| 20 | 3.20 | 0.0130 | 0.0438 | 0.0886 | 0.0010 | 3.55 |
| 21 | 3.21 | 0.0221 | 0.0687 | 0.1379 | 0.0051 | 2.16 |
| 22 | 3.34 | 0.0122 | 0.0381 | 0.0766 | 0.0058 | 3.63 |
| 23 | 3.40 | 0.0204 | 0.0626 | 0.1255 | 0.0022 | 2.46 |
| 24 | 3.54 | 0.0223 | 0.0662 | 0.1323 | 0.0062 | 2.20 |
| 25 | 3.59 | 0.0200 | 0.0678 | 0.1373 | 0.0051 | 2.18 |
| 26 | 3.67 | 0.0164 | 0.0491 | 0.0983 | 0.0018 | 3.13 |
| 27 | 3.75 | 0.0157 | 0.0492 | 0.0989 | 0.0056 | 2.90 |
| 28 | 3.76 | 0.0092 | 0.0303 | 0.0611 | 0.0061 | 4.38 |
| 29 | 3.90 | 0.0098 | 0.0320 | 0.0646 | 0.0028 | 4.57 |
| 30 | 3.91 | 0.0159 | 0.0513 | 0.1034 | 0.0027 | 2.95 |
| 31 | 3.97 | 0.0271 | 0.0818 | 0.1638 | 0.0055 | 1.82 |
| 32 | 4.11 | 0.0059 | 0.0188 | 0.0378 | 0.0076 | 6.03 |
| 33 | 4.14 | 0.0129 | 0.0393 | 0.0788 | 0.0051 | 3.58 |
| 34 | 4.15 | 0.0275 | 0.0842 | 0.1690 | 0.0040 | 1.80 |
| 35 | 4.24 | 0.0191 | 0.0551 | 0.1098 | 0.0050 | 2.65 |
| 36 | 4.31 | 0.0224 | 0.0675 | 0.1352 | 0.0079 | 2.11 |
| 37 | 4.49 | 0.0242 | 0.0722 | 0.1444 | 0.0131 | 1.87 |
| 38 | 4.54 | 0.0267 | 0.0781 | 0.1560 | 0.0060 | 1.89 |
| 39 | 4.56 | 0.0162 | 0.0483 | 0.0966 | 0.0081 | 2.82 |
| 40 | 4.66 | 0.0263 | 0.0776 | 0.1550 | 0.0113 | 1.79 |
| 41 | 4.78 | 0.0167 | 0.0487 | 0.0971 | 0.0126 | 2.60 |
| 42 | 4.93 | 0.0285 | 0.0796 | 0.1582 | 0.0068 | 1.84 |
| 43 | 4.95 | 0.0224 | 0.0637 | 0.1266 | 0.0132 | 2.07 |
| 44 | 5.07 | 0.0252 | 0.0707 | 0.1405 | 0.0019 | 2.19 |
| 45 | 5.26 | 0.0237 | 0.0655 | 0.1300 | 0.0077 | 2.17 |
| 46 | 5.47 | 0.0211 | 0.0602 | 0.1199 | 0.0169 | 2.06 |
| 47 | 5.48 | 0.0238 | 0.0660 | 0.1310 | 0.0071 | 2.18 |
| 48 | 5.65 | 0.0257 | 0.0733 | 0.1458 | 0.0002 | 2.17 |
| 49 | 5.71 | 0.0234 | 0.0647 | 0.1283 | 0.0015 | 2.41 |
| 50 | 5.83 | 0.0215 | 0.0613 | 0.1220 | 0.0084 | 2.28 |
| 51 | 5.94 | 0.0331 | 0.0912 | 0.1808 | 0.0183 | 1.45 |
| 52 | 6.01 | 0.0318 | 0.0861 | 0.1703 | 0.0042 | 1.76 |
| 53 | 6.06 | 0.0163 | 0.0452 | 0.0898 | 0.0170 | 2.56 |
| 54 | 6.13 | 0.0232 | 0.0674 | 0.1345 | 0.0094 | 2.07 |
| 55 | 6.28 | 0.0198 | 0.0526 | 0.1039 | 0.0056 | 2.74 |
| 56 | 6.34 | 0.0254 | 0.0702 | 0.1393 | 0.0038 | 2.15 |
| 57 | 7.02 | 0.0454 | 0.1172 | 0.2306 | 0.0094 | 1.26 |
| 58 | 7.47 | 0.0188 | 0.0480 | 0.0943 | 0.0154 | 2.51 |
| 59 | 7.48 | 0.0478 | 0.1234 | 0.2427 | 0.0163 | 1.14 |
| 60 | 7.77 | 0.0151 | 0.0385 | 0.0755 | 0.0000 | 4.14 |

Over the whole mesh at 300 K, with the branches numbered by frequency and the means weighted by heat capacity:

| Branch | Mean THz | Heat capacity (kJ/(m³ K)) | Mean speed (km/s) | Mean width (THz) | Particle conductivity (mW/(m K)) |
| --- | --- | --- | --- | --- | --- |
| 1 | 1.25 | 31.9 | 0.867 | 0.0549 | 138.1 |
| 2 | 1.32 | 31.9 | 0.862 | 0.0472 | 174.1 |
| 3 | 1.45 | 31.8 | 0.709 | 0.0428 | 176.0 |
| 4 | 1.53 | 31.9 | 0.614 | 0.0411 | 63.7 |
| 5 | 1.66 | 31.9 | 0.568 | 0.0386 | 27.7 |
| 6 | 1.71 | 31.9 | 0.495 | 0.0392 | 27.4 |
| 7 | 1.87 | 31.8 | 0.565 | 0.0417 | 25.4 |
| 8 | 1.94 | 31.8 | 0.635 | 0.0391 | 35.6 |
| 9 | 2.18 | 31.8 | 0.775 | 0.0324 | 40.9 |
| 10 | 2.24 | 31.7 | 0.767 | 0.0343 | 35.7 |
| 11 | 2.35 | 31.7 | 0.734 | 0.0618 | 27.0 |
| 12 | 2.45 | 31.7 | 0.713 | 0.0568 | 23.7 |
| 13 | 2.67 | 31.6 | 0.947 | 0.0605 | 40.3 |
| 14 | 2.76 | 31.6 | 0.812 | 0.0632 | 27.0 |
| 15 | 2.91 | 31.5 | 0.708 | 0.0604 | 23.7 |
| 16 | 3.00 | 31.5 | 0.646 | 0.0636 | 16.3 |
| 17 | 3.08 | 31.4 | 0.563 | 0.0684 | 10.7 |
| 18 | 3.17 | 31.4 | 0.580 | 0.0777 | 12.1 |
| 19 | 3.26 | 31.4 | 0.480 | 0.0647 | 8.0 |
| 20 | 3.32 | 31.3 | 0.588 | 0.0633 | 14.6 |
| 21 | 3.41 | 31.3 | 0.564 | 0.0652 | 17.3 |
| 22 | 3.49 | 31.3 | 0.529 | 0.0631 | 12.1 |
| 23 | 3.58 | 31.2 | 0.474 | 0.0722 | 8.8 |
| 24 | 3.67 | 31.2 | 0.511 | 0.0572 | 12.0 |
| 25 | 3.75 | 31.1 | 0.510 | 0.0621 | 12.4 |
| 26 | 3.79 | 31.1 | 0.500 | 0.0630 | 11.9 |
| 27 | 3.88 | 31.1 | 0.507 | 0.0622 | 11.6 |
| 28 | 3.93 | 31.0 | 0.497 | 0.0600 | 12.8 |
| 29 | 4.01 | 31.0 | 0.480 | 0.0569 | 9.1 |
| 30 | 4.06 | 31.0 | 0.445 | 0.0565 | 7.6 |
| 31 | 4.15 | 30.9 | 0.540 | 0.0590 | 11.9 |
| 32 | 4.21 | 30.9 | 0.454 | 0.0608 | 8.5 |
| 33 | 4.29 | 30.9 | 0.427 | 0.0640 | 6.1 |
| 34 | 4.34 | 30.8 | 0.374 | 0.0634 | 5.2 |
| 35 | 4.41 | 30.8 | 0.336 | 0.0685 | 3.8 |
| 36 | 4.46 | 30.8 | 0.422 | 0.0731 | 5.6 |
| 37 | 4.53 | 30.7 | 0.401 | 0.0770 | 4.8 |
| 38 | 4.57 | 30.7 | 0.373 | 0.0733 | 4.4 |
| 39 | 4.64 | 30.6 | 0.316 | 0.0724 | 3.2 |
| 40 | 4.70 | 30.6 | 0.310 | 0.0758 | 3.0 |
| 41 | 4.77 | 30.6 | 0.303 | 0.0777 | 2.6 |
| 42 | 4.83 | 30.5 | 0.276 | 0.0797 | 2.0 |
| 43 | 4.94 | 30.5 | 0.372 | 0.0795 | 3.7 |
| 44 | 4.99 | 30.4 | 0.322 | 0.0861 | 2.8 |
| 45 | 5.15 | 30.3 | 0.216 | 0.1011 | 1.0 |
| 46 | 5.21 | 30.3 | 0.369 | 0.0974 | 3.6 |
| 47 | 5.37 | 30.2 | 0.410 | 0.0826 | 5.2 |
| 48 | 5.57 | 30.0 | 0.706 | 0.0691 | 16.2 |
| 49 | 5.84 | 29.8 | 0.341 | 0.0816 | 3.1 |
| 50 | 5.87 | 29.8 | 0.273 | 0.0918 | 1.9 |
| 51 | 5.94 | 29.8 | 0.303 | 0.0980 | 2.2 |
| 52 | 5.97 | 29.8 | 0.275 | 0.0924 | 1.9 |
| 53 | 6.07 | 29.7 | 0.264 | 0.0808 | 1.8 |
| 54 | 6.11 | 29.6 | 0.262 | 0.0841 | 1.8 |
| 55 | 6.21 | 29.6 | 0.358 | 0.0743 | 3.9 |
| 56 | 6.26 | 29.5 | 0.369 | 0.0828 | 3.9 |
| 57 | 6.95 | 29.0 | 0.576 | 0.0952 | 7.8 |
| 58 | 7.32 | 28.7 | 0.432 | 0.0882 | 4.9 |
| 59 | 7.49 | 28.5 | 0.365 | 0.0925 | 3.2 |
| 60 | 7.71 | 28.3 | 0.201 | 0.0976 | 1.1 |

The heat capacity comes to 1.85 MJ/(m³ K), and the last column to 1.19 W/(m K). The mean mode moves at 0.50 km/s and has a width of 0.068 THz, against a mean spacing between branches of 7.77/60 = 0.13 THz. Weighted by the particle conductivity, the median speed is 1.52 km/s, the median lifetime 5.8 ps and the median mean free path 6.9 nm.

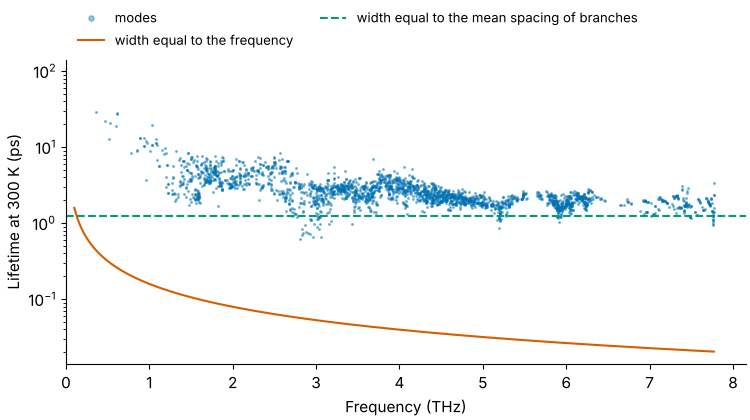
The lifetimes at 300 K of 2,500 modes of ordering F2-1, picked at random from the mesh's distinct wave vectors. Modes below the dashed line overlap their neighbours, as do some above it where branches crowd. Below the solid line a mode would hardly oscillate, and none of those drawn lies there.

#### The conductivity

Conductivities are in W/(m K). x, y and z are the Cartesian axes in which the conventional cell's unit vectors are a = (1.000, 0.000, 0.000), b = (0.000, 1.000, 0.000), c = (0.000, 0.000, 1.000).

| T (K) | xx | yy | zz | yz | xz | xy | Mean as particles | Mean between branches | Mean in total | Width ÷ frequency, capped at 100%, mean by heat capacity |
| --- | --- | --- | --- | --- | --- | --- | --- | --- | --- | --- |
| 50 | 9.406 | 14.491 | 3.738 | −0.017 | −0.011 | 0.016 | 9.005 | 0.206 | 9.212 | 0.3% |
| 100 | 4.383 | 5.916 | 1.470 | −0.006 | −0.004 | 0.005 | 3.633 | 0.290 | 3.923 | 0.6% |
| 150 | 3.076 | 3.922 | 1.010 | −0.004 | −0.002 | 0.003 | 2.375 | 0.294 | 2.669 | 0.8% |
| 200 | 2.420 | 2.991 | 0.804 | −0.003 | −0.002 | 0.002 | 1.782 | 0.289 | 2.071 | 1.1% |
| 300 | 1.743 | 2.079 | 0.608 | −0.002 | −0.001 | 0.001 | 1.195 | 0.282 | 1.477 | 1.7% |
| 400 | 1.395 | 1.625 | 0.512 | −0.002 | −0.001 | 0.001 | 0.901 | 0.277 | 1.177 | 2.2% |
| 500 | 1.181 | 1.353 | 0.456 | −0.002 | −0.001 | 0.001 | 0.723 | 0.274 | 0.997 | 2.8% |
| 600 | 1.037 | 1.171 | 0.419 | −0.001 | −0.001 | 0.001 | 0.604 | 0.272 | 0.876 | 3.4% |
| 750 | 0.892 | 0.988 | 0.382 | −0.001 | −0.001 | 0.001 | 0.484 | 0.270 | 0.754 | 4.2% |
| 900 | 0.794 | 0.865 | 0.357 | −0.001 | −0.001 | 0.000 | 0.404 | 0.268 | 0.672 | 5.1% |

At 300 K the principal values are 0.608, 1.74 and 2.08, and the terms between branches give 19% of the mean. From 300 to 600 K the mean goes as T to the power −0.75, where particles with a classical heat capacity would give −1. The value at 50 K hangs on few modes, and is the least sure.

With the heat capacity C, the mean conductivity gives the diffusivity κ/C, which sets how fast a change of temperature spreads, and the effusivity √(κC), which sets how much heat a surface takes up.

| T (K) | κ (W/(m K)) | C (MJ/(m³ K)) | Diffusivity (mm²/s) | Effusivity (W √s/(m² K)) |
| --- | --- | --- | --- | --- |
| 100 | 3.92 | 1.39 | 2.83 | 2330 |
| 300 | 1.48 | 1.85 | 0.799 | 1650 |
| 600 | 0.876 | 1.90 | 0.460 | 1290 |

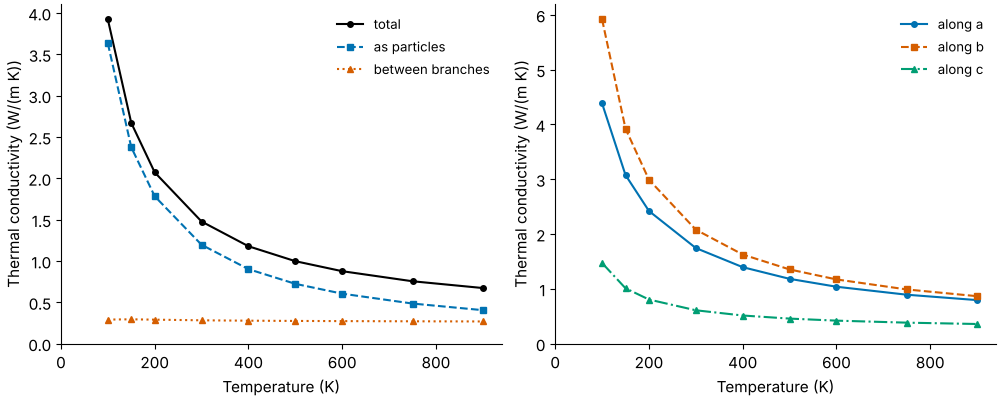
The lattice's thermal conductivity of ordering F2-1, from the first run (on a mesh, with Lorentzian lines), as the mean over directions with its two parts (left), and in total along the conventional cell's axes (right).

#### Which phonons carry it

| Frequency (THz) | Particle conductivity at 300 K (mW/(m K)) |
| --- | --- |
| 0.00 to 0.39 | 18.8 |
| 0.39 to 0.78 | 223.2 |
| 0.78 to 1.17 | 189.8 |
| 1.17 to 1.55 | 129.3 |
| 1.55 to 1.94 | 112.2 |
| 1.94 to 2.33 | 74.9 |
| 2.33 to 2.72 | 92.6 |
| 2.72 to 3.11 | 58.8 |
| 3.11 to 3.50 | 62.1 |
| 3.50 to 3.89 | 69.0 |
| 3.89 to 4.27 | 55.7 |
| 4.27 to 4.66 | 29.9 |
| 4.66 to 5.05 | 15.0 |
| 5.05 to 5.44 | 9.9 |
| 5.44 to 5.83 | 18.4 |
| 5.83 to 6.22 | 13.6 |
| 6.22 to 6.61 | 4.8 |
| 6.61 to 6.99 | 6.3 |
| 6.99 to 7.38 | 6.1 |
| 7.38 to 7.77 | 4.6 |

| Mean free path up to (nm) | Share of the particle conductivity |
| --- | --- |
| 0.48 | 0.6% |
| 0.96 | 3.8% |
| 1.9 | 13.6% |
| 3.9 | 31.9% |
| 7.7 | 51.7% |
| 15 | 61.7% |
| 31 | 72.3% |
| 62 | 87.7% |
| 124 | 96.3% |

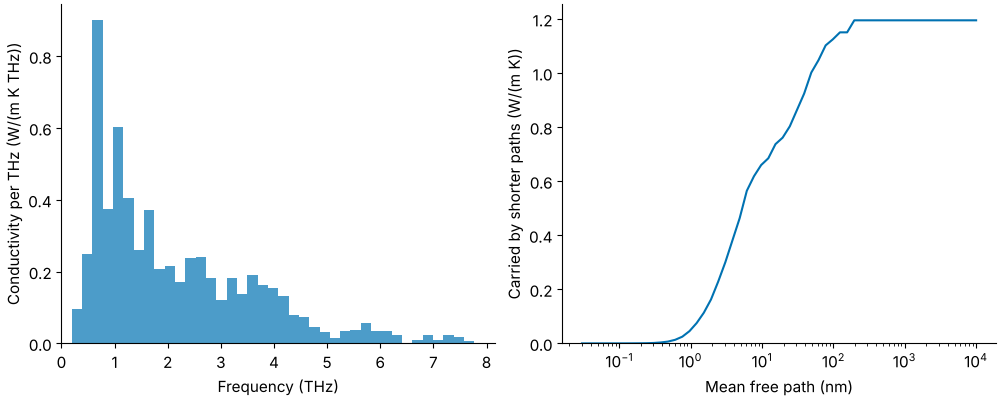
Which phonons of ordering F2-1 carry the particle part of the conductivity at 300 K, by frequency (left) and accumulated over mean free path (right). Half of it comes from under 1.6 THz, and half from paths shorter than 6.9 nm.

Walls a distance L apart add a rate of about v/L to each mode. This is the mean conductivity with them, taking the terms between branches as unchanged, beside that of an isotopically pure crystal.

| T (K) | Large crystal | L = 10 nm | L = 30 nm | L = 100 nm | L = 1,000 nm | No isotopes |
| --- | --- | --- | --- | --- | --- | --- |
| 100 | 3.92 | 1.27 | 1.89 | 2.61 | 3.61 | 4.11 |
| 300 | 1.48 | 0.897 | 1.11 | 1.29 | 1.45 | 1.51 |
| 600 | 0.876 | 0.658 | 0.752 | 0.821 | 0.869 | 0.885 |

#### Convergence

At 300 K, as means over directions in W/(m K):

| Run | Wave vectors | Range of the constants (Å) | As particles | Between branches | Total |
| --- | --- | --- | --- | --- | --- |
| Main | 336 | 5.94 | 1.195 | 0.282 | 1.477 |
| Coarser mesh | 132 | 5.94 | 1.132 | 0.314 | 1.446 |
| Coarser mesh and shorter range | 132 | 4.78 | 1.339 | 0.324 | 1.664 |

The runs' differences give an error bar on the mean at 300 K. Where the finer mesh gives more, what a mesh misses is taken to go as its spacing.

| Source | Arithmetic | Change (W/(m K)) |
| --- | --- | --- |
| Mesh, carried on to an endless one | (1.477 − 1.446)/(∛(336/132) − 1) | 0.085 |
| Range of the constants | 1.664 − 1.446 | 0.218 |

The root of the sum of their squares is 0.234 W/(m K).

A finite mesh misses the longest sound waves, and relaxation times treat collisions that keep the crystal momentum as if they resisted the flow. Both tend to make the value too low, and leaving out four-phonon scattering and defects makes it too high.

### Ordering F2-4

The structure (40 atoms in the primitive cell) is at rest in the potential, and its harmonic constants come from a supercell of 320 atoms.

#### How anharmonic it is

Six supercells were drawn at each temperature from the harmonic phonons' own distribution of displacements, with zero-point motion and without modes under 0.3 THz. The measure is the rms of the force that the harmonic constants miss, over the rms of the whole force. Perturbation theory is taken here to be rough where that passes 0.4.

| T (K) | All atoms | Cr | Se | Yb | U |
| --- | --- | --- | --- | --- | --- |
| 100 | 0.154 | 0.155 | 0.151 | 0.156 | 0.169 |
| 300 | 0.242 | 0.265 | 0.229 | 0.258 | 0.247 |
| 600 | 0.353 | 0.349 | 0.348 | 0.402 | 0.335 |

#### Third-order force constants

Each atom of the primitive cell was moved by ±0.03 Å along each axis, together with each atom within 6.24 Å of it, in a supercell of 160 atoms. That took 67,680 supercells. From the force F on a third atom, Φ = −[F(+,+) − F(+,−) − F(−,+) + F(−,−)]/(4h²), where h is the step. The constants were kept for the 43,048 ordered sets of three atoms, the first in the primitive cell, that all lie within that range of one another. They should not depend on the order of the three, and averaging over the orders changed them by 0.74%. They should also sum to zero over any one atom, since moving the whole crystal costs nothing. The cut-off breaks that rule slightly, and restoring it changed them by 2.35%.

#### Widths

A mode decays into two others, or merges with one, at a rate given by the golden rule, and its width is that rate over 2π. The sum runs over a mesh of 120 wave vectors, of which 62 are distinct, with tetrahedra for the conservation of energy. Natural isotopes add a width that doesn't depend on temperature. Widths here are full widths in THz, and a lifetime is τ = 1/(2π × width). These are the optical modes at Γ. The rule fails for a mode that is wider than its frequency, and overstates the isotopes' width in a flat branch. No separate long-range electric term is added to the phonons, so the splitting of longitudinal from transverse optical modes is missing at Γ and rough near it.

| Mode | THz | Width at 100 K | 300 K | 600 K | From isotopes | Lifetime at 300 K (ps) |
| --- | --- | --- | --- | --- | --- | --- |
| 4 | 1.36 | 0.0093 | 0.0326 | 0.0662 | 0.0001 | 4.88 |
| 5 | 1.44 | 0.0074 | 0.0289 | 0.0593 | 0.0000 | 5.50 |
| 6 | 1.49 | 0.0082 | 0.0287 | 0.0584 | 0.0000 | 5.53 |
| 7 | 1.62 | 0.0106 | 0.0384 | 0.0782 | 0.0001 | 4.14 |
| 8 | 1.64 | 0.0229 | 0.0783 | 0.1588 | 0.0001 | 2.03 |
| 9 | 1.67 | 0.0091 | 0.0334 | 0.0682 | 0.0004 | 4.70 |
| 10 | 1.70 | 0.0107 | 0.0389 | 0.0792 | 0.0005 | 4.05 |
| 11 | 1.71 | 0.0100 | 0.0365 | 0.0745 | 0.0012 | 4.21 |
| 12 | 1.79 | 0.0150 | 0.0527 | 0.1071 | 0.0001 | 3.01 |
| 13 | 1.81 | 0.0055 | 0.0196 | 0.0399 | 0.0001 | 8.07 |
| 14 | 1.82 | 0.0061 | 0.0224 | 0.0458 | 0.0001 | 7.06 |
| 15 | 1.86 | 0.0138 | 0.0485 | 0.0986 | 0.0000 | 3.28 |
| 16 | 1.90 | 0.0152 | 0.0527 | 0.1070 | 0.0002 | 3.01 |
| 17 | 1.98 | 0.0082 | 0.0282 | 0.0572 | 0.0001 | 5.63 |
| 18 | 2.04 | 0.0117 | 0.0407 | 0.0826 | 0.0015 | 3.77 |
| 19 | 2.09 | 0.0140 | 0.0466 | 0.0943 | 0.0001 | 3.41 |
| 20 | 2.18 | 0.0067 | 0.0232 | 0.0470 | 0.0002 | 6.82 |
| 21 | 2.28 | 0.0095 | 0.0329 | 0.0669 | 0.0003 | 4.78 |
| 22 | 2.46 | 0.0175 | 0.0606 | 0.1230 | 0.0002 | 2.62 |
| 23 | 2.59 | 0.0139 | 0.0502 | 0.1023 | 0.0004 | 3.14 |
| 24 | 2.61 | 0.0133 | 0.0445 | 0.0900 | 0.0001 | 3.56 |
| 25 | 2.62 | 0.0068 | 0.0235 | 0.0478 | 0.0001 | 6.73 |
| 26 | 2.72 | 0.0053 | 0.0186 | 0.0379 | 0.0006 | 8.29 |
| 27 | 2.77 | 0.0127 | 0.0430 | 0.0870 | 0.0005 | 3.66 |
| 28 | 2.81 | 0.0164 | 0.0504 | 0.1011 | 0.0005 | 3.13 |
| 29 | 2.88 | 0.0162 | 0.0541 | 0.1095 | 0.0006 | 2.91 |
| 30 | 2.91 | 0.0067 | 0.0230 | 0.0467 | 0.0004 | 6.81 |
| 31 | 2.95 | 0.0138 | 0.0450 | 0.0909 | 0.0007 | 3.48 |
| 32 | 2.95 | 0.0054 | 0.0184 | 0.0374 | 0.0006 | 8.36 |
| 33 | 3.05 | 0.0149 | 0.0486 | 0.0981 | 0.0068 | 2.88 |
| 34 | 3.12 | 0.0114 | 0.0386 | 0.0781 | 0.0007 | 4.05 |
| 35 | 3.16 | 0.0142 | 0.0453 | 0.0913 | 0.0038 | 3.24 |
| 36 | 3.19 | 0.0157 | 0.0497 | 0.1000 | 0.0028 | 3.03 |
| 37 | 3.21 | 0.0145 | 0.0455 | 0.0915 | 0.0043 | 3.19 |
| 38 | 3.24 | 0.0169 | 0.0545 | 0.1098 | 0.0027 | 2.79 |
| 39 | 3.32 | 0.0176 | 0.0547 | 0.1099 | 0.0057 | 2.64 |
| 40 | 3.33 | 0.0200 | 0.0608 | 0.1219 | 0.0060 | 2.38 |
| 41 | 3.40 | 0.0179 | 0.0564 | 0.1135 | 0.0037 | 2.65 |
| 42 | 3.43 | 0.0153 | 0.0479 | 0.0962 | 0.0074 | 2.88 |
| 43 | 3.44 | 0.0163 | 0.0503 | 0.1011 | 0.0058 | 2.83 |
| 44 | 3.46 | 0.0198 | 0.0595 | 0.1190 | 0.0094 | 2.31 |
| 45 | 3.64 | 0.0169 | 0.0575 | 0.1166 | 0.0074 | 2.45 |
| 46 | 3.65 | 0.0137 | 0.0421 | 0.0845 | 0.0022 | 3.59 |
| 47 | 3.66 | 0.0158 | 0.0489 | 0.0981 | 0.0051 | 2.95 |
| 48 | 3.71 | 0.0132 | 0.0410 | 0.0823 | 0.0025 | 3.66 |
| 49 | 3.74 | 0.0109 | 0.0348 | 0.0701 | 0.0017 | 4.37 |
| 50 | 3.75 | 0.0170 | 0.0519 | 0.1041 | 0.0044 | 2.83 |
| 51 | 3.78 | 0.0124 | 0.0410 | 0.0828 | 0.0072 | 3.30 |
| 52 | 3.78 | 0.0137 | 0.0439 | 0.0885 | 0.0048 | 3.26 |
| 53 | 3.82 | 0.0132 | 0.0411 | 0.0826 | 0.0067 | 3.33 |
| 54 | 3.84 | 0.0077 | 0.0256 | 0.0517 | 0.0080 | 4.74 |
| 55 | 3.87 | 0.0153 | 0.0483 | 0.0972 | 0.0026 | 3.13 |
| 56 | 3.89 | 0.0117 | 0.0373 | 0.0752 | 0.0030 | 3.94 |
| 57 | 3.92 | 0.0157 | 0.0482 | 0.0967 | 0.0028 | 3.12 |
| 58 | 3.97 | 0.0193 | 0.0614 | 0.1237 | 0.0052 | 2.39 |
| 59 | 4.03 | 0.0171 | 0.0528 | 0.1061 | 0.0049 | 2.76 |
| 60 | 4.04 | 0.0176 | 0.0548 | 0.1100 | 0.0048 | 2.67 |
| 61 | 4.05 | 0.0235 | 0.0707 | 0.1417 | 0.0061 | 2.07 |
| 62 | 4.08 | 0.0065 | 0.0211 | 0.0425 | 0.0098 | 5.16 |
| 63 | 4.12 | 0.0223 | 0.0678 | 0.1360 | 0.0050 | 2.18 |
| 64 | 4.12 | 0.0206 | 0.0661 | 0.1332 | 0.0047 | 2.25 |
| 65 | 4.16 | 0.0168 | 0.0523 | 0.1050 | 0.0043 | 2.81 |
| 66 | 4.21 | 0.0234 | 0.0740 | 0.1490 | 0.0044 | 2.03 |
| 67 | 4.23 | 0.0185 | 0.0559 | 0.1120 | 0.0048 | 2.62 |
| 68 | 4.25 | 0.0200 | 0.0597 | 0.1194 | 0.0063 | 2.41 |
| 69 | 4.30 | 0.0205 | 0.0646 | 0.1299 | 0.0062 | 2.25 |
| 70 | 4.30 | 0.0212 | 0.0655 | 0.1316 | 0.0060 | 2.23 |
| 71 | 4.42 | 0.0219 | 0.0652 | 0.1304 | 0.0059 | 2.24 |
| 72 | 4.45 | 0.0274 | 0.0785 | 0.1563 | 0.0078 | 1.84 |
| 73 | 4.48 | 0.0228 | 0.0683 | 0.1368 | 0.0145 | 1.92 |
| 74 | 4.50 | 0.0265 | 0.0760 | 0.1513 | 0.0095 | 1.86 |
| 75 | 4.58 | 0.0273 | 0.0786 | 0.1566 | 0.0082 | 1.83 |
| 76 | 4.65 | 0.0339 | 0.0960 | 0.1909 | 0.0064 | 1.55 |
| 77 | 4.67 | 0.0253 | 0.0725 | 0.1444 | 0.0096 | 1.94 |
| 78 | 4.70 | 0.0276 | 0.0784 | 0.1561 | 0.0066 | 1.87 |
| 79 | 4.70 | 0.0280 | 0.0795 | 0.1581 | 0.0057 | 1.87 |
| 80 | 4.72 | 0.0261 | 0.0737 | 0.1466 | 0.0099 | 1.90 |
| 81 | 4.77 | 0.0199 | 0.0580 | 0.1157 | 0.0043 | 2.56 |
| 82 | 4.79 | 0.0243 | 0.0685 | 0.1362 | 0.0069 | 2.11 |
| 83 | 4.86 | 0.0268 | 0.0746 | 0.1482 | 0.0066 | 1.96 |
| 84 | 4.94 | 0.0269 | 0.0755 | 0.1501 | 0.0063 | 1.95 |
| 85 | 4.98 | 0.0158 | 0.0444 | 0.0884 | 0.0178 | 2.56 |
| 86 | 5.01 | 0.0213 | 0.0596 | 0.1185 | 0.0223 | 1.94 |
| 87 | 5.03 | 0.0206 | 0.0574 | 0.1140 | 0.0147 | 2.21 |
| 88 | 5.06 | 0.0209 | 0.0583 | 0.1158 | 0.0096 | 2.34 |
| 89 | 5.10 | 0.0200 | 0.0557 | 0.1105 | 0.0119 | 2.35 |
| 90 | 5.11 | 0.0172 | 0.0477 | 0.0947 | 0.0056 | 2.98 |
| 91 | 5.32 | 0.0194 | 0.0535 | 0.1060 | 0.0115 | 2.45 |
| 92 | 5.44 | 0.0213 | 0.0585 | 0.1160 | 0.0122 | 2.25 |
| 93 | 5.58 | 0.0225 | 0.0639 | 0.1271 | 0.0089 | 2.19 |
| 94 | 5.58 | 0.0223 | 0.0631 | 0.1255 | 0.0084 | 2.23 |
| 95 | 5.64 | 0.0209 | 0.0595 | 0.1184 | 0.0030 | 2.55 |
| 96 | 5.65 | 0.0211 | 0.0590 | 0.1172 | 0.0038 | 2.53 |
| 97 | 5.70 | 0.0174 | 0.0494 | 0.0983 | 0.0090 | 2.73 |
| 98 | 5.80 | 0.0319 | 0.0888 | 0.1764 | 0.0131 | 1.56 |
| 99 | 5.82 | 0.0270 | 0.0741 | 0.1468 | 0.0117 | 1.86 |
| 100 | 5.83 | 0.0228 | 0.0640 | 0.1272 | 0.0139 | 2.04 |
| 101 | 5.86 | 0.0293 | 0.0800 | 0.1585 | 0.0152 | 1.67 |
| 102 | 5.89 | 0.0325 | 0.0913 | 0.1816 | 0.0094 | 1.58 |
| 103 | 5.90 | 0.0316 | 0.0883 | 0.1754 | 0.0136 | 1.56 |
| 104 | 5.90 | 0.0302 | 0.0833 | 0.1653 | 0.0118 | 1.67 |
| 105 | 5.92 | 0.0287 | 0.0795 | 0.1579 | 0.0156 | 1.67 |
| 106 | 5.99 | 0.0155 | 0.0431 | 0.0856 | 0.0071 | 3.17 |
| 107 | 6.01 | 0.0278 | 0.0756 | 0.1497 | 0.0074 | 1.92 |
| 108 | 6.05 | 0.0324 | 0.0905 | 0.1797 | 0.0074 | 1.63 |
| 109 | 6.08 | 0.0242 | 0.0694 | 0.1382 | 0.0102 | 2.00 |
| 110 | 6.13 | 0.0280 | 0.0760 | 0.1504 | 0.0199 | 1.66 |
| 111 | 6.18 | 0.0185 | 0.0494 | 0.0975 | 0.0067 | 2.84 |
| 112 | 6.28 | 0.0276 | 0.0770 | 0.1529 | 0.0033 | 1.98 |
| 113 | 6.91 | 0.0282 | 0.0737 | 0.1453 | 0.0000 | 2.16 |
| 114 | 7.14 | 0.0385 | 0.0992 | 0.1951 | 0.0088 | 1.47 |
| 115 | 7.18 | 0.0317 | 0.0824 | 0.1622 | 0.0010 | 1.91 |
| 116 | 7.41 | 0.0441 | 0.1135 | 0.2232 | 0.0162 | 1.23 |
| 117 | 7.60 | 0.0144 | 0.0367 | 0.0721 | 0.0420 | 2.02 |
| 118 | 7.64 | 0.0134 | 0.0341 | 0.0669 | 0.0000 | 4.67 |
| 119 | 7.75 | 0.0119 | 0.0302 | 0.0593 | 0.0657 | 1.66 |
| 120 | 7.77 | 0.0141 | 0.0358 | 0.0704 | 0.0000 | 4.44 |

Over the whole mesh at 300 K, with the branches numbered by frequency and the means weighted by heat capacity:

| Branch | Mean THz | Heat capacity (kJ/(m³ K)) | Mean speed (km/s) | Mean width (THz) | Particle conductivity (mW/(m K)) |
| --- | --- | --- | --- | --- | --- |
| 1 | 1.02 | 15.8 | 1.347 | 0.0185 | 197.0 |
| 2 | 1.08 | 15.8 | 1.356 | 0.0199 | 167.1 |
| 3 | 1.28 | 15.8 | 1.056 | 0.0270 | 202.8 |
| 4 | 1.38 | 16.0 | 0.798 | 0.0309 | 39.6 |
| 5 | 1.47 | 15.9 | 0.630 | 0.0315 | 20.5 |
| 6 | 1.53 | 15.9 | 0.488 | 0.0313 | 11.4 |
| 7 | 1.59 | 15.9 | 0.300 | 0.0371 | 4.8 |
| 8 | 1.63 | 15.9 | 0.346 | 0.0349 | 5.5 |
| 9 | 1.67 | 15.9 | 0.296 | 0.0350 | 3.4 |
| 10 | 1.70 | 15.9 | 0.297 | 0.0344 | 3.3 |
| 11 | 1.74 | 15.9 | 0.376 | 0.0344 | 6.4 |
| 12 | 1.77 | 15.9 | 0.417 | 0.0333 | 7.2 |
| 13 | 1.84 | 15.9 | 0.464 | 0.0340 | 10.2 |
| 14 | 1.88 | 15.9 | 0.435 | 0.0359 | 8.3 |
| 15 | 1.92 | 15.9 | 0.462 | 0.0370 | 8.4 |
| 16 | 1.97 | 15.9 | 0.635 | 0.0364 | 14.4 |
| 17 | 2.03 | 15.9 | 0.439 | 0.0380 | 6.8 |
| 18 | 2.09 | 15.9 | 0.453 | 0.0369 | 7.4 |
| 19 | 2.14 | 15.9 | 0.498 | 0.0357 | 12.2 |
| 20 | 2.26 | 15.8 | 0.466 | 0.0369 | 7.7 |
| 21 | 2.40 | 15.8 | 0.687 | 0.0339 | 17.7 |
| 22 | 2.48 | 15.8 | 0.731 | 0.0350 | 18.2 |
| 23 | 2.54 | 15.8 | 0.598 | 0.0397 | 11.0 |
| 24 | 2.60 | 15.8 | 0.522 | 0.0369 | 9.1 |
| 25 | 2.68 | 15.8 | 0.603 | 0.0455 | 9.4 |
| 26 | 2.73 | 15.8 | 0.567 | 0.0427 | 9.8 |
| 27 | 2.79 | 15.8 | 0.578 | 0.0451 | 9.8 |
| 28 | 2.83 | 15.7 | 0.608 | 0.0500 | 10.8 |
| 29 | 2.89 | 15.7 | 0.686 | 0.0499 | 11.3 |
| 30 | 2.94 | 15.7 | 0.452 | 0.0473 | 5.4 |
| 31 | 2.99 | 15.7 | 0.501 | 0.0538 | 4.7 |
| 32 | 3.03 | 15.7 | 0.374 | 0.0543 | 3.4 |
| 33 | 3.08 | 15.7 | 0.473 | 0.0546 | 4.9 |
| 34 | 3.12 | 15.7 | 0.401 | 0.0516 | 3.9 |
| 35 | 3.16 | 15.7 | 0.381 | 0.0536 | 3.4 |
| 36 | 3.20 | 15.7 | 0.335 | 0.0533 | 2.4 |
| 37 | 3.24 | 15.7 | 0.340 | 0.0529 | 2.9 |
| 38 | 3.28 | 15.7 | 0.377 | 0.0515 | 3.6 |
| 39 | 3.32 | 15.6 | 0.330 | 0.0540 | 2.2 |
| 40 | 3.36 | 15.6 | 0.361 | 0.0550 | 3.3 |
| 41 | 3.40 | 15.6 | 0.306 | 0.0589 | 1.8 |
| 42 | 3.43 | 15.6 | 0.281 | 0.0648 | 1.4 |
| 43 | 3.46 | 15.6 | 0.363 | 0.0603 | 3.0 |
| 44 | 3.50 | 15.6 | 0.374 | 0.0551 | 2.7 |
| 45 | 3.56 | 15.6 | 0.343 | 0.0574 | 2.1 |
| 46 | 3.59 | 15.6 | 0.446 | 0.0565 | 4.3 |
| 47 | 3.62 | 15.6 | 0.344 | 0.0564 | 2.5 |
| 48 | 3.66 | 15.6 | 0.310 | 0.0569 | 2.3 |
| 49 | 3.69 | 15.6 | 0.375 | 0.0571 | 3.2 |
| 50 | 3.73 | 15.6 | 0.407 | 0.0566 | 4.2 |
| 51 | 3.77 | 15.5 | 0.386 | 0.0516 | 3.6 |
| 52 | 3.80 | 15.5 | 0.328 | 0.0485 | 2.9 |
| 53 | 3.83 | 15.5 | 0.267 | 0.0476 | 1.6 |
| 54 | 3.87 | 15.5 | 0.311 | 0.0470 | 2.2 |
| 55 | 3.91 | 15.5 | 0.389 | 0.0471 | 3.7 |
| 56 | 3.94 | 15.5 | 0.323 | 0.0483 | 2.5 |
| 57 | 3.97 | 15.5 | 0.410 | 0.0488 | 4.4 |
| 58 | 4.01 | 15.5 | 0.340 | 0.0533 | 2.3 |
| 59 | 4.05 | 15.5 | 0.329 | 0.0553 | 2.0 |
| 60 | 4.08 | 15.5 | 0.353 | 0.0554 | 2.2 |
| 61 | 4.11 | 15.5 | 0.299 | 0.0566 | 2.1 |
| 62 | 4.14 | 15.4 | 0.344 | 0.0557 | 2.3 |
| 63 | 4.17 | 15.4 | 0.355 | 0.0587 | 2.7 |
| 64 | 4.20 | 15.4 | 0.329 | 0.0601 | 1.9 |
| 65 | 4.24 | 15.4 | 0.347 | 0.0574 | 4.4 |
| 66 | 4.27 | 15.4 | 0.294 | 0.0621 | 1.5 |
| 67 | 4.30 | 15.4 | 0.323 | 0.0636 | 1.9 |
| 68 | 4.32 | 15.4 | 0.250 | 0.0626 | 1.1 |
| 69 | 4.36 | 15.4 | 0.278 | 0.0662 | 1.3 |
| 70 | 4.39 | 15.4 | 0.257 | 0.0670 | 1.2 |
| 71 | 4.41 | 15.4 | 0.247 | 0.0692 | 1.1 |
| 72 | 4.44 | 15.4 | 0.212 | 0.0702 | 0.7 |
| 73 | 4.47 | 15.4 | 0.201 | 0.0713 | 0.6 |
| 74 | 4.50 | 15.3 | 0.200 | 0.0726 | 0.6 |
| 75 | 4.53 | 15.3 | 0.271 | 0.0712 | 1.2 |
| 76 | 4.56 | 15.3 | 0.255 | 0.0720 | 1.0 |
| 77 | 4.59 | 15.3 | 0.220 | 0.0734 | 0.8 |
| 78 | 4.62 | 15.3 | 0.211 | 0.0760 | 0.6 |
| 79 | 4.65 | 15.3 | 0.195 | 0.0764 | 0.5 |
| 80 | 4.68 | 15.3 | 0.203 | 0.0780 | 0.6 |
| 81 | 4.71 | 15.3 | 0.246 | 0.0783 | 0.8 |
| 82 | 4.75 | 15.3 | 0.300 | 0.0815 | 1.3 |
| 83 | 4.79 | 15.3 | 0.310 | 0.0813 | 1.2 |
| 84 | 4.84 | 15.2 | 0.241 | 0.0811 | 0.7 |
| 85 | 4.92 | 15.2 | 0.326 | 0.0744 | 1.5 |
| 86 | 4.95 | 15.2 | 0.317 | 0.0800 | 1.4 |
| 87 | 4.98 | 15.2 | 0.333 | 0.0861 | 1.4 |
| 88 | 5.02 | 15.2 | 0.292 | 0.0812 | 1.1 |
| 89 | 5.14 | 15.1 | 0.225 | 0.0883 | 0.6 |
| 90 | 5.17 | 15.1 | 0.250 | 0.0808 | 0.9 |
| 91 | 5.24 | 15.1 | 0.257 | 0.0836 | 0.8 |
| 92 | 5.29 | 15.1 | 0.322 | 0.0765 | 1.5 |
| 93 | 5.42 | 15.1 | 0.582 | 0.0777 | 5.0 |
| 94 | 5.44 | 15.0 | 0.599 | 0.0714 | 5.8 |
| 95 | 5.51 | 15.0 | 0.643 | 0.0730 | 5.7 |
| 96 | 5.57 | 15.0 | 0.675 | 0.0797 | 5.8 |
| 97 | 5.72 | 14.9 | 0.254 | 0.0872 | 1.0 |
| 98 | 5.75 | 14.9 | 0.226 | 0.0910 | 0.8 |
| 99 | 5.78 | 14.9 | 0.149 | 0.0927 | 0.3 |
| 100 | 5.81 | 14.9 | 0.173 | 0.0901 | 0.3 |
| 101 | 5.84 | 14.9 | 0.161 | 0.0928 | 0.3 |
| 102 | 5.86 | 14.9 | 0.177 | 0.0922 | 0.3 |
| 103 | 5.89 | 14.9 | 0.195 | 0.0915 | 0.5 |
| 104 | 5.91 | 14.9 | 0.173 | 0.0904 | 0.3 |
| 105 | 5.96 | 14.9 | 0.207 | 0.0902 | 0.6 |
| 106 | 5.98 | 14.8 | 0.197 | 0.0898 | 0.5 |
| 107 | 6.03 | 14.8 | 0.189 | 0.0766 | 0.4 |
| 108 | 6.07 | 14.8 | 0.203 | 0.0851 | 0.5 |
| 109 | 6.09 | 14.8 | 0.179 | 0.0844 | 0.4 |
| 110 | 6.13 | 14.8 | 0.209 | 0.0773 | 0.6 |
| 111 | 6.16 | 14.8 | 0.281 | 0.0764 | 1.2 |
| 112 | 6.23 | 14.8 | 0.398 | 0.0807 | 2.1 |
| 113 | 7.10 | 14.4 | 0.703 | 0.0835 | 5.4 |
| 114 | 7.22 | 14.3 | 0.564 | 0.0966 | 3.0 |
| 115 | 7.32 | 14.3 | 0.583 | 0.0948 | 3.3 |
| 116 | 7.40 | 14.3 | 0.495 | 0.1016 | 2.3 |
| 117 | 7.53 | 14.2 | 0.404 | 0.0885 | 1.7 |
| 118 | 7.57 | 14.2 | 0.373 | 0.0817 | 1.5 |
| 119 | 7.68 | 14.1 | 0.343 | 0.0827 | 1.4 |
| 120 | 7.71 | 14.1 | 0.290 | 0.0955 | 0.8 |

The heat capacity comes to 1.85 MJ/(m³ K), and the last column to 1.04 W/(m K). The mean mode moves at 0.39 km/s and has a width of 0.061 THz, against a mean spacing between branches of 7.77/120 = 0.065 THz. Weighted by the particle conductivity, the median speed is 1.76 km/s, the median lifetime 8.6 ps and the median mean free path 17 nm.

#### The conductivity

Conductivities are in W/(m K). x, y and z are the Cartesian axes in which the conventional cell's unit vectors are a = (1.000, 0.000, 0.000), b = (0.000, 1.000, 0.000), c = (0.000, 0.000, 1.000).

| T (K) | xx | yy | zz | yz | xz | xy | Mean as particles | Mean between branches | Mean in total | Width ÷ frequency, capped at 100%, mean by heat capacity |
| --- | --- | --- | --- | --- | --- | --- | --- | --- | --- | --- |
| 50 | 12.768 | 9.871 | 5.215 | −0.014 | −0.014 | −0.004 | 9.167 | 0.118 | 9.285 | 0.2% |
| 100 | 4.757 | 4.098 | 1.904 | −0.004 | −0.007 | −0.001 | 3.319 | 0.267 | 3.586 | 0.5% |
| 150 | 3.187 | 2.845 | 1.284 | −0.003 | −0.006 | 0.000 | 2.107 | 0.331 | 2.438 | 0.7% |
| 200 | 2.492 | 2.255 | 1.019 | −0.002 | −0.005 | 0.000 | 1.563 | 0.359 | 1.922 | 1.0% |
| 300 | 1.815 | 1.659 | 0.771 | −0.002 | −0.004 | 0.000 | 1.040 | 0.375 | 1.415 | 1.4% |
| 400 | 1.469 | 1.350 | 0.648 | −0.001 | −0.004 | 0.000 | 0.781 | 0.374 | 1.156 | 1.9% |
| 500 | 1.253 | 1.159 | 0.573 | −0.001 | −0.004 | 0.000 | 0.626 | 0.369 | 0.995 | 2.4% |
| 600 | 1.104 | 1.028 | 0.522 | −0.001 | −0.003 | 0.000 | 0.523 | 0.362 | 0.885 | 2.9% |
| 750 | 0.949 | 0.893 | 0.469 | −0.001 | −0.003 | 0.000 | 0.419 | 0.351 | 0.770 | 3.6% |
| 900 | 0.842 | 0.800 | 0.432 | −0.001 | −0.003 | 0.000 | 0.350 | 0.341 | 0.691 | 4.3% |

At 300 K the principal values are 0.771, 1.66 and 1.82, and the terms between branches give 27% of the mean. From 300 to 600 K the mean goes as T to the power −0.68, where particles with a classical heat capacity would give −1. The value at 50 K hangs on few modes, and is the least sure.

With the heat capacity C, the mean conductivity gives the diffusivity κ/C, which sets how fast a change of temperature spreads, and the effusivity √(κC), which sets how much heat a surface takes up.

| T (K) | κ (W/(m K)) | C (MJ/(m³ K)) | Diffusivity (mm²/s) | Effusivity (W √s/(m² K)) |
| --- | --- | --- | --- | --- |
| 100 | 3.59 | 1.39 | 2.58 | 2230 |
| 300 | 1.41 | 1.85 | 0.767 | 1620 |
| 600 | 0.885 | 1.90 | 0.465 | 1300 |

#### Which phonons carry it

| Frequency (THz) | Particle conductivity at 300 K (mW/(m K)) |
| --- | --- |
| 0.00 to 0.39 | 0.0 |
| 0.39 to 0.78 | 235.2 |
| 0.78 to 1.17 | 244.6 |
| 1.17 to 1.55 | 155.8 |
| 1.55 to 1.94 | 63.4 |
| 1.94 to 2.33 | 46.7 |
| 2.33 to 2.72 | 74.8 |
| 2.72 to 3.11 | 46.9 |
| 3.11 to 3.50 | 30.8 |
| 3.50 to 3.89 | 32.9 |
| 3.89 to 4.28 | 29.8 |
| 4.28 to 4.66 | 13.1 |
| 4.66 to 5.05 | 9.8 |
| 5.05 to 5.44 | 9.2 |
| 5.44 to 5.83 | 19.4 |
| 5.83 to 6.22 | 6.2 |
| 6.22 to 6.61 | 1.6 |
| 6.61 to 7.00 | 0.0 |
| 7.00 to 7.39 | 10.7 |
| 7.39 to 7.77 | 8.7 |

| Mean free path up to (nm) | Share of the particle conductivity |
| --- | --- |
| 0.48 | 0.7% |
| 0.96 | 4.3% |
| 1.9 | 13.5% |
| 3.9 | 25.7% |
| 7.7 | 41.0% |
| 15 | 49.4% |
| 31 | 62.7% |
| 62 | 84.0% |
| 124 | 95.6% |

Walls a distance L apart add a rate of about v/L to each mode. This is the mean conductivity with them, taking the terms between branches as unchanged, beside that of an isotopically pure crystal.

| T (K) | Large crystal | L = 10 nm | L = 30 nm | L = 100 nm | L = 1,000 nm | No isotopes |
| --- | --- | --- | --- | --- | --- | --- |
| 100 | 3.59 | 1.01 | 1.52 | 2.19 | 3.25 | 3.72 |
| 300 | 1.41 | 0.846 | 1.04 | 1.22 | 1.38 | 1.44 |
| 600 | 0.885 | 0.664 | 0.754 | 0.826 | 0.877 | 0.893 |

#### Convergence

At 300 K, as means over directions in W/(m K):

| Run | Wave vectors | Range of the constants (Å) | As particles | Between branches | Total |
| --- | --- | --- | --- | --- | --- |
| Main | 120 | 6.24 | 1.040 | 0.375 | 1.415 |
| Coarser mesh | 48 | 6.24 | 0.904 | 0.395 | 1.299 |
| Coarser mesh and shorter range | 48 | 5.11 | 1.065 | 0.395 | 1.461 |

The runs' differences give an error bar on the mean at 300 K. Where the finer mesh gives more, what a mesh misses is taken to go as its spacing.

| Source | Arithmetic | Change (W/(m K)) |
| --- | --- | --- |
| Mesh, carried on to an endless one | (1.415 − 1.299)/(∛(120/48) − 1) | 0.325 |
| Range of the constants | 1.461 − 1.299 | 0.162 |

The root of the sum of their squares is 0.363 W/(m K).

A finite mesh misses the longest sound waves, and relaxation times treat collisions that keep the crystal momentum as if they resisted the flow. Both tend to make the value too low, and leaving out four-phonon scattering and defects makes it too high.

### Ordering F2-2

The structure (10 atoms in the primitive cell) is at rest in the potential, and its harmonic constants come from a supercell of 260 atoms.

#### How anharmonic it is

Six supercells were drawn at each temperature from the harmonic phonons' own distribution of displacements, with zero-point motion and without modes under 0.3 THz. The measure is the rms of the force that the harmonic constants miss, over the rms of the whole force. Perturbation theory is taken here to be rough where that passes 0.4.

| T (K) | All atoms | Cr | Se | Yb | U |
| --- | --- | --- | --- | --- | --- |
| 100 | 0.153 | 0.156 | 0.150 | 0.161 | 0.160 |
| 300 | 0.236 | 0.260 | 0.224 | 0.242 | 0.242 |
| 600 | 0.330 | 0.355 | 0.316 | 0.372 | 0.324 |

#### Third-order force constants

Each atom of the primitive cell was moved by ±0.03 Å along each axis, together with each atom within 6.24 Å of it, in a supercell of 120 atoms. That took 16,920 supercells. From the force F on a third atom, Φ = −[F(+,+) − F(+,−) − F(−,+) + F(−,−)]/(4h²), where h is the step. The constants were kept for the 11,338 ordered sets of three atoms, the first in the primitive cell, that all lie within that range of one another. They should not depend on the order of the three, and averaging over the orders changed them by 0.98%. They should also sum to zero over any one atom, since moving the whole crystal costs nothing. The cut-off breaks that rule slightly, and restoring it changed them by 2.69%.

#### Widths

A mode decays into two others, or merges with one, at a rate given by the golden rule, and its width is that rate over 2π. The sum runs over a mesh of 960 wave vectors, of which 484 are distinct, with tetrahedra for the conservation of energy. Natural isotopes add a width that doesn't depend on temperature. Widths here are full widths in THz, and a lifetime is τ = 1/(2π × width). These are the optical modes at Γ. The rule fails for a mode that is wider than its frequency, and overstates the isotopes' width in a flat branch. No separate long-range electric term is added to the phonons, so the splitting of longitudinal from transverse optical modes is missing at Γ and rough near it.

| Mode | THz | Width at 100 K | 300 K | 600 K | From isotopes | Lifetime at 300 K (ps) |
| --- | --- | --- | --- | --- | --- | --- |
| 4 | 1.81 | 0.0056 | 0.0207 | 0.0423 | 0.0002 | 7.62 |
| 5 | 1.98 | 0.0071 | 0.0250 | 0.0509 | 0.0001 | 6.34 |
| 6 | 2.19 | 0.0102 | 0.0355 | 0.0721 | 0.0001 | 4.47 |
| 7 | 2.46 | 0.0190 | 0.0661 | 0.1340 | 0.0001 | 2.40 |
| 8 | 2.61 | 0.0139 | 0.0471 | 0.0953 | 0.0001 | 3.37 |
| 9 | 2.76 | 0.0131 | 0.0442 | 0.0896 | 0.0006 | 3.55 |
| 10 | 2.85 | 0.0151 | 0.0531 | 0.1080 | 0.0008 | 2.95 |
| 11 | 3.18 | 0.0150 | 0.0470 | 0.0944 | 0.0023 | 3.23 |
| 12 | 3.37 | 0.0225 | 0.0677 | 0.1354 | 0.0054 | 2.18 |
| 13 | 3.65 | 0.0142 | 0.0493 | 0.1001 | 0.0062 | 2.87 |
| 14 | 3.72 | 0.0166 | 0.0507 | 0.1017 | 0.0039 | 2.91 |
| 15 | 3.98 | 0.0036 | 0.0117 | 0.0236 | 0.0122 | 6.67 |
| 16 | 4.09 | 0.0279 | 0.0839 | 0.1679 | 0.0085 | 1.72 |
| 17 | 4.36 | 0.0219 | 0.0633 | 0.1263 | 0.0051 | 2.33 |
| 18 | 4.46 | 0.0243 | 0.0735 | 0.1472 | 0.0136 | 1.83 |
| 19 | 4.52 | 0.0141 | 0.0418 | 0.0835 | 0.0087 | 3.15 |
| 20 | 4.78 | 0.0184 | 0.0547 | 0.1093 | 0.0110 | 2.42 |
| 21 | 4.96 | 0.0323 | 0.0905 | 0.1799 | 0.0055 | 1.66 |
| 22 | 5.03 | 0.0219 | 0.0613 | 0.1218 | 0.0290 | 1.76 |
| 23 | 5.37 | 0.0171 | 0.0477 | 0.0948 | 0.0165 | 2.48 |
| 24 | 5.61 | 0.0220 | 0.0628 | 0.1250 | 0.0005 | 2.51 |
| 25 | 5.68 | 0.0241 | 0.0666 | 0.1321 | 0.0018 | 2.33 |
| 26 | 5.72 | 0.0265 | 0.0754 | 0.1501 | 0.0064 | 1.94 |
| 27 | 6.08 | 0.0151 | 0.0418 | 0.0829 | 0.0105 | 3.05 |
| 28 | 6.18 | 0.0281 | 0.0784 | 0.1558 | 0.0105 | 1.79 |
| 29 | 7.16 | 0.0410 | 0.1058 | 0.2081 | 0.0089 | 1.39 |
| 30 | 7.70 | 0.0179 | 0.0456 | 0.0896 | 0.0016 | 3.37 |

Over the whole mesh at 300 K, with the branches numbered by frequency and the means weighted by heat capacity:

| Branch | Mean THz | Heat capacity (kJ/(m³ K)) | Mean speed (km/s) | Mean width (THz) | Particle conductivity (mW/(m K)) |
| --- | --- | --- | --- | --- | --- |
| 1 | 1.38 | 63.9 | 0.820 | 0.0260 | 299.7 |
| 2 | 1.49 | 63.8 | 0.834 | 0.0292 | 264.1 |
| 3 | 1.69 | 63.7 | 0.706 | 0.0298 | 312.4 |
| 4 | 1.91 | 63.7 | 0.635 | 0.0341 | 66.3 |
| 5 | 2.21 | 63.5 | 0.771 | 0.0300 | 97.2 |
| 6 | 2.40 | 63.4 | 0.698 | 0.0317 | 64.1 |
| 7 | 2.73 | 63.2 | 0.921 | 0.0414 | 102.5 |
| 8 | 2.97 | 63.0 | 0.646 | 0.0481 | 37.4 |
| 9 | 3.14 | 62.9 | 0.605 | 0.0508 | 34.7 |
| 10 | 3.29 | 62.7 | 0.625 | 0.0519 | 35.9 |
| 11 | 3.43 | 62.6 | 0.623 | 0.0512 | 35.7 |
| 12 | 3.62 | 62.4 | 0.546 | 0.0579 | 25.4 |
| 13 | 3.75 | 62.3 | 0.516 | 0.0535 | 27.6 |
| 14 | 3.88 | 62.2 | 0.508 | 0.0555 | 25.3 |
| 15 | 4.05 | 62.0 | 0.512 | 0.0546 | 22.1 |
| 16 | 4.19 | 61.8 | 0.457 | 0.0504 | 17.1 |
| 17 | 4.34 | 61.7 | 0.516 | 0.0611 | 16.9 |
| 18 | 4.43 | 61.6 | 0.472 | 0.0659 | 14.4 |
| 19 | 4.53 | 61.5 | 0.481 | 0.0681 | 13.7 |
| 20 | 4.66 | 61.3 | 0.478 | 0.0709 | 13.9 |
| 21 | 4.80 | 61.1 | 0.398 | 0.0774 | 8.1 |
| 22 | 4.98 | 60.9 | 0.310 | 0.0846 | 5.2 |
| 23 | 5.22 | 60.6 | 0.273 | 0.0761 | 4.1 |
| 24 | 5.50 | 60.2 | 0.657 | 0.0710 | 25.4 |
| 25 | 5.86 | 59.7 | 0.363 | 0.0846 | 6.3 |
| 26 | 5.90 | 59.6 | 0.349 | 0.0863 | 5.6 |
| 27 | 6.09 | 59.3 | 0.419 | 0.0764 | 8.9 |
| 28 | 6.17 | 59.2 | 0.421 | 0.0866 | 8.1 |
| 29 | 7.25 | 57.4 | 0.510 | 0.0880 | 11.9 |
| 30 | 7.60 | 56.8 | 0.308 | 0.0836 | 5.0 |

The heat capacity comes to 1.85 MJ/(m³ K), and the last column to 1.61 W/(m K). The mean mode moves at 0.55 km/s and has a width of 0.059 THz, against a mean spacing between branches of 7.69/30 = 0.26 THz. Weighted by the particle conductivity, the median speed is 1.61 km/s, the median lifetime 6.8 ps and the median mean free path 9.5 nm.

#### The conductivity

Conductivities are in W/(m K). x, y and z are the Cartesian axes in which the conventional cell's unit vectors are a = (−1.000, 0.000, 0.000), b = (0.000, 1.000, 0.000), c = (0.000, 0.000, −1.000).

| T (K) | xx | yy | zz | yz | xz | xy | Mean as particles | Mean between branches | Mean in total | Width ÷ frequency, capped at 100%, mean by heat capacity |
| --- | --- | --- | --- | --- | --- | --- | --- | --- | --- | --- |
| 50 | 11.279 | 18.728 | 10.487 | 0.263 | 0.051 | −0.029 | 13.467 | 0.031 | 13.498 | 0.2% |
| 100 | 4.553 | 7.136 | 3.716 | 0.082 | 0.018 | −0.011 | 5.052 | 0.083 | 5.135 | 0.4% |
| 150 | 3.073 | 4.633 | 2.371 | 0.048 | 0.011 | −0.007 | 3.246 | 0.113 | 3.359 | 0.7% |
| 200 | 2.389 | 3.490 | 1.778 | 0.034 | 0.008 | −0.005 | 2.419 | 0.133 | 2.552 | 0.9% |
| 300 | 1.718 | 2.385 | 1.217 | 0.022 | 0.005 | −0.003 | 1.615 | 0.159 | 1.773 | 1.4% |
| 400 | 1.382 | 1.842 | 0.946 | 0.016 | 0.004 | −0.003 | 1.215 | 0.175 | 1.390 | 1.8% |
| 500 | 1.179 | 1.518 | 0.787 | 0.013 | 0.003 | −0.002 | 0.975 | 0.187 | 1.161 | 2.3% |
| 600 | 1.043 | 1.303 | 0.682 | 0.011 | 0.003 | −0.002 | 0.814 | 0.195 | 1.009 | 2.7% |
| 750 | 0.905 | 1.088 | 0.579 | 0.008 | 0.002 | −0.001 | 0.653 | 0.204 | 0.857 | 3.4% |
| 900 | 0.811 | 0.944 | 0.511 | 0.007 | 0.002 | −0.001 | 0.545 | 0.211 | 0.756 | 4.1% |

At 300 K the principal values are 1.22, 1.72 and 2.39, and the terms between branches give 9% of the mean. From 300 to 600 K the mean goes as T to the power −0.81, where particles with a classical heat capacity would give −1. The value at 50 K hangs on few modes, and is the least sure.

With the heat capacity C, the mean conductivity gives the diffusivity κ/C, which sets how fast a change of temperature spreads, and the effusivity √(κC), which sets how much heat a surface takes up.

| T (K) | κ (W/(m K)) | C (MJ/(m³ K)) | Diffusivity (mm²/s) | Effusivity (W √s/(m² K)) |
| --- | --- | --- | --- | --- |
| 100 | 5.14 | 1.39 | 3.70 | 2670 |
| 300 | 1.77 | 1.85 | 0.960 | 1810 |
| 600 | 1.01 | 1.91 | 0.530 | 1390 |

#### Which phonons carry it

| Frequency (THz) | Particle conductivity at 300 K (mW/(m K)) |
| --- | --- |
| 0.00 to 0.38 | 20.9 |
| 0.38 to 0.77 | 254.1 |
| 0.77 to 1.15 | 320.5 |
| 1.15 to 1.54 | 222.5 |
| 1.54 to 1.92 | 148.9 |
| 1.92 to 2.31 | 78.1 |
| 2.31 to 2.69 | 108.7 |
| 2.69 to 3.08 | 101.7 |
| 3.08 to 3.46 | 80.3 |
| 3.46 to 3.85 | 79.5 |
| 3.85 to 4.23 | 48.2 |
| 4.23 to 4.62 | 52.4 |
| 4.62 to 5.00 | 22.7 |
| 5.00 to 5.39 | 9.5 |
| 5.39 to 5.77 | 22.5 |
| 5.77 to 6.16 | 21.4 |
| 6.16 to 6.54 | 6.1 |
| 6.54 to 6.93 | 0.0 |
| 6.93 to 7.31 | 9.8 |
| 7.31 to 7.70 | 7.0 |

| Mean free path up to (nm) | Share of the particle conductivity |
| --- | --- |
| 0.48 | 0.3% |
| 0.96 | 2.3% |
| 1.9 | 11.1% |
| 3.9 | 25.3% |
| 7.7 | 46.1% |
| 15 | 56.0% |
| 31 | 70.3% |
| 62 | 86.0% |
| 124 | 95.6% |

Walls a distance L apart add a rate of about v/L to each mode. This is the mean conductivity with them, taking the terms between branches as unchanged, beside that of an isotopically pure crystal.

| T (K) | Large crystal | L = 10 nm | L = 30 nm | L = 100 nm | L = 1,000 nm | No isotopes |
| --- | --- | --- | --- | --- | --- | --- |
| 100 | 5.14 | 1.27 | 2.11 | 3.14 | 4.65 | 5.41 |
| 300 | 1.77 | 0.931 | 1.23 | 1.49 | 1.73 | 1.82 |
| 600 | 1.01 | 0.689 | 0.823 | 0.927 | 0.998 | 1.02 |

#### Convergence

At 300 K, as means over directions in W/(m K):

| Run | Wave vectors | Range of the constants (Å) | As particles | Between branches | Total |
| --- | --- | --- | --- | --- | --- |
| Main | 960 | 6.24 | 1.615 | 0.159 | 1.773 |
| Coarser mesh | 420 | 6.24 | 1.644 | 0.128 | 1.772 |
| Coarser mesh and shorter range | 420 | 5.14 | 1.926 | 0.122 | 2.048 |

The runs' differences give an error bar on the mean at 300 K. Where the finer mesh gives more, what a mesh misses is taken to go as its spacing.

| Source | Arithmetic | Change (W/(m K)) |
| --- | --- | --- |
| Mesh, carried on to an endless one | (1.773 − 1.772)/(∛(960/420) − 1) | 0.003 |
| Range of the constants | 2.048 − 1.772 | 0.276 |

The root of the sum of their squares is 0.276 W/(m K).

A finite mesh misses the longest sound waves, and relaxation times treat collisions that keep the crystal momentum as if they resisted the flow. Both tend to make the value too low, and leaving out four-phonon scattering and defects makes it too high.

### The polymorph's values

| T (K) | Mean over directions (W/(m K)) | Share from coherence between branches | Spread among orderings |
| --- | --- | --- | --- |
| 100 | 3.97 | 7% | 0.31 |
| 200 | 2.09 | 14% | 0.12 |
| 300 | 1.49 | 19% | 0.073 |
| 600 | 0.884 | 31% | 0.031 |
| 900 | 0.678 | 40% | 0.020 |

At 300 K the mean is 1.49 ± 0.25 W/(m K). That bar is the mean's alone, and covers the mesh and the range of the third-order constants, but those constants weren't tested against DFT for ordering F2-1, ordering F2-4 or ordering F2-2. It doesn't cover the harmonic supercell's size, four-phonon scattering, the shift of frequencies with temperature or defects, which may matter more.

At 300 K ordering F2-1 conducts 1.74, 2.08 and 0.608 W/(m K) along its conventional axes a, b and c. Half of its particle part comes from mean free paths under 6.9 nm, and grains of 30 nm would bring the average over the orderings down to 1.11 W/(m K).

The error bar is the weighted mean of the orderings' own, which are 0.234 for ordering F2-1, 0.363 for ordering F2-4 and 0.276 for ordering F2-2. A screw axis or glide plane pairs bands on the zone's faces. Where the mesh has points there, their heat can be counted as coherence, so that share may be too high and the particle part too low. The total is hardly affected, but the figures for grains and free paths rest on the particle part. In ordering F2-1 a shorter range for the third-order constants changes the value by 15%, so it isn't converged in that range. This is the lattice's part alone. If it is a metal, as in the DFT that relaxed it, the electrons carry heat too and scatter the phonons, and both are left out. In ordering F2-2 a shorter range for the third-order constants changes the value by 16%, so it isn't converged in that range. As relaxed in the potential, ordering F2-1 has only the symmetry P1 within the tolerance used, so tensors' entries that DFT's Pmma forbids, and small differences between its equal sites, shouldn't be trusted. This potential isn't exactly invariant under rotation, so that need not be a real distortion. The potential has no spins, so magnetic order, its heat capacity and its coupling to the lattice are left out. As relaxed in the potential, ordering F2-4 has only the symmetry P1 within the tolerance used, so tensors' entries that DFT's Pm forbids, and small differences between its equal sites, shouldn't be trusted. This potential isn't exactly invariant under rotation, so that need not be a real distortion. As relaxed in the potential, ordering F2-2 has only the symmetry P1 within the tolerance used, so tensors' entries that DFT's Amm2 forbids, and small differences between its equal sites, shouldn't be trusted. This potential isn't exactly invariant under rotation, so that need not be a real distortion. For Yb in ordering F2-4 40% of the rms force isn't harmonic at 600 K, so that element's motion is rough from there. No separate long-range electric term is added to the phonons, so the splitting of longitudinal from transverse optical modes is missing at Γ and rough near it. The values are for a perfect crystal, and assume that the phase survives at each temperature.



Further known sources of error: the mesh of k-points or wave vectors.

## Carrier masses

The bands are VASP's, in r²SCAN, with a Hubbard U where the polymorph has one.

### Carrier masses of YbUCr2Se6 (F2)

The values are means over the orderings F2-4 (7%) and F2-1 (86%), by the shares that they stand for at 300 K. The other 7% of the polymorph is left out, and may differ. Each is treated as a perfect crystal, so the scattering by disorder among them is left out.

### Ordering F2-4

#### The bands

The cell, in Å, is the one relaxed in r²SCAN+rVV10, with 40 atoms. Tensors below are in its Cartesian frame, directions in square brackets are the nearest short multiples of its vectors, within 8°, and k-points are fractions of its reciprocal vectors.

```
    7.6580     0.0000     0.0000
    0.0000     9.3208     0.0000
   -0.0019     0.0000    11.9830
```

The density was found in r²SCAN+U without spin–orbit coupling, in VASP, with plane waves to 500 eV on a 4×3×3 mesh. rVV10, which serves the forces, is left out. The density didn't settle in the first tries, of 100 and 200 steps, which the time below includes. The energy was then minimised directly in 114 steps, and the iterations shown are a restart from those orbitals. U − J is 3 eV on Cr d, as fixed by matching half of HSE06's gap in this compound; 9.2 eV on Yb f, as fixed by linear response in this compound; 4.1 eV on uranium f, as fixed by linear response in this compound. In the run that relaxed it, with no Hubbard term, the cell was a metal. The moments were started parallel, which needn't be the lowest order, with a net 36 μB, and the cell ended with 32.0. That state is kept at every temperature. That parts the two spins' edges by 90 meV for holes and 326 meV for electrons. Once heat disorders the moments both spins would count alike, which can double a band's effective density of states and add up to (k/e) ln 2 to the size of its Seebeck coefficient. In F2-4 the size of Yb's spin moment ends at 1.00, 0.01, 0.01 and 1.00 μB, so that run describes Yb³⁺ on some sites and Yb²⁺ on the rest. The atoms weren't relaxed around this charge order, and no other was tried. In separate runs on ordering F2-2, HSE06 favours Yb²⁺ with U⁴⁺ and these Hubbard terms favour Yb³⁺ with U³⁺, so the valence is unsettled. An added carrier may change an ion's valence instead of entering a band.

VASP printed these iterations, with the energy, its change and the residuals:

```
       N       E                     dE             d eps       ncg     rms          rms(c)
DAV:   1    -0.968614169104E+03   -0.96861E+03   -0.10531E-04 14530   0.897E-02    0.493E-02
DAV:   2    -0.968614174162E+03   -0.50580E-05   -0.57498E-05 13260   0.628E-02    0.122E-01
DAV:   3    -0.968614176435E+03   -0.22736E-05   -0.22540E-05 11520   0.434E-02    0.130E-01
DAV:   4    -0.968614177846E+03   -0.14103E-05   -0.16302E-05 11370   0.400E-02    0.130E-01
DAV:   5    -0.968614179412E+03   -0.15667E-05   -0.13738E-05 10770   0.334E-02
   1 F= -.96861418E+03 E0= -.96861418E+03  d E =-.154369E-27  mag=    32.0000
```

Transport needs the bands' slopes within a few kT of each edge, which a uniform mesh smooths over where a valley is narrow. So the levels were found on a 6×6×4 mesh, and its spacing was then halved at some of the places where a band bends sharply near an edge, the sharpest first. That gave 103 distinct k-points, 56 of them on the uniform mesh. 49 valence and 24 conduction levels come within 1.2 eV of the edges, and BoltzTraP2 fitted each by a Fourier series that reaches 206 Å in real space. The density, the levels and the fit took 20174 s on 60 CPUs (AMD EPYC).

These are the levels in eV that VASP returned at those k-points, beginning with the nearest to either edge. V1 is the highest valence level and C1 the lowest conduction level.

| k | V3 | V2 | V1 | C1 | C2 | C3 |
| --- | --- | --- | --- | --- | --- | --- |
| (0, 0, 0) | 5.8245 | 5.8550 | 5.8995 | 6.3986 | 6.4287 | 6.6635 |
| (0, 0, 0.062) | 5.8070 | 5.8463 | 5.8967 | 6.4074 | 6.4337 | 6.6593 |
| (0, 0.042, 0) | 5.8227 | 5.8519 | 5.8874 | 6.4017 | 6.4340 | 6.6687 |
| (0, 0, 0.125) | 5.7921 | 5.8271 | 5.8881 | 6.4326 | 6.4483 | 6.6475 |
| (0, 0.042, 0.062) | 5.8044 | 5.8433 | 5.8853 | 6.4105 | 6.4391 | 6.6647 |
| (0.042, 0, 0) | 5.8041 | 5.8432 | 5.8874 | 6.4291 | 6.4312 | 6.6466 |
| (0, 0.083, 0) | 5.8137 | 5.8390 | 5.8623 | 6.4111 | 6.4497 | 6.6836 |
| (0.042, 0, −0.062) | 5.7999 | 5.8512 | 5.8861 | 6.4334 | 6.4367 | 6.6419 |
| (0.042, 0, 0.062) | 5.7996 | 5.8327 | 5.8844 | 6.4356 | 6.4394 | 6.6422 |
| (0, 0.083, 0.062) | 5.7930 | 5.8329 | 5.8603 | 6.4197 | 6.4550 | 6.6796 |
| (0.042, 0.042, 0) | 5.7959 | 5.8409 | 5.8751 | 6.4320 | 6.4366 | 6.6516 |
| (0.042, 0.042, −0.062) | 5.7879 | 5.8487 | 5.8745 | 6.4362 | 6.4422 | 6.6470 |
| (0.042, 0.042, 0.062) | 5.7877 | 5.8308 | 5.8725 | 6.4406 | 6.4427 | 6.6472 |
| (0, 0.125, 0) | 5.7782 | 5.8214 | 5.8477 | 6.4262 | 6.4751 | 6.7056 |
| (0, 0.125, 0.062) | 5.7605 | 5.8169 | 5.8413 | 6.4346 | 6.4806 | 6.7018 |
| (0.083, 0, 0) | 5.7877 | 5.8026 | 5.8604 | 6.4382 | 6.5073 | 6.6251 |
| (0.083, 0, −0.125) | 5.7715 | 5.8332 | 5.8578 | 6.4592 | 6.5132 | 6.6078 |
| (0.042, 0.083, 0) | 5.7840 | 5.8320 | 5.8480 | 6.4408 | 6.4524 | 6.6659 |
| (0, 0.083, 0.125) | 5.7503 | 5.8161 | 5.8526 | 6.4442 | 6.4703 | 6.6683 |
| (0, 0, 0.25) | 5.7408 | 5.7721 | 5.8534 | 6.4991 | 6.5163 | 6.6099 |
| (0.042, 0.083, −0.062) | 5.7547 | 5.8360 | 5.8507 | 6.4449 | 6.4582 | 6.6616 |
| (0.083, 0, 0.125) | 5.7703 | 5.8105 | 5.8527 | 6.4556 | 6.5325 | 6.6085 |
| (0, 0.167, 0) | 5.7255 | 5.8072 | 5.8373 | 6.4462 | 6.5092 | 6.7311 |
| (0.042, 0.083, 0.062) | 5.7666 | 5.8251 | 5.8444 | 6.4507 | 6.4572 | 6.6612 |
| (0.042, 0.125, 0) | 5.7504 | 5.8123 | 5.8322 | 6.4552 | 6.4778 | 6.6876 |
| (0.042, 0.125, −0.062) | 5.7264 | 5.8071 | 5.8379 | 6.4591 | 6.4838 | 6.6840 |
| (0.083, 0.083, 0) | 5.7482 | 5.7930 | 5.8193 | 6.4594 | 6.5178 | 6.6445 |
| (0.083, 0, −0.25) | 5.7223 | 5.8018 | 5.8386 | 6.5089 | 6.5516 | 6.5781 |
| (0.167, 0, 0) | 5.6507 | 5.7230 | 5.8059 | 6.4610 | 6.5838 | 6.7077 |
| (0.042, 0.125, 0.062) | 5.7338 | 5.8111 | 5.8225 | 6.4648 | 6.4828 | 6.6826 |
| (0.083, 0, 0.25) | 5.7200 | 5.7829 | 5.8292 | 6.5029 | 6.5782 | 6.5816 |
| (0.083, 0.083, −0.125) | 5.7352 | 5.8129 | 5.8274 | 6.4810 | 6.5221 | 6.6290 |
| (0, 0.167, 0.125) | 5.6745 | 5.7858 | 5.8068 | 6.4769 | 6.5316 | 6.7143 |
| (0.083, 0.083, 0.125) | 5.7344 | 5.8048 | 5.8100 | 6.4776 | 6.5418 | 6.6276 |
| (0, 0.083, 0.25) | 5.7045 | 5.7619 | 5.8179 | 6.5188 | 6.5273 | 6.6337 |
| (0, 0.25, 0) | 5.6607 | 5.7700 | 5.8130 | 6.4980 | 6.5997 | 6.7704 |
| (0.5, 0, 0) | 5.3190 | 5.5340 | 5.6333 | 6.4866 | 6.5056 | 6.5642 |
| (0.083, 0.083, −0.25) | 5.6893 | 5.7870 | 5.8066 | 6.5307 | 6.5535 | 6.6074 |
| (0.083, 0.167, −0.125) | 5.6568 | 5.7378 | 5.8048 | 6.5401 | 6.5509 | 6.6833 |
| (0.333, 0, 0) | 5.4359 | 5.4799 | 5.7166 | 6.4936 | 6.5226 | 6.6394 |
| (0, 0, 0.375) | 5.6607 | 5.7161 | 5.7955 | 6.5475 | 6.5756 | 6.6047 |
| (0.083, 0.083, 0.25) | 5.6871 | 5.7722 | 5.7945 | 6.5266 | 6.5804 | 6.6046 |
| (0.167, 0, −0.25) | 5.6640 | 5.7682 | 5.7941 | 6.5222 | 6.5499 | 6.6649 |
| (0.083, 0, −0.375) | 5.6439 | 5.7368 | 5.7924 | 6.5469 | 6.5715 | 6.6085 |
| (0.5, 0.333, 0) | 5.3445 | 5.4155 | 5.4397 | 6.5063 | 6.5730 | 6.6668 |
| (0.083, 0.167, 0.125) | 5.6571 | 5.7354 | 5.7881 | 6.5389 | 6.5683 | 6.6762 |
| (0.167, 0, 0.25) | 5.6600 | 5.7468 | 5.7804 | 6.5149 | 6.5484 | 6.6835 |
| (0.5, 0.167, 0) | 5.3364 | 5.4774 | 5.5442 | 6.5154 | 6.5406 | 6.6131 |
| (0.083, 0, 0.375) | 5.6406 | 5.7266 | 5.7812 | 6.5423 | 6.5726 | 6.6184 |
| (0.083, 0.167, 0) | 5.6639 | 5.7573 | 5.7811 | 6.5191 | 6.5477 | 6.6940 |
| (0, 0.333, 0) | 5.6205 | 5.7229 | 5.7782 | 6.5595 | 6.7123 | 6.7827 |
| (0.333, 0, 0.25) | 5.4385 | 5.4885 | 5.6655 | 6.5210 | 6.5484 | 6.6959 |
| (0.333, 0, −0.25) | 5.4376 | 5.4934 | 5.6829 | 6.5219 | 6.5594 | 6.7034 |
| (0, 0.25, 0.125) | 5.6256 | 5.7469 | 5.7735 | 6.5251 | 6.6232 | 6.7550 |
| (0.083, 0.25, −0.125) | 5.5997 | 5.6834 | 5.7703 | 6.5882 | 6.6353 | 6.7433 |
| (0, 0.083, 0.375) | 5.6265 | 5.7056 | 5.7604 | 6.5668 | 6.5793 | 6.6261 |
| (0.083, 0.25, 0.125) | 5.5987 | 5.6807 | 5.7597 | 6.6055 | 6.6316 | 6.7293 |
| (0.083, 0.083, −0.375) | 5.6125 | 5.7263 | 5.7593 | 6.5588 | 6.5897 | 6.6271 |
| (0, 0.167, 0.25) | 5.6233 | 5.7329 | 5.7499 | 6.5439 | 6.5895 | 6.6799 |
| (0.167, 0.167, 0) | 5.6018 | 5.6408 | 5.6977 | 6.5449 | 6.6510 | 6.7244 |
| (0.5, 0, 0.25) | 5.3555 | 5.5049 | 5.5748 | 6.5467 | 6.5682 | 6.6650 |
| (0.083, 0.083, 0.375) | 5.6091 | 5.7166 | 5.7490 | 6.5640 | 6.5875 | 6.6272 |
| (0.083, 0.25, 0) | 5.6283 | 5.7240 | 5.7483 | 6.5901 | 6.6117 | 6.7473 |
| (0.5, 0.5, 0) | 5.3895 | 5.3920 | 5.4102 | 6.5500 | 6.5749 | 6.6160 |
| (0, 0, 0.5) | 5.6695 | 5.6916 | 5.7398 | 6.5512 | 6.5632 | 6.6349 |
| (0.167, 0.167, −0.25) | 5.5811 | 5.6666 | 5.7445 | 6.5920 | 6.6269 | 6.6867 |
| (0.167, 0, 0.5) | 5.6471 | 5.7153 | 5.7186 | 6.5541 | 6.5684 | 6.6502 |
| (0.333, 0.167, 0) | 5.4080 | 5.4685 | 5.5994 | 6.5545 | 6.5910 | 6.6484 |
| (0.333, 0.333, 0) | 5.3820 | 5.4319 | 5.4966 | 6.5551 | 6.6395 | 6.6906 |
| (0.167, 0.167, 0.25) | 5.5748 | 5.6521 | 5.7288 | 6.5961 | 6.6219 | 6.7079 |
| (0.333, 0.5, 0) | 5.3739 | 5.3843 | 5.4643 | 6.5722 | 6.5921 | 6.7277 |
| (0.333, 0, 0.5) | 5.5139 | 5.6186 | 5.6253 | 6.5749 | 6.5991 | 6.6831 |
| (0, 0.5, 0) | 5.5982 | 5.6261 | 5.7177 | 6.6537 | 6.7862 | 6.7997 |
| (0.333, 0.167, 0.25) | 5.4206 | 5.4676 | 5.5857 | 6.5831 | 6.6233 | 6.6804 |
| (0.333, 0.167, −0.25) | 5.4285 | 5.4606 | 5.5996 | 6.5839 | 6.6309 | 6.6936 |
| (0.5, 0.167, 0.25) | 5.3656 | 5.4614 | 5.5088 | 6.5906 | 6.6080 | 6.6808 |
| (0, 0.167, 0.5) | 5.5204 | 5.6351 | 5.6526 | 6.5929 | 6.6244 | 6.7245 |
| (0.5, 0.333, 0.25) | 5.3485 | 5.4241 | 5.4409 | 6.5952 | 6.6609 | 6.7232 |
| (0.5, 0, 0.5) | 5.4081 | 5.4538 | 5.5036 | 6.6017 | 6.6428 | 6.7009 |
| (0.167, 0.167, 0.5) | 5.5216 | 5.6397 | 5.6899 | 6.6106 | 6.6371 | 6.7005 |
| (0.167, 0.333, −0.25) | 5.4497 | 5.5446 | 5.6753 | 6.6743 | 6.7555 | 6.7968 |
| (0, 0.333, 0.25) | 5.4879 | 5.6322 | 5.6459 | 6.6230 | 6.7503 | 6.7904 |
| (0.167, 0.333, 0.25) | 5.4317 | 5.5156 | 5.6684 | 6.6932 | 6.7280 | 6.7936 |
| (0.333, 0.333, 0.25) | 5.3828 | 5.4080 | 5.5253 | 6.6365 | 6.6952 | 6.7644 |
| (0.5, 0.5, 0.25) | 5.3634 | 5.4029 | 5.4236 | 6.6384 | 6.6622 | 6.6965 |
| (0.333, 0.333, −0.25) | 5.3949 | 5.4073 | 5.5380 | 6.6463 | 6.6788 | 6.7701 |
| (0, 0.333, 0.5) | 5.3248 | 5.4653 | 5.5603 | 6.6546 | 6.7216 | 6.8447 |
| (0.167, 0.333, 0.5) | 5.3712 | 5.5141 | 5.6216 | 6.6571 | 6.7399 | 6.8227 |
| (0.333, 0.167, 0.5) | 5.4339 | 5.5597 | 5.6199 | 6.6667 | 6.6747 | 6.7212 |
| (0.167, 0.333, 0) | 5.5097 | 5.5153 | 5.6225 | 6.7105 | 6.7536 | 6.7686 |
| (0.333, 0.5, −0.25) | 5.3618 | 5.4012 | 5.5082 | 6.6789 | 6.6997 | 6.7344 |
| (0, 0.5, 0.25) | 5.4906 | 5.5533 | 5.5695 | 6.6803 | 6.7587 | 6.8328 |
| (0.333, 0.5, 0.25) | 5.3556 | 5.3945 | 5.4952 | 6.6826 | 6.7125 | 6.7387 |
| (0.167, 0.5, −0.25) | 5.3775 | 5.5478 | 5.6123 | 6.7174 | 6.7763 | 6.7945 |
| (0.167, 0.5, 0.5) | 5.3388 | 5.4667 | 5.5713 | 6.6863 | 6.7627 | 6.8374 |
| (0.5, 0.167, 0.5) | 5.4158 | 5.4359 | 5.4594 | 6.6865 | 6.7348 | 6.7448 |
| (0, 0.5, 0.5) | 5.3355 | 5.3719 | 5.4961 | 6.6923 | 6.7533 | 6.8187 |
| (0.167, 0.5, 0.25) | 5.3723 | 5.5366 | 5.6011 | 6.7054 | 6.7618 | 6.8111 |
| (0.333, 0.333, 0.5) | 5.3531 | 5.4752 | 5.5838 | 6.7141 | 6.7720 | 6.7986 |
| (0.167, 0.5, 0) | 5.4565 | 5.5157 | 5.5567 | 6.7227 | 6.7659 | 6.7830 |
| (0.333, 0.5, 0.5) | 5.3532 | 5.4385 | 5.5480 | 6.7299 | 6.7896 | 6.8511 |
| (0.5, 0.333, 0.5) | 5.3761 | 5.4292 | 5.4424 | 6.7840 | 6.8073 | 6.8272 |
| (0.5, 0.5, 0.5) | 5.3346 | 5.4106 | 5.4380 | 6.8312 | 6.8406 | 6.8408 |

BoltzTraP2 returned 5.8995 eV for the valence band's top and 6.3986 eV for the conduction band's bottom. Their difference is a gap of 0.499 eV, against 0.000 eV in the run that relaxed the cell, which had rVV10 and other settings, and no Hubbard term. The gap is left as it is, with no hybrid's correction.

A series can swing between its points, so 28 further k-points beside the edges were calculated and kept out of the fit:

| k | V1 calculated | V1 fitted | C1 calculated | C1 fitted |
| --- | --- | --- | --- | --- |
| (−0.005, 0.007, 0.018) | 5.8987 | 5.8987 | 6.3997 | 6.4000 |
| (0.026, −0.019, 0.013) | 5.8916 | 5.8917 | 6.4124 | 6.4158 |
| (0.016, 0.047, −0.048) | 5.8816 | 5.8815 | 6.4114 | 6.4131 |
| (0.068, −0.038, −0.088) | 5.8598 | 5.8602 | 6.4506 | 6.4523 |
| (−0.005, 0.007, 0.268) | 5.8465 | 5.8471 | 6.5079 | 6.5092 |
| (0.026, −0.019, 0.263) | 5.8428 | 5.8432 | 6.5061 | 6.5075 |
| (0.016, 0.047, 0.202) | 5.8549 | 5.8537 | 6.4841 | 6.4790 |
| (0.068, −0.038, 0.162) | 5.8477 | 5.8453 | 6.4695 | 6.4678 |
| (−0.005, 0.174, 0.018) | 5.8348 | 5.8346 | 6.4511 | 6.4513 |
| (0.026, 0.148, 0.013) | 5.8339 | 5.8338 | 6.4489 | 6.4511 |
| (0.016, 0.214, −0.048) | 5.8186 | 5.8171 | 6.4817 | 6.4837 |
| (0.068, 0.129, −0.088) | 5.8244 | 5.8227 | 6.4954 | 6.4904 |
| (0.162, 0.007, 0.018) | 5.8078 | 5.8071 | 6.4598 | 6.4585 |
| (0.193, −0.019, 0.013) | 5.7885 | 5.7866 | 6.4699 | 6.4711 |
| (0.183, 0.047, −0.048) | 5.7821 | 5.7823 | 6.4764 | 6.4766 |
| (0.235, −0.038, −0.088) | 5.7590 | 5.7595 | 6.4931 | 6.4938 |
| (0.162, 0.007, −0.232) | 5.7991 | 5.7999 | 6.5158 | 6.5162 |
| (0.193, −0.019, −0.237) | 5.7771 | 5.7799 | 6.5217 | 6.5214 |
| (0.183, 0.047, −0.298) | 5.7644 | 5.7671 | 6.5365 | 6.5422 |
| (0.235, −0.038, −0.338) | 5.7268 | 5.7281 | 6.5347 | 6.5486 |
| (0.329, 0.007, 0.018) | 5.7181 | 5.7178 | 6.4942 | 6.4936 |
| (0.359, −0.019, 0.013) | 5.6985 | 5.6963 | 6.4954 | 6.4953 |
| (0.349, 0.047, −0.048) | 5.6947 | 5.6916 | 6.5014 | 6.5028 |
| (0.401, −0.038, −0.088) | 5.6648 | 5.6572 | 6.4998 | 6.5020 |
| (0.495, 0.007, 0.018) | 5.6329 | 5.6328 | 6.4871 | 6.4872 |
| (−0.474, −0.019, 0.013) | 5.6363 | 5.6347 | 6.4880 | 6.4886 |
| (−0.484, 0.047, −0.048) | 5.6230 | 5.6219 | 6.4952 | 6.4952 |
| (−0.432, −0.038, −0.088) | 5.6408 | 5.6348 | 6.5028 | 6.5011 |

Over all the bands, weighted by how near each level is to its edge, the root mean square miss is 4.8 meV. The series doesn't overshoot the calculated edges.

#### Valleys and band edges

A valley is a minimum of a band's distance from the gap. Minima with a barrier of under 15 meV between them count as one valley, which is placed at a point of symmetry if it holds one, and its depth is that of its lowest point. These lie within 0.3 eV of their edge. Copies are those that symmetry makes, less any that are joined in that way, and more copies or bands hold more carriers at the same energy. Each band here holds one electron to a cell, since the two spins are counted apart.

| Carriers | k | Depth (eV) | Copies | Bands |
| --- | --- | --- | --- | --- |
| holes | (0, 0, 0) | 0.000 | 1 | 1 |
| holes | (0, 0, 0) | 0.044 | 1 | 1 |
| holes | (0, 0, 0) | 0.075 | 1 | 2 |
| holes | (0, 0, 0) | 0.190 | 1 | 1 |
| holes | (0, 0, 0.5) | 0.220 | 1 | 1 |
| holes | (0, 0, 0) | 0.295 | 1 | 1 |
| electrons | (0, 0, 0) | 0.000 | 1 | 1 |
| electrons | (0, 0, 0) | 0.027 | 1 | 1 |
| electrons | (0.5, 0, 0) | 0.107 | 1 | 1 |
| electrons | (0.5, 0, 0) | 0.166 | 1 | 1 |
| electrons | (0.5, 0.5, 0) | 0.217 | 1 | 2 |
| electrons | (0.5, 0, 0) | 0.239 | 1 | 1 |
| electrons | (0, 0, 0.5) | 0.275 | 1 | 1 |

The highest valence band is 0.49 eV wide among the calculated points, and the lowest conduction band 0.43 eV.

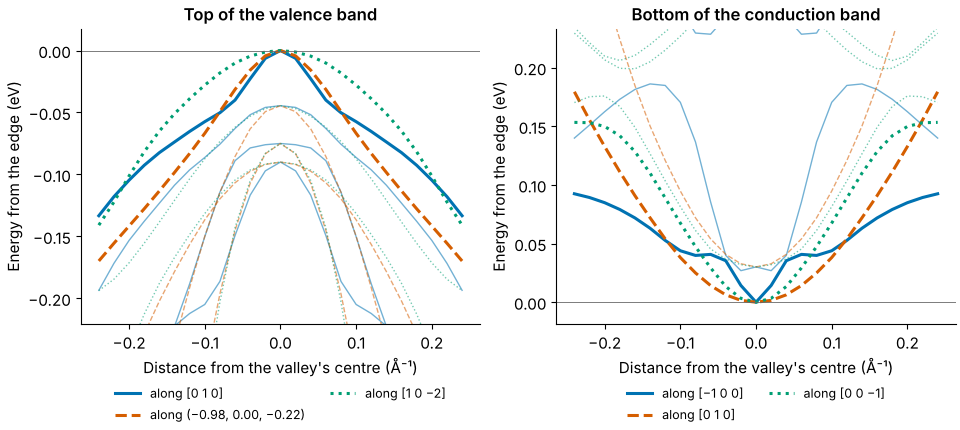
The interpolated bands of ordering F2-4 of YbUCr2Se6 (F2) near each edge, in r²SCAN+U, along the three principal axes of that side's conductivity. Thick lines are the band at the edge, and thin ones any of the next three that come into view. The two panels have their own scales.

The band at the holes' edge, in eV from that edge, through k = (0, 0, 0):

| Distance (Å⁻¹) | Along [0 1 0] | Along (−0.98, 0.00, −0.22) | Along [1 0 −2] |
| --- | --- | --- | --- |
| −0.24 | −0.1333 | −0.1698 | −0.1409 |
| −0.22 | −0.1179 | −0.1555 | −0.1222 |
| −0.20 | −0.1046 | −0.1416 | −0.1012 |
| −0.18 | −0.0926 | −0.1277 | −0.0817 |
| −0.16 | −0.0824 | −0.1133 | −0.0650 |
| −0.14 | −0.0738 | −0.0984 | −0.0510 |
| −0.12 | −0.0653 | −0.0831 | −0.0389 |
| −0.10 | −0.0574 | −0.0668 | −0.0279 |
| −0.08 | −0.0502 | −0.0492 | −0.0181 |
| −0.06 | −0.0400 | −0.0314 | −0.0101 |
| −0.04 | −0.0228 | −0.0158 | −0.0045 |
| −0.02 | −0.0063 | −0.0043 | −0.0012 |
| 0.00 | 0.0000 | 0.0000 | 0.0000 |
| 0.02 | −0.0063 | −0.0043 | −0.0012 |
| 0.04 | −0.0228 | −0.0158 | −0.0045 |
| 0.06 | −0.0400 | −0.0314 | −0.0101 |
| 0.08 | −0.0502 | −0.0492 | −0.0181 |
| 0.10 | −0.0574 | −0.0668 | −0.0279 |
| 0.12 | −0.0653 | −0.0831 | −0.0389 |
| 0.14 | −0.0738 | −0.0984 | −0.0510 |
| 0.16 | −0.0824 | −0.1133 | −0.0650 |
| 0.18 | −0.0926 | −0.1277 | −0.0817 |
| 0.20 | −0.1046 | −0.1416 | −0.1012 |
| 0.22 | −0.1179 | −0.1555 | −0.1222 |
| 0.24 | −0.1333 | −0.1698 | −0.1409 |

Its rise is its mean move away from the gap at ±0.04 Å⁻¹, and a parabola has m/mₑ = 3.81 eV Å² × k² over that rise. These masses are the fitted series' at this one point, and the next section's average over all the warm carriers. A rise that is smaller than the fit's miss of 4.8 meV gives only a rough one.

| Along | Rise (meV) | Mass (mₑ) |
| --- | --- | --- |
| [0 1 0] | 22.80 | 0.27 |
| (−0.98, 0.00, −0.22) | 15.80 | 0.39 |
| [1 0 −2] | 4.50 | 1.4 |

The band at the electrons' edge, in eV from that edge, through k = (0, 0, 0):

| Distance (Å⁻¹) | Along [−1 0 0] | Along [0 1 0] | Along [0 0 −1] |
| --- | --- | --- | --- |
| −0.24 | 0.0925 | 0.1795 | 0.1534 |
| −0.22 | 0.0893 | 0.1554 | 0.1531 |
| −0.20 | 0.0849 | 0.1328 | 0.1499 |
| −0.18 | 0.0791 | 0.1112 | 0.1420 |
| −0.16 | 0.0719 | 0.0909 | 0.1285 |
| −0.14 | 0.0631 | 0.0720 | 0.1101 |
| −0.12 | 0.0527 | 0.0540 | 0.0889 |
| −0.10 | 0.0439 | 0.0381 | 0.0675 |
| −0.08 | 0.0399 | 0.0250 | 0.0474 |
| −0.06 | 0.0408 | 0.0142 | 0.0293 |
| −0.04 | 0.0354 | 0.0063 | 0.0134 |
| −0.02 | 0.0143 | 0.0016 | 0.0033 |
| 0.00 | 0.0000 | 0.0000 | 0.0000 |
| 0.02 | 0.0143 | 0.0016 | 0.0033 |
| 0.04 | 0.0354 | 0.0063 | 0.0134 |
| 0.06 | 0.0408 | 0.0142 | 0.0293 |
| 0.08 | 0.0399 | 0.0250 | 0.0474 |
| 0.10 | 0.0439 | 0.0381 | 0.0675 |
| 0.12 | 0.0527 | 0.0540 | 0.0889 |
| 0.14 | 0.0631 | 0.0720 | 0.1101 |
| 0.16 | 0.0719 | 0.0909 | 0.1285 |
| 0.18 | 0.0791 | 0.1112 | 0.1420 |
| 0.20 | 0.0849 | 0.1328 | 0.1499 |
| 0.22 | 0.0893 | 0.1554 | 0.1531 |
| 0.24 | 0.0925 | 0.1795 | 0.1534 |

Its rises and masses are found in the same way.

| Along | Rise (meV) | Mass (mₑ) |
| --- | --- | --- |
| [−1 0 0] | 35.40 | 0.17 |
| [0 1 0] | 6.30 | 0.97 |
| [0 0 −1] | 13.40 | 0.45 |

#### Effective masses

The mass that counts for conduction averages over every valley and band that the carriers occupy. With one time τ between collisions, σ = ne²τ/m, so the calculated σ/τ and n give the tensor 1/m without any knowledge of τ.

For holes at 300 K, BoltzTraP2 returned these densities and conductivities, with σ/τ in 10¹⁶ S/(m s):

| Fermi level into the band (eV) | Holes per cm³ | xx | xy | xz | yy | yz | zz |
| --- | --- | --- | --- | --- | --- | --- | --- |
| −0.170 | 1.30×10¹⁶ | 0.0618 | 0.0000 | 0.0075 | 0.0691 | 0.0000 | 0.0299 |
| −0.150 | 2.83×10¹⁶ | 0.1340 | 0.0000 | 0.0163 | 0.1496 | 0.0000 | 0.0648 |
| −0.130 | 6.12×10¹⁶ | 0.2901 | 0.0000 | 0.0353 | 0.3239 | 0.0000 | 0.1403 |
| −0.110 | 1.32×10¹⁷ | 0.6276 | 0.0000 | 0.0765 | 0.7004 | 0.0000 | 0.3037 |
| −0.090 | 2.86×10¹⁷ | 1.3544 | 0.0000 | 0.1653 | 1.5098 | 0.0000 | 0.6563 |
| −0.070 | 6.16×10¹⁷ | 2.9090 | 0.0000 | 0.3560 | 3.2347 | 0.0000 | 1.4136 |
| −0.050 | 1.31×10¹⁸ | 6.1860 | 0.0000 | 0.7610 | 6.8434 | 0.0000 | 3.0239 |
| −0.030 | 2.76×10¹⁸ | 12.9067 | 0.0000 | 1.6028 | 14.1323 | 0.0000 | 6.3829 |
| −0.010 | 5.64×10¹⁸ | 26.0643 | 0.0000 | 3.2829 | 28.0008 | 0.0000 | 13.1610 |
| +0.010 | 1.11×10¹⁹ | 50.1898 | 0.0000 | 6.4103 | 52.2637 | 0.0000 | 26.1801 |
| +0.030 | 2.06×10¹⁹ | 91.2406 | 0.0000 | 11.6265 | 91.0186 | 0.0000 | 49.6546 |
| +0.050 | 3.62×10¹⁹ | 156.1560 | 0.0000 | 19.0716 | 148.4800 | 0.0000 | 88.9406 |
| +0.070 | 6.00×10¹⁹ | 251.8180 | 0.0000 | 27.8451 | 229.3640 | 0.0000 | 149.2960 |
| +0.090 | 9.39×10¹⁹ | 383.2930 | 0.0000 | 36.3962 | 338.4490 | 0.0000 | 233.6590 |

Between those rows, the 1.0×10¹⁷ holes per cm³ of a net doping of 10¹⁷ have this σ/τ, in the same unit:

```
    0.4738     0.0000     0.0577
    0.0000     0.5288     0.0000
    0.0577     0.0000     0.2292
```

Dividing by ne²/mₑ = 0.2818, also in that unit, gives 1/m in 1/mₑ:

```
    1.681     0.000     0.205
    0.000     1.877     0.000
    0.205     0.000     0.813
```

Its principal masses are 0.53 along [0 1 0], 0.58 along (0.98, 0.00, 0.22) and 1.3 along [−1 0 2]. The conductivity mass of grains side by side is their harmonic mean, 0.686 mₑ. The Fermi level lies 0.117 eV from the edge, inside the gap, where one parabolic band of free electrons would hold 2.68×10¹⁷ per cm³. The density-of-states mass is therefore (1.00×10¹⁷/2.68×10¹⁷)^(2/3) = 0.519 mₑ.

With four different tenths of the k-points left out of the fit, though never the two at the edges, the conductivity mass is 0.6907, 0.6898, 0.6870 and 0.6988. Its largest change, 0.013 mₑ, is taken as the error from the sampling.

For electrons at 300 K, BoltzTraP2 returned these densities and conductivities, with σ/τ in 10¹⁶ S/(m s):

| Fermi level into the band (eV) | Electrons per cm³ | xx | xy | xz | yy | yz | zz |
| --- | --- | --- | --- | --- | --- | --- | --- |
| −0.169 | 1.45×10¹⁶ | 0.0781 | 0.0000 | 0.0029 | 0.0497 | 0.0000 | 0.0471 |
| −0.149 | 3.15×10¹⁶ | 0.1692 | 0.0000 | 0.0062 | 0.1078 | 0.0000 | 0.1020 |
| −0.129 | 6.82×10¹⁶ | 0.3663 | 0.0000 | 0.0135 | 0.2335 | 0.0000 | 0.2209 |
| −0.109 | 1.48×10¹⁷ | 0.7916 | 0.0000 | 0.0292 | 0.5055 | 0.0000 | 0.4781 |
| −0.089 | 3.19×10¹⁷ | 1.7051 | 0.0000 | 0.0628 | 1.0929 | 0.0000 | 1.0324 |
| −0.069 | 6.88×10¹⁷ | 3.6465 | 0.0000 | 0.1344 | 2.3558 | 0.0000 | 2.2199 |
| −0.049 | 1.47×10¹⁸ | 7.6856 | 0.0000 | 0.2836 | 5.0477 | 0.0000 | 4.7317 |
| −0.029 | 3.12×10¹⁸ | 15.7551 | 0.0000 | 0.5828 | 10.6862 | 0.0000 | 9.9160 |
| −0.009 | 6.47×10¹⁸ | 30.8036 | 0.0000 | 1.1475 | 22.1330 | 0.0000 | 20.1662 |
| +0.011 | 1.30×10¹⁹ | 56.2547 | 0.0000 | 2.1395 | 44.2371 | 0.0000 | 39.1607 |
| +0.031 | 2.49×10¹⁹ | 94.8028 | 0.0000 | 3.8059 | 84.0758 | 0.0000 | 71.5791 |
| +0.051 | 4.55×10¹⁹ | 147.6190 | 0.0000 | 6.6221 | 150.2890 | 0.0000 | 122.2690 |
| +0.071 | 7.92×10¹⁹ | 214.5560 | 0.0000 | 11.3774 | 251.6990 | 0.0000 | 195.6040 |

Between those rows, the 1.0×10¹⁷ electrons per cm³ of a net doping of 10¹⁷ have this σ/τ, in the same unit:

```
    0.5369     0.0000     0.0198
    0.0000     0.3425     0.0000
    0.0198     0.0000     0.3240
```

Dividing by ne²/mₑ = 0.2818, also in that unit, gives 1/m in 1/mₑ:

```
    1.905     0.000     0.070
    0.000     1.215     0.000
    0.070     0.000     1.150
```

Its principal masses are 0.52 along [1 0 0], 0.82 along [0 1 0] and 0.87 along [0 0 1]. The conductivity mass of grains side by side is their harmonic mean, 0.703 mₑ. The Fermi level lies 0.119 eV from the edge, inside the gap, where one parabolic band of free electrons would hold 2.49×10¹⁷ per cm³. The density-of-states mass is therefore (1.00×10¹⁷/2.49×10¹⁷)^(2/3) = 0.545 mₑ.

With four different tenths of the k-points left out of the fit, though never the two at the edges, the conductivity mass is 0.7023, 0.7056, 0.7163 and 0.6982. Its largest change, 0.014 mₑ, is taken as the error from the sampling. BoltzTraP2's four fits and sums, for both carriers, took 76 s on 4 CPUs (AMD EPYC).

Hotter carriers reach further from the edge, where a band is no longer a parabola and other valleys begin:

| Carriers | T (K) | Lightest | Middle | Heaviest | Conductivity mass | Density-of-states mass |
| --- | --- | --- | --- | --- | --- | --- |
| holes | 300 | 0.533 | 0.579 | 1.30 | 0.686 | 0.519 |
| holes | 600 | 0.735 | 0.837 | 1.33 | 0.907 | 0.811 |
| holes | 900 | 0.912 | 1.16 | 1.56 | 1.15 | 1.05 |
| electrons | 300 | 0.523 | 0.823 | 0.875 | 0.703 | 0.545 |
| electrons | 600 | 1.19 | 1.42 | 1.62 | 1.39 | 1.07 |
| electrons | 900 | 1.67 | 2.30 | 2.58 | 2.11 | 1.48 |

#### The undoped crystal

A band holds carriers as N = 2(m kT/2πħ²)^(3/2) levels at its edge would, with m the density-of-states mass above. Heat then excites nᵢ = √(N_c N_v) exp(−E_g/2kT) of each kind. The gap is 0.499 eV, as these bands have it, and is kept at its value for atoms at rest.

| T (K) | N_c (per cm³) | N_v (per cm³) | E_g/2kT | nᵢ (per cm³) | Fermi level above the valence top (eV) |
| --- | --- | --- | --- | --- | --- |
| 300 | 1.01×10¹⁹ | 9.38×10¹⁸ | 9.65 | 6.25×10¹⁴ | 0.249 |
| 600 | 7.86×10¹⁹ | 5.19×10¹⁹ | 4.83 | 5.12×10¹⁷ | 0.239 |
| 900 | 2.35×10²⁰ | 1.41×10²⁰ | 3.22 | 7.28×10¹⁸ | 0.230 |

#### The Hall effect

With one kind of carrier alone, a Hall measurement gives n/r in place of the carriers' density n. With one time between collisions, the factor r is 1 for a single parabolic band, and departs from it where bands are warped or where light and heavy carriers conduct together. The sums were taken on a mesh of 63×55×45. For each carrier, S is the sum of v²(−∂f/∂E) along an axis, in 1/mₑ, and A is that of the slopes times the band's curvature in the plane of two axes, in 1/mₑ². For a field along axis 3, r₃ = A₁₂/(S₁S₂), and likewise for the others. None is given where the carriers would have to move along an axis with a mass over 3, since they would hop. A time that changes with energy would raise r. The fit and these sums took 32 s on 16 CPUs (AMD EPYC).

For holes, axes 1, 2 and 3 lie along [0 1 0], (0.98, 0.00, 0.22) and [1 0 −2].

| T (K) | Per cm³ | S₁ | S₂ | S₃ | A₂₃ | A₁₃ | A₁₂ | r₁ | r₂ | r₃ |
| --- | --- | --- | --- | --- | --- | --- | --- | --- | --- | --- |
| 300 | 10¹⁷ | 1.877 | 1.727 | 0.7671 | 1.227 | 1.288 | 2.964 | 0.93 | 0.89 | 0.91 |
| 300 | 10¹⁹ | 1.691 | 1.665 | 0.7864 | 1.221 | 1.183 | 2.484 | 0.93 | 0.89 | 0.88 |
| 300 | 10²⁰ | 1.269 | 1.473 | 0.8519 | 1.304 | 1.015 | 1.648 | 1.04 | 0.94 | 0.88 |
| 600 | 10¹⁷ | 1.196 | 1.361 | 0.7508 | 1.160 | 0.9078 | 1.534 | 1.14 | 1.01 | 0.94 |
| 600 | 10¹⁹ | 1.174 | 1.349 | 0.7501 | 1.158 | 0.8955 | 1.488 | 1.14 | 1.02 | 0.94 |
| 600 | 10²⁰ | 1.049 | 1.268 | 0.7344 | 1.133 | 0.8211 | 1.248 | 1.22 | 1.07 | 0.94 |
| 900 | 10¹⁷ | 0.8697 | 1.097 | 0.6444 | 0.9648 | 0.6707 | 0.9906 | 1.37 | 1.20 | 1.04 |
| 900 | 10¹⁹ | 0.8624 | 1.092 | 0.6425 | 0.9615 | 0.6658 | 0.9777 | 1.37 | 1.20 | 1.04 |
| 900 | 10²⁰ | 0.8064 | 1.048 | 0.6258 | 0.9312 | 0.6261 | 0.8815 | 1.42 | 1.24 | 1.04 |

For electrons, axes 1, 2 and 3 lie along [−1 0 0], [0 1 0] and [0 0 −1].

| T (K) | Per cm³ | S₁ | S₂ | S₃ | A₂₃ | A₁₃ | A₁₂ | r₁ | r₂ | r₃ |
| --- | --- | --- | --- | --- | --- | --- | --- | --- | --- | --- |
| 300 | 10¹⁷ | 1.911 | 1.215 | 1.144 | 1.352 | 3.197 | 2.005 | 0.97 | 1.46 | 0.86 |
| 300 | 10¹⁹ | 1.609 | 1.213 | 1.081 | 1.274 | 2.582 | 1.668 | 0.97 | 1.48 | 0.85 |
| 300 | 10²⁰ | 0.8918 | 1.101 | 0.8304 | 0.8402 | 1.157 | 0.7479 | 0.92 | 1.57 | 0.76 |
| 600 | 10¹⁷ | 0.6931 | 0.8416 | 0.6306 | 0.4864 | 0.8689 | 0.5368 | 0.92 | 1.99 | 0.92 |
| 600 | 10¹⁹ | 0.6744 | 0.8357 | 0.6225 | 0.4728 | 0.8332 | 0.5141 | 0.91 | 1.99 | 0.91 |
| 600 | 10²⁰ | 0.5610 | 0.7874 | 0.5659 | 0.3745 | 0.6223 | 0.3761 | 0.84 | 1.97 | 0.85 |
| 900 | 10¹⁷ | 0.4052 | 0.6017 | 0.4219 | 0.2178 | 0.4108 | 0.2446 | 0.86 | 2.41 | 1.00 |
| 900 | 10¹⁹ | 0.4014 | 0.5991 | 0.4195 | 0.2143 | 0.4042 | 0.2404 | 0.85 | 2.41 | 1.00 |
| 900 | 10²⁰ | 0.3714 | 0.5774 | 0.3996 | 0.1858 | 0.3541 | 0.2079 | 0.81 | 2.39 | 0.97 |

### Ordering F2-1

#### The bands

The cell, in Å, is the one relaxed in r²SCAN+rVV10, with 20 atoms. Tensors below are in its Cartesian frame, directions in square brackets are the nearest short multiples of its vectors, within 8°, and k-points are fractions of its reciprocal vectors.

```
    0.0000    -3.8327     0.0000
   -9.3154     0.0000     0.0000
    0.0000     0.0000   -12.0154
```

The density was found in r²SCAN+U without spin–orbit coupling, in VASP, with plane waves to 500 eV on a 7×3×2 mesh. rVV10, which serves the forces, is left out. The density didn't settle in the first tries, of 100 and 200 steps, which the time below includes. The energy was then minimised directly in 103 steps, and the iterations shown are a restart from those orbitals. U − J is 3 eV on Cr d, as fixed by matching half of HSE06's gap in this compound; 9.2 eV on Yb f, as fixed by linear response in this compound; 4.1 eV on uranium f, as fixed by linear response in this compound. In the run that relaxed it, with no Hubbard term, the cell was a metal. The moments were started parallel, which needn't be the lowest order, with a net 20 μB, and the cell ended with 16.0. That state is kept at every temperature. That parts the two spins' edges by 252 meV for holes and 341 meV for electrons. Once heat disorders the moments both spins would count alike, which can double a band's effective density of states and add up to (k/e) ln 2 to the size of its Seebeck coefficient. In F2-1 the size of Yb's spin moment ends at 1.00 and 1.00 μB, so that run describes Yb³⁺ and U³⁺. In separate runs on ordering F2-2, HSE06 favours Yb²⁺ with U⁴⁺ and these Hubbard terms favour Yb³⁺ with U³⁺, so the valence is unsettled. An added carrier may change an ion's valence instead of entering a band.

VASP printed these iterations, with the energy, its change and the residuals:

```
       N       E                     dE             d eps       ncg     rms          rms(c)
DAV:   1    -0.484846115615E+03   -0.48485E+03   -0.10771E-04  8040   0.610E-02    0.100E-02
DAV:   2    -0.484846116940E+03   -0.13245E-05   -0.14981E-05  7208   0.500E-02    0.107E-02
DAV:   3    -0.484846117673E+03   -0.73271E-06   -0.65042E-06  6776   0.300E-02    0.132E-02
DAV:   4    -0.484846117685E+03   -0.12522E-07   -0.47201E-06  6688   0.317E-02    0.127E-02
DAV:   5    -0.484846117428E+03    0.25710E-06   -0.41272E-06  6536   0.230E-02
   1 F= -.48484612E+03 E0= -.48484612E+03  d E =-.202973E-12  mag=    16.0000
```

Transport needs the bands' slopes within a few kT of each edge, which a uniform mesh smooths over where a valley is narrow. So the levels were found on a 10×6×4 mesh, and its spacing was then halved, up to three times, wherever a band bends sharply near an edge. That gave 125 distinct k-points, 72 of them on the uniform mesh. 18 valence and 10 conduction levels come within 1.2 eV of the edges, and BoltzTraP2 fitted each by a Fourier series that reaches 206 Å in real space. The density, the levels and the fit took 12181 s on 16 CPUs (AMD EPYC).

These are the levels in eV that VASP returned at the 123 k-points that come nearest to either edge, with the nearest first. V1 is the highest valence level and C1 the lowest conduction level.

| k | V3 | V2 | V1 | C1 | C2 | C3 |
| --- | --- | --- | --- | --- | --- | --- |
| (0, 0, 0) | 5.8525 | 5.8976 | 6.0681 | 6.3806 | 6.4644 | 6.7216 |
| (0, 0.042, 0) | 5.8516 | 5.8836 | 6.0646 | 6.3850 | 6.4691 | 6.7262 |
| (0, 0, 0.062) | 5.8331 | 5.8943 | 6.0640 | 6.3952 | 6.4700 | 6.7278 |
| (0, 0.042, 0.062) | 5.8305 | 5.8821 | 6.0604 | 6.3995 | 6.4748 | 6.7324 |
| (0, 0.083, 0) | 5.8453 | 5.8487 | 6.0544 | 6.3976 | 6.4831 | 6.7395 |
| (0, 0, 0.125) | 5.7966 | 5.8844 | 6.0523 | 6.4366 | 6.4864 | 6.7424 |
| (0, 0.083, 0.125) | 5.7583 | 5.8488 | 6.0387 | 6.4526 | 6.5060 | 6.7647 |
| (0.025, 0, 0.062) | 5.8065 | 5.8773 | 6.0378 | 6.4421 | 6.4751 | 6.7445 |
| (0.025, 0, 0) | 5.8273 | 5.8790 | 6.0373 | 6.4308 | 6.4696 | 6.7382 |
| (0.025, 0.042, 0.062) | 5.8039 | 5.8645 | 6.0348 | 6.4457 | 6.4801 | 6.7490 |
| (0.025, 0.042, 0) | 5.8262 | 5.8643 | 6.0345 | 6.4345 | 6.4745 | 6.7427 |
| (0, 0.167, 0) | 5.7359 | 5.8355 | 6.0193 | 6.4424 | 6.5371 | 6.7900 |
| (0, 0, 0.25) | 5.7393 | 5.8439 | 6.0163 | 6.5432 | 6.5777 | 6.7361 |
| (0, 0.167, 0.125) | 5.6836 | 5.8051 | 6.0028 | 6.4956 | 6.5617 | 6.8171 |
| (0, 0.083, 0.25) | 5.7015 | 5.8105 | 6.0023 | 6.5652 | 6.5918 | 6.7708 |
| (0.05, 0, 0.25) | 5.7092 | 5.8288 | 5.9989 | 6.5566 | 6.6442 | 6.7508 |
| (0.05, 0.083, 0.25) | 5.6766 | 5.7937 | 5.9886 | 6.5784 | 6.6537 | 6.7862 |
| (0.05, 0, 0.375) | 5.6209 | 5.7797 | 5.9845 | 6.6208 | 6.7240 | 6.7536 |
| (0.05, 0, 0.125) | 5.7639 | 5.8443 | 5.9840 | 6.5041 | 6.5750 | 6.7708 |
| (0, 0, 0.375) | 5.6488 | 5.7754 | 5.9830 | 6.6127 | 6.7172 | 6.7517 |
| (0.05, 0.083, 0.125) | 5.7291 | 5.8000 | 5.9761 | 6.5231 | 6.5869 | 6.8089 |
| (0.05, 0.083, 0.375) | 5.5898 | 5.7524 | 5.9724 | 6.6463 | 6.7414 | 6.7757 |
| (0, 0.25, 0) | 5.6464 | 5.8089 | 5.9721 | 6.5049 | 6.6223 | 6.8663 |
| (0, 0, 0.5) | 5.6622 | 5.6938 | 5.9699 | 6.6623 | 6.6887 | 6.8631 |
| (0, 0.083, 0.375) | 5.6141 | 5.7448 | 5.9683 | 6.6387 | 6.7481 | 6.7642 |
| (0.05, 0, 0) | 5.7822 | 5.8454 | 5.9560 | 6.4838 | 6.5529 | 6.7788 |
| (0, 0.167, 0.25) | 5.6146 | 5.7495 | 5.9641 | 6.6255 | 6.6307 | 6.8542 |
| (0.1, 0, 0.5) | 5.6254 | 5.7356 | 5.9600 | 6.6754 | 6.7154 | 6.8026 |
| (0, 0.25, 0.125) | 5.6066 | 5.7719 | 5.9533 | 6.5562 | 6.6484 | 6.8958 |
| (0.05, 0.167, 0.125) | 5.6463 | 5.7283 | 5.9526 | 6.5770 | 6.6211 | 6.8840 |
| (0.05, 0.083, 0) | 5.7514 | 5.7828 | 5.9519 | 6.5017 | 6.5656 | 6.8048 |
| (0.05, 0.167, 0) | 5.6590 | 5.7341 | 5.9333 | 6.5532 | 6.6019 | 6.8560 |
| (0.1, 0.167, 0.5) | 5.4904 | 5.7046 | 5.9273 | 6.7450 | 6.7815 | 6.8562 |
| (0.1, 0, 0) | 5.6839 | 5.7346 | 5.8090 | 6.5230 | 6.8298 | 6.8643 |
| (0, 0.333, 0) | 5.6518 | 5.7666 | 5.9180 | 6.5786 | 6.7354 | 6.9219 |
| (0.05, 0.25, 0.125) | 5.5758 | 5.6779 | 5.9159 | 6.6552 | 6.6783 | 6.9638 |
| (0.3, 0, 0) | 5.2457 | 5.3410 | 5.6719 | 6.5357 | 6.6239 | 6.6818 |
| (0, 0.167, 0.5) | 5.4938 | 5.6422 | 5.9126 | 6.7683 | 6.7848 | 6.9096 |
| (0.1, 0, 0.125) | 5.6678 | 5.7960 | 5.8041 | 6.5399 | 6.8216 | 6.8502 |
| (0.1, 0.083, 0) | 5.6654 | 5.6879 | 5.7914 | 6.5425 | 6.8551 | 6.8925 |
| (0.4, 0, 0.25) | 5.2254 | 5.3604 | 5.4937 | 6.5438 | 6.6977 | 6.8194 |
| (0.2, 0, 0) | 5.3127 | 5.4348 | 5.7831 | 6.5467 | 6.7537 | 6.8619 |
| (0.15, 0, 0) | 5.5260 | 5.5519 | 5.8009 | 6.5476 | 6.8565 | 6.9366 |
| (0.05, 0.25, 0) | 5.5799 | 5.7015 | 5.9010 | 6.6302 | 6.6608 | 6.9337 |
| (0.4, 0, 0.375) | 5.2407 | 5.3102 | 5.4724 | 6.5480 | 6.6351 | 6.8687 |
| (0, 0.333, 0.125) | 5.6195 | 5.7290 | 5.8957 | 6.6281 | 6.7620 | 6.9577 |
| (0.3, 0.333, 0) | 5.2780 | 5.3929 | 5.4941 | 6.5536 | 6.6461 | 6.9235 |
| (0.35, 0, 0.375) | 5.2740 | 5.3133 | 5.5097 | 6.5579 | 6.6634 | 6.8866 |
| (0.1, 0.083, 0.125) | 5.6486 | 5.7316 | 5.8129 | 6.5599 | 6.8390 | 6.8823 |
| (0.45, 0, 0.375) | 5.2192 | 5.3179 | 5.4484 | 6.5600 | 6.6107 | 6.8567 |
| (0.1, 0, 0.25) | 5.6189 | 5.7908 | 5.8884 | 6.5837 | 6.7936 | 6.8205 |
| (0.3, 0.167, 0) | 5.2697 | 5.3620 | 5.5979 | 6.5611 | 6.6702 | 6.6787 |
| (0.15, 0, 0.125) | 5.5121 | 5.6002 | 5.7885 | 6.5625 | 6.8504 | 6.9185 |
| (0.3, 0, 0.25) | 5.2731 | 5.3753 | 5.6112 | 6.5643 | 6.7551 | 6.7621 |
| (0.5, 0, 0.5) | 5.2134 | 5.2954 | 5.4379 | 6.5673 | 6.5743 | 6.8350 |
| (0.15, 0.083, 0) | 5.5183 | 5.5418 | 5.7594 | 6.5690 | 6.9037 | 6.9326 |
| (0.45, 0, 0.5) | 5.2222 | 5.2901 | 5.4443 | 6.5698 | 6.5756 | 6.8548 |
| (0.4, 0.083, 0.375) | 5.2405 | 5.3215 | 5.4649 | 6.5736 | 6.6662 | 6.8718 |
| (0.1, 0.167, 0.25) | 5.5436 | 5.6713 | 5.8718 | 6.6639 | 6.8176 | 6.9315 |
| (0.4, 0, 0.5) | 5.2479 | 5.2766 | 5.4627 | 6.5797 | 6.5825 | 6.9068 |
| (0.05, 0.333, 0.125) | 5.6034 | 5.6381 | 5.8687 | 6.7235 | 6.7819 | 6.9762 |
| (0.35, 0.083, 0.375) | 5.2701 | 5.3235 | 5.5005 | 6.5835 | 6.6971 | 6.8888 |
| (0.4, 0, 0) | 5.2074 | 5.4153 | 5.5205 | 6.5837 | 6.7752 | 6.7849 |
| (0.15, 0.083, 0.125) | 5.5043 | 5.5886 | 5.7522 | 6.5838 | 6.8926 | 6.9150 |
| (0.45, 0.083, 0.375) | 5.2211 | 5.3299 | 5.4418 | 6.5852 | 6.6387 | 6.8614 |
| (0.3, 0.5, 0) | 5.2648 | 5.4293 | 5.4293 | 6.5862 | 6.5862 | 7.2964 |
| (0, 0.417, 0) | 5.7122 | 5.7251 | 5.8587 | 6.6601 | 6.8356 | 6.8732 |
| (0.05, 0.333, 0) | 5.6084 | 5.6531 | 5.8581 | 6.7053 | 6.7601 | 6.9816 |
| (0.45, 0.083, 0.5) | 5.2241 | 5.3031 | 5.4374 | 6.5963 | 6.6028 | 6.8598 |
| (0.1, 0.167, 0) | 5.5535 | 5.6155 | 5.7777 | 6.5986 | 6.8789 | 6.9948 |
| (0.35, 0, 0.5) | 5.2690 | 5.2888 | 5.4910 | 6.6013 | 6.6029 | 6.9699 |
| (0, 0.333, 0.25) | 5.5485 | 5.6448 | 5.8442 | 6.7531 | 6.8297 | 7.0477 |
| (0.2, 0, 0.25) | 5.3655 | 5.5597 | 5.7218 | 6.6059 | 6.7799 | 6.8287 |
| (0.4, 0.083, 0.5) | 5.2489 | 5.2893 | 5.4555 | 6.6078 | 6.6120 | 6.9106 |
| (0, 0.417, 0.125) | 5.6757 | 5.6937 | 5.8327 | 6.7072 | 6.8756 | 6.8991 |
| (0.1, 0.333, 0.5) | 5.3419 | 5.6605 | 5.8310 | 6.8292 | 6.8813 | 6.9854 |
| (0.5, 0, 0.25) | 5.2078 | 5.3646 | 5.4455 | 6.6184 | 6.6220 | 6.9007 |
| (0.3, 0.167, 0.25) | 5.2657 | 5.3940 | 5.5558 | 6.6202 | 6.7766 | 6.7899 |
| (0.4, 0.167, 0.25) | 5.2304 | 5.3916 | 5.4643 | 6.6257 | 6.8161 | 6.8292 |
| (0.2, 0.167, 0) | 5.3224 | 5.4242 | 5.6662 | 6.6291 | 6.7425 | 6.9229 |
| (0.35, 0.083, 0.5) | 5.2735 | 5.2924 | 5.4832 | 6.6321 | 6.6326 | 6.9721 |
| (0.05, 0.417, 0.125) | 5.5595 | 5.6862 | 5.8130 | 6.7887 | 6.9116 | 6.9242 |
| (0.3, 0, 0.5) | 5.3423 | 5.3479 | 5.5281 | 6.6369 | 6.6436 | 7.0121 |
| (0.05, 0.417, 0) | 5.5935 | 5.6802 | 5.8063 | 6.7754 | 6.8943 | 6.9150 |
| (0.1, 0.333, 0.25) | 5.4122 | 5.6044 | 5.8052 | 6.8558 | 6.8830 | 6.9874 |
| (0, 0.5, 0) | 5.6572 | 5.7943 | 5.7943 | 6.7468 | 6.7468 | 7.0321 |
| (0.4, 0.167, 0) | 5.2180 | 5.4405 | 5.4884 | 6.6576 | 6.7958 | 6.8404 |
| (0.5, 0.167, 0.5) | 5.2233 | 5.3401 | 5.4125 | 6.6659 | 6.6706 | 6.8549 |
| (0.2, 0.167, 0.25) | 5.3426 | 5.5343 | 5.6570 | 6.6679 | 6.7675 | 6.8881 |
| (0.5, 0, 0) | 5.2025 | 5.4084 | 5.4526 | 6.6698 | 6.6890 | 6.9707 |
| (0.3, 0.333, 0.25) | 5.3008 | 5.4046 | 5.4759 | 6.6723 | 6.7729 | 6.9811 |
| (0, 0.333, 0.5) | 5.4577 | 5.5275 | 5.7761 | 6.9622 | 7.0093 | 7.0195 |
| (0.4, 0.167, 0.5) | 5.2650 | 5.3193 | 5.4361 | 6.6856 | 6.6904 | 6.9210 |
| (0.5, 0.167, 0.25) | 5.2200 | 5.4024 | 5.4239 | 6.7131 | 6.7188 | 6.9226 |
| (0.1, 0.333, 0) | 5.4655 | 5.5181 | 5.7337 | 6.8004 | 6.9458 | 7.0884 |
| (0.4, 0.333, 0) | 5.2437 | 5.4239 | 5.4405 | 6.7166 | 6.7926 | 6.9912 |
| (0.2, 0.333, 0) | 5.3156 | 5.3938 | 5.5650 | 6.7177 | 6.8652 | 6.8920 |
| (0.3, 0.5, 0.25) | 5.2808 | 5.4222 | 5.4222 | 6.7210 | 6.7210 | 7.2783 |
| (0.2, 0.333, 0.25) | 5.3011 | 5.4769 | 5.6028 | 6.7253 | 6.8348 | 6.9613 |
| (0.2, 0, 0.5) | 5.4780 | 5.6354 | 5.6797 | 6.7361 | 6.7415 | 6.8826 |
| (0.1, 0.5, 0.5) | 5.3243 | 5.7095 | 5.7095 | 6.8916 | 6.8916 | 7.0133 |
| (0.4, 0.5, 0) | 5.2732 | 5.3962 | 5.3962 | 6.7424 | 6.7424 | 7.2181 |
| (0.3, 0.167, 0.5) | 5.2897 | 5.3893 | 5.4962 | 6.7456 | 6.7460 | 7.0165 |
| (0, 0.5, 0.25) | 5.5359 | 5.6997 | 5.6997 | 6.9010 | 6.9010 | 7.1136 |
| (0.1, 0.5, 0.25) | 5.3134 | 5.6962 | 5.6962 | 6.9320 | 6.9320 | 7.1206 |
| (0.4, 0.333, 0.25) | 5.2687 | 5.4037 | 5.4126 | 6.7532 | 6.8461 | 7.0510 |
| (0.2, 0.167, 0.5) | 5.3882 | 5.6006 | 5.6819 | 6.7948 | 6.7955 | 6.8828 |
| (0.5, 0.167, 0) | 5.2181 | 5.4337 | 5.4449 | 6.7673 | 6.7889 | 6.9987 |
| (0.2, 0.5, 0) | 5.2491 | 5.4803 | 5.4803 | 6.7778 | 6.7778 | 7.2320 |
| (0.2, 0.5, 0.25) | 5.2612 | 5.5220 | 5.5220 | 6.7839 | 6.7839 | 7.1654 |
| (0.2, 0.333, 0.5) | 5.3306 | 5.5433 | 5.6482 | 6.8412 | 6.8494 | 6.9360 |
| (0.1, 0.5, 0) | 5.3669 | 5.6415 | 5.6415 | 7.0143 | 7.0143 | 7.0850 |
| (0.4, 0.5, 0.25) | 5.2846 | 5.3828 | 5.3828 | 6.8116 | 6.8116 | 7.1792 |
| (0, 0.5, 0.5) | 5.4095 | 5.6141 | 5.6141 | 7.1395 | 7.1395 | 7.2022 |
| (0.5, 0.333, 0.5) | 5.2864 | 5.3552 | 5.3899 | 6.8400 | 6.8820 | 6.8874 |
| (0.2, 0.5, 0.5) | 5.2889 | 5.5663 | 5.5663 | 6.8566 | 6.8566 | 6.9814 |
| (0.5, 0.333, 0.25) | 5.2589 | 5.3691 | 5.4232 | 6.8768 | 6.9277 | 6.9559 |
| (0.4, 0.333, 0.5) | 5.3234 | 5.3602 | 5.3841 | 6.8827 | 6.9032 | 6.9561 |
| (0.5, 0.5, 0.5) | 5.2939 | 5.3609 | 5.3609 | 6.8974 | 6.8974 | 7.0217 |
| (0.3, 0.333, 0.5) | 5.3345 | 5.4216 | 5.4319 | 6.9241 | 6.9283 | 7.0293 |
| (0.5, 0.333, 0) | 5.2528 | 5.3808 | 5.4477 | 6.9311 | 7.0027 | 7.0308 |
| (0.5, 0.5, 0.25) | 5.3021 | 5.3589 | 5.3589 | 6.9432 | 6.9432 | 7.0576 |
| (0.4, 0.5, 0.5) | 5.2978 | 5.3674 | 5.3674 | 6.9510 | 6.9510 | 7.0620 |

BoltzTraP2 returned 6.0681 eV for the valence band's top and 6.3806 eV for the conduction band's bottom. Their difference is a gap of 0.313 eV, against 0.000 eV in the run that relaxed the cell, which had rVV10 and other settings, and no Hubbard term. The gap is left as it is, with no hybrid's correction.

A series can swing between its points, so 28 further k-points beside the edges were calculated and kept out of the fit:

| k | V1 calculated | V1 fitted | C1 calculated | C1 fitted |
| --- | --- | --- | --- | --- |
| (−0.003, 0.007, 0.018) | 6.0673 | 6.0673 | 6.3827 | 6.3828 |
| (0.016, −0.019, 0.013) | 6.0550 | 6.0551 | 6.4026 | 6.4059 |
| (0.01, 0.047, −0.048) | 6.0570 | 6.0569 | 6.4022 | 6.4040 |
| (0.041, −0.038, −0.088) | 5.9993 | 5.9998 | 6.4921 | 6.4863 |
| (−0.003, 0.007, 0.268) | 6.0108 | 6.0107 | 6.5531 | 6.5553 |
| (0.016, −0.019, 0.263) | 6.0112 | 6.0125 | 6.5528 | 6.5556 |
| (0.01, 0.047, 0.202) | 6.0258 | 6.0270 | 6.5252 | 6.5130 |
| (0.041, −0.038, 0.162) | 6.0084 | 6.0106 | 6.5159 | 6.5125 |
| (−0.003, 0.007, −0.482) | 5.9701 | 5.9701 | 6.6605 | 6.6610 |
| (0.016, −0.019, −0.487) | 5.9699 | 5.9703 | 6.6633 | 6.6633 |
| (0.01, 0.047, 0.452) | 5.9673 | 5.9669 | 6.6607 | 6.6603 |
| (0.041, −0.038, 0.412) | 5.9766 | 5.9777 | 6.6421 | 6.6439 |
| (−0.003, 0.174, 0.018) | 6.0149 | 6.0150 | 6.4489 | 6.4489 |
| (0.016, 0.148, 0.013) | 6.0186 | 6.0184 | 6.4491 | 6.4495 |
| (0.01, 0.214, −0.048) | 5.9881 | 5.9880 | 6.4903 | 6.4909 |
| (0.041, 0.129, −0.088) | 5.9803 | 5.9806 | 6.5295 | 6.5188 |
| (−0.003, 0.174, 0.268) | 5.9540 | 5.9544 | 6.6432 | 6.6477 |
| (0.016, 0.148, 0.263) | 5.9710 | 5.9713 | 6.6182 | 6.6236 |
| (0.01, 0.214, 0.202) | 5.9519 | 5.9534 | 6.6064 | 6.6106 |
| (0.041, 0.129, 0.162) | 5.9869 | 5.9876 | 6.5572 | 6.5516 |
| (0.097, 0.007, 0.018) | 5.8096 | 5.8129 | 6.5214 | 6.5220 |
| (0.116, −0.019, 0.013) | 5.8033 | 5.7894 | 6.5348 | 6.5329 |
| (0.11, 0.047, −0.048) | 5.7947 | 5.7851 | 6.5387 | 6.5374 |
| (0.141, −0.038, −0.088) | 5.7875 | 5.7795 | 6.5572 | 6.5567 |
| (0.297, 0.007, 0.018) | 5.6757 | 5.6750 | 6.5357 | 6.5366 |
| (0.316, −0.019, 0.013) | 5.6463 | 5.6487 | 6.5397 | 6.5337 |
| (0.31, 0.047, −0.048) | 5.6478 | 5.6484 | 6.5433 | 6.5383 |
| (0.341, −0.038, −0.088) | 5.5973 | 5.5992 | 6.5467 | 6.5359 |

Over all the bands, weighted by how near each level is to its edge, the root mean square miss is 4.6 meV. The series doesn't overshoot the calculated edges.

#### Valleys and band edges

A valley is a minimum of a band's distance from the gap. Minima with a barrier of under 15 meV between them count as one valley, which is placed at a point of symmetry if it holds one, and its depth is that of its lowest point. These lie within 0.3 eV of their edge. Copies are those that symmetry makes, less any that are joined in that way, and more copies or bands hold more carriers at the same energy. Each band here holds one electron to a cell, since the two spins are counted apart.

| Carriers | k | Depth (eV) | Copies | Bands |
| --- | --- | --- | --- | --- |
| holes | (0, 0, 0) | 0.000 | 1 | 1 |
| holes | (0, 0, 0) | 0.170 | 1 | 1 |
| holes | (0, 0, 0) | 0.216 | 1 | 1 |
| holes | (0, 0, 0) | 0.252 | 1 | 1 |
| electrons | (0, 0, 0) | 0.000 | 1 | 1 |
| electrons | (0, 0, 0) | 0.083 | 1 | 1 |
| electrons | (0.365, 0, 0.25) | 0.146 | 2 | 1 |
| electrons | (0.5, 0, 0.5) | 0.193 | 1 | 1 |
| electrons | (0.312, 0.5, 0) | 0.205 | 2 | 1 |
| electrons | (0.281, 0, 0) | 0.235 | 2 | 1 |

The highest valence band is 0.71 eV wide among the calculated points, and the lowest conduction band 0.76 eV.

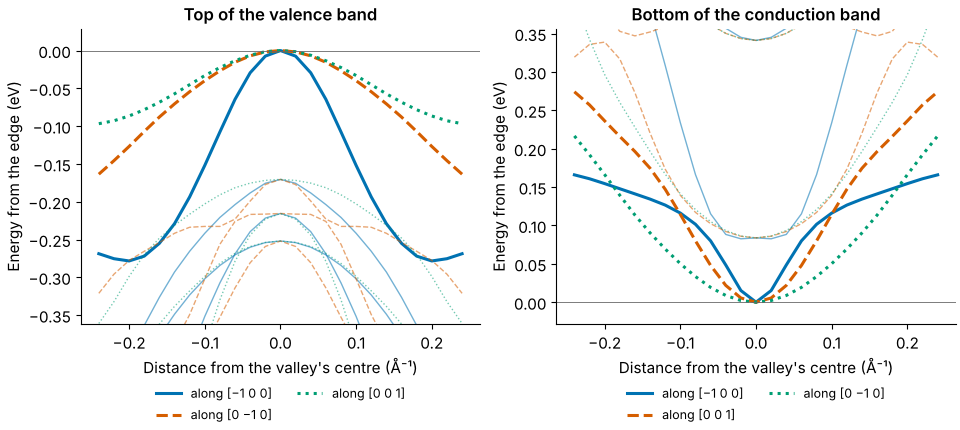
The interpolated bands of ordering F2-1 of YbUCr2Se6 (F2) near each edge, in r²SCAN+U, along the three principal axes of that side's conductivity. Thick lines are the band at the edge, and thin ones any of the next three that come into view. The two panels have their own scales.

The band at the holes' edge, in eV from that edge, through k = (0, 0, 0):

| Distance (Å⁻¹) | Along [−1 0 0] | Along [0 −1 0] | Along [0 0 1] |
| --- | --- | --- | --- |
| −0.24 | −0.2688 | −0.1636 | −0.0968 |
| −0.22 | −0.2754 | −0.1457 | −0.0929 |
| −0.20 | −0.2784 | −0.1269 | −0.0866 |
| −0.18 | −0.2720 | −0.1071 | −0.0783 |
| −0.16 | −0.2551 | −0.0880 | −0.0684 |
| −0.14 | −0.2291 | −0.0706 | −0.0573 |
| −0.12 | −0.1937 | −0.0545 | −0.0452 |
| −0.10 | −0.1520 | −0.0399 | −0.0331 |
| −0.08 | −0.1077 | −0.0268 | −0.0225 |
| −0.06 | −0.0645 | −0.0155 | −0.0135 |
| −0.04 | −0.0294 | −0.0070 | −0.0062 |
| −0.02 | −0.0074 | −0.0018 | −0.0015 |
| 0.00 | 0.0000 | 0.0000 | 0.0000 |
| 0.02 | −0.0074 | −0.0018 | −0.0015 |
| 0.04 | −0.0294 | −0.0070 | −0.0062 |
| 0.06 | −0.0645 | −0.0155 | −0.0135 |
| 0.08 | −0.1077 | −0.0268 | −0.0225 |
| 0.10 | −0.1520 | −0.0399 | −0.0331 |
| 0.12 | −0.1937 | −0.0545 | −0.0452 |
| 0.14 | −0.2291 | −0.0706 | −0.0573 |
| 0.16 | −0.2551 | −0.0880 | −0.0684 |
| 0.18 | −0.2720 | −0.1071 | −0.0783 |
| 0.20 | −0.2784 | −0.1269 | −0.0866 |
| 0.22 | −0.2754 | −0.1457 | −0.0929 |
| 0.24 | −0.2688 | −0.1636 | −0.0968 |

Its rise is its mean move away from the gap at ±0.04 Å⁻¹, and a parabola has m/mₑ = 3.81 eV Å² × k² over that rise. These masses are the fitted series' at this one point, and the next section's average over all the warm carriers.

| Along | Rise (meV) | Mass (mₑ) |
| --- | --- | --- |
| [−1 0 0] | 29.40 | 0.21 |
| [0 −1 0] | 7.00 | 0.87 |
| [0 0 1] | 6.20 | 0.98 |

The band at the electrons' edge, in eV from that edge, through k = (0, 0, 0):

| Distance (Å⁻¹) | Along [−1 0 0] | Along [0 0 1] | Along [0 −1 0] |
| --- | --- | --- | --- |
| −0.24 | 0.1659 | 0.2741 | 0.2166 |
| −0.22 | 0.1608 | 0.2570 | 0.1920 |
| −0.20 | 0.1545 | 0.2362 | 0.1662 |
| −0.18 | 0.1478 | 0.2159 | 0.1393 |
| −0.16 | 0.1411 | 0.1963 | 0.1135 |
| −0.14 | 0.1343 | 0.1745 | 0.0903 |
| −0.12 | 0.1265 | 0.1471 | 0.0693 |
| −0.10 | 0.1161 | 0.1144 | 0.0502 |
| −0.08 | 0.1015 | 0.0799 | 0.0334 |
| −0.06 | 0.0799 | 0.0479 | 0.0193 |
| −0.04 | 0.0485 | 0.0219 | 0.0088 |
| −0.02 | 0.0152 | 0.0055 | 0.0022 |
| 0.00 | 0.0000 | 0.0000 | 0.0000 |
| 0.02 | 0.0152 | 0.0055 | 0.0022 |
| 0.04 | 0.0485 | 0.0219 | 0.0088 |
| 0.06 | 0.0799 | 0.0479 | 0.0193 |
| 0.08 | 0.1015 | 0.0799 | 0.0334 |
| 0.10 | 0.1161 | 0.1144 | 0.0502 |
| 0.12 | 0.1265 | 0.1471 | 0.0693 |
| 0.14 | 0.1343 | 0.1745 | 0.0903 |
| 0.16 | 0.1411 | 0.1963 | 0.1135 |
| 0.18 | 0.1478 | 0.2159 | 0.1393 |
| 0.20 | 0.1545 | 0.2362 | 0.1662 |
| 0.22 | 0.1608 | 0.2570 | 0.1920 |
| 0.24 | 0.1659 | 0.2741 | 0.2166 |

Its rises and masses are found in the same way.

| Along | Rise (meV) | Mass (mₑ) |
| --- | --- | --- |
| [−1 0 0] | 48.50 | 0.13 |
| [0 0 1] | 21.90 | 0.28 |
| [0 −1 0] | 8.80 | 0.69 |

#### Effective masses

The mass that counts for conduction averages over every valley and band that the carriers occupy. With one time τ between collisions, σ = ne²τ/m, so the calculated σ/τ and n give the tensor 1/m without any knowledge of τ.

For holes at 300 K, BoltzTraP2 returned these densities and conductivities, with σ/τ in 10¹⁶ S/(m s):

| Fermi level into the band (eV) | Holes per cm³ | xx | xy | xz | yy | yz | zz |
| --- | --- | --- | --- | --- | --- | --- | --- |
| −0.170 | 1.34×10¹⁶ | 0.0340 | 0.0000 | 0.0000 | 0.0933 | 0.0000 | 0.0188 |
| −0.150 | 2.91×10¹⁶ | 0.0737 | 0.0000 | 0.0000 | 0.2022 | 0.0000 | 0.0408 |
| −0.130 | 6.30×10¹⁶ | 0.1596 | 0.0000 | 0.0000 | 0.4378 | 0.0000 | 0.0882 |
| −0.110 | 1.36×10¹⁷ | 0.3451 | 0.0000 | 0.0000 | 0.9465 | 0.0000 | 0.1907 |
| −0.090 | 2.94×10¹⁷ | 0.7446 | 0.0000 | 0.0000 | 2.0401 | 0.0000 | 0.4111 |
| −0.070 | 6.32×10¹⁷ | 1.5980 | 0.0000 | 0.0000 | 4.3693 | 0.0000 | 0.8802 |
| −0.050 | 1.34×10¹⁸ | 3.3922 | 0.0000 | 0.0000 | 9.2363 | 0.0000 | 1.8600 |
| −0.030 | 2.81×10¹⁸ | 7.0514 | 0.0000 | 0.0000 | 19.0406 | 0.0000 | 3.8309 |
| −0.010 | 5.68×10¹⁸ | 14.1307 | 0.0000 | 0.0000 | 37.5794 | 0.0000 | 7.5453 |
| +0.010 | 1.09×10¹⁹ | 26.8070 | 0.0000 | 0.0000 | 69.5434 | 0.0000 | 13.8947 |
| +0.030 | 1.98×10¹⁹ | 47.5055 | 0.0000 | 0.0000 | 118.9910 | 0.0000 | 23.5193 |
| +0.050 | 3.36×10¹⁹ | 78.3591 | 0.0000 | 0.0000 | 187.9980 | 0.0000 | 36.4423 |
| +0.070 | 5.34×10¹⁹ | 120.6720 | 0.0000 | 0.0000 | 276.4020 | 0.0000 | 52.2315 |
| +0.090 | 7.97×10¹⁹ | 174.2220 | 0.0000 | 0.0000 | 381.8800 | 0.0000 | 70.8135 |

Between those rows, the 1.0×10¹⁷ holes per cm³ of a net doping of 10¹⁷ have this σ/τ, in the same unit:

```
    0.2573     0.0000     0.0000
    0.0000     0.7058     0.0000
    0.0000     0.0000     0.1422
```

Dividing by ne²/mₑ = 0.2861, also in that unit, gives 1/m in 1/mₑ:

```
    0.899     0.000     0.000
    0.000     2.466     0.000
    0.000     0.000     0.497
```

Its principal masses are 0.41 along [−1 0 0], 1.1 along [0 −1 0] and 2.0 along [0 0 −1]. The conductivity mass of grains side by side is their harmonic mean, 0.777 mₑ. The Fermi level lies 0.118 eV from the edge, inside the gap, where one parabolic band of free electrons would hold 2.64×10¹⁷ per cm³. The density-of-states mass is therefore (1.02×10¹⁷/2.64×10¹⁷)^(2/3) = 0.529 mₑ.

With four different tenths of the k-points left out of the fit, though never the two at the edges, the conductivity mass is 0.7765, 0.7804, 0.7832 and 0.7812. Its largest change, 0.0066 mₑ, is taken as the error from the sampling.

For electrons at 300 K, BoltzTraP2 returned these densities and conductivities, with σ/τ in 10¹⁶ S/(m s):

| Fermi level into the band (eV) | Electrons per cm³ | xx | xy | xz | yy | yz | zz |
| --- | --- | --- | --- | --- | --- | --- | --- |
| −0.143 | 1.17×10¹⁶ | 0.0405 | 0.0000 | 0.0000 | 0.1502 | 0.0000 | 0.0811 |
| −0.123 | 2.54×10¹⁶ | 0.0876 | 0.0000 | 0.0000 | 0.3249 | 0.0000 | 0.1755 |
| −0.103 | 5.48×10¹⁶ | 0.1894 | 0.0000 | 0.0000 | 0.7014 | 0.0000 | 0.3793 |
| −0.083 | 1.18×10¹⁷ | 0.4085 | 0.0000 | 0.0000 | 1.5072 | 0.0000 | 0.8166 |
| −0.063 | 2.54×10¹⁷ | 0.8756 | 0.0000 | 0.0000 | 3.2075 | 0.0000 | 1.7449 |
| −0.043 | 5.38×10¹⁷ | 1.8554 | 0.0000 | 0.0000 | 6.6946 | 0.0000 | 3.6727 |
| −0.023 | 1.12×10¹⁸ | 3.8486 | 0.0000 | 0.0000 | 13.4775 | 0.0000 | 7.5169 |
| −0.003 | 2.25×10¹⁸ | 7.7184 | 0.0000 | 0.0000 | 25.5820 | 0.0000 | 14.6981 |
| +0.017 | 4.32×10¹⁸ | 14.8226 | 0.0000 | 0.0000 | 44.8517 | 0.0000 | 27.0237 |
| +0.037 | 7.95×10¹⁸ | 27.2616 | 0.0000 | 0.0000 | 72.2295 | 0.0000 | 46.5048 |
| +0.057 | 1.41×10¹⁹ | 48.4523 | 0.0000 | 0.0000 | 108.3350 | 0.0000 | 75.6090 |
| +0.077 | 2.44×10¹⁹ | 84.0234 | 0.0000 | 0.0000 | 155.1380 | 0.0000 | 118.0440 |
| +0.097 | 4.14×10¹⁹ | 142.7970 | 0.0000 | 0.0000 | 217.0090 | 0.0000 | 179.6600 |
| +0.117 | 6.94×10¹⁹ | 237.7530 | 0.0000 | 0.0000 | 300.5760 | 0.0000 | 269.4600 |

Between those rows, the 1.0×10¹⁷ electrons per cm³ of a net doping of 10¹⁷ have this σ/τ, in the same unit:

```
    0.3507     0.0000     0.0000
    0.0000     1.2949     0.0000
    0.0000     0.0000     0.7013
```

Dividing by ne²/mₑ = 0.2861, also in that unit, gives 1/m in 1/mₑ:

```
    1.226     0.000     0.000
    0.000     4.526     0.000
    0.000     0.000     2.451
```

Its principal masses are 0.22 along [−1 0 0], 0.41 along [0 0 −1] and 0.82 along [0 −1 0]. The conductivity mass of grains side by side is their harmonic mean, 0.366 mₑ. The Fermi level lies 0.086 eV from the edge, inside the gap, where one parabolic band of free electrons would hold 8.74×10¹⁷ per cm³. The density-of-states mass is therefore (1.02×10¹⁷/8.74×10¹⁷)^(2/3) = 0.238 mₑ.

With four different tenths of the k-points left out of the fit, though never the two at the edges, the conductivity mass is 0.3666, 0.3780, 0.3724 and 0.3637. Its largest change, 0.012 mₑ, is taken as the error from the sampling. BoltzTraP2's four fits and sums, for both carriers, took 50 s on 4 CPUs (AMD EPYC).

Hotter carriers reach further from the edge, where a band is no longer a parabola and other valleys begin:

| Carriers | T (K) | Lightest | Middle | Heaviest | Conductivity mass | Density-of-states mass |
| --- | --- | --- | --- | --- | --- | --- |
| holes | 300 | 0.405 | 1.11 | 2.01 | 0.777 | 0.529 |
| holes | 600 | 0.591 | 1.27 | 2.78 | 1.06 | 0.684 |
| holes | 900 | 0.764 | 1.38 | 2.94 | 1.27 | 0.801 |
| electrons | 300 | 0.221 | 0.408 | 0.816 | 0.366 | 0.238 |
| electrons | 600 | 0.692 | 0.800 | 0.919 | 0.793 | 0.561 |
| electrons | 900 | 1.07 | 1.10 | 1.13 | 1.10 | 0.913 |

#### The undoped crystal

A band holds carriers as N = 2(m kT/2πħ²)^(3/2) levels at its edge would, with m the density-of-states mass above. Heat then excites nᵢ = √(N_c N_v) exp(−E_g/2kT) of each kind. The gap is 0.313 eV, as these bands have it, and is kept at its value for atoms at rest.

| T (K) | N_c (per cm³) | N_v (per cm³) | E_g/2kT | nᵢ (per cm³) | Fermi level above the valence top (eV) |
| --- | --- | --- | --- | --- | --- |
| 300 | 2.92×10¹⁸ | 9.64×10¹⁸ | 6.04 | 1.26×10¹⁶ | 0.172 |
| 600 | 2.98×10¹⁹ | 4.02×10¹⁹ | 3.02 | 1.69×10¹⁸ | 0.164 |
| 900 | 1.14×10²⁰ | 9.35×10¹⁹ | 2.01 | 1.37×10¹⁹ | 0.149 |

#### The Hall effect

With one kind of carrier alone, a Hall measurement gives n/r in place of the carriers' density n. With one time between collisions, the factor r is 1 for a single parabolic band, and departs from it where bands are warped or where light and heavy carriers conduct together. The sums were taken on a mesh of 135×55×45. For each carrier, S is the sum of v²(−∂f/∂E) along an axis, in 1/mₑ, and A is that of the slopes times the band's curvature in the plane of two axes, in 1/mₑ². For a field along axis 3, r₃ = A₁₂/(S₁S₂), and likewise for the others. None is given where the carriers would have to move along an axis with a mass over 3, since they would hop. A time that changes with energy would raise r. The fit and these sums took 12 s on 16 CPUs (AMD EPYC).

For holes, axes 1, 2 and 3 lie along [1 0 0], [0 1 0] and [0 0 −1].

| T (K) | Per cm³ | S₁ | S₂ | S₃ | A₂₃ | A₁₃ | A₁₂ | r₁ | r₂ | r₃ |
| --- | --- | --- | --- | --- | --- | --- | --- | --- | --- | --- |
| 300 | 10¹⁷ | 2.467 | 0.8989 | 0.4973 | 0.4383 | 0.5363 | 2.175 | 0.98 | 0.44 | 0.98 |
| 300 | 10¹⁹ | 2.270 | 0.8712 | 0.4542 | 0.3782 | 0.2886 | 1.903 | 0.96 | 0.28 | 0.96 |
| 300 | 10²⁰ | 1.623 | 0.7595 | 0.3008 | 0.1744 | −0.2230 | 1.075 | 0.76 | −0.46 | 0.87 |
| 600 | 10¹⁷ | 1.701 | 0.7914 | 0.3609 | 0.2656 | 0.03875 | 1.247 | 0.93 | 0.06 | 0.93 |
| 600 | 10¹⁹ | 1.658 | 0.7854 | 0.3534 | 0.2562 | 0.01268 | 1.196 | 0.92 | 0.02 | 0.92 |
| 600 | 10²⁰ | 1.410 | 0.7539 | 0.3219 | 0.2216 | −0.05190 | 0.9265 | 0.91 | −0.11 | 0.87 |
| 900 | 10¹⁷ | 1.330 | 0.7257 | 0.3419 | 0.2553 | 0.09482 | 0.8898 | 1.03 | 0.21 | 0.92 |
| 900 | 10¹⁹ | 1.313 | 0.7231 | 0.3405 | 0.2540 | 0.09410 | 0.8728 | 1.03 | 0.21 | 0.92 |
| 900 | 10²⁰ | 1.193 | 0.7038 | 0.3346 | 0.2518 | 0.1145 | 0.7576 | 1.07 | 0.29 | 0.90 |

For electrons, axes 1, 2 and 3 lie along [−1 0 0], [0 0 1] and [0 −1 0].

| T (K) | Per cm³ | S₁ | S₂ | S₃ | A₂₃ | A₁₃ | A₁₂ | r₁ | r₂ | r₃ |
| --- | --- | --- | --- | --- | --- | --- | --- | --- | --- | --- |
| 300 | 10¹⁷ | 4.531 | 2.452 | 1.226 | 2.953 | 5.504 | 13.68 | 0.98 | 0.99 | 1.23 |
| 300 | 10¹⁹ | 3.029 | 2.010 | 1.217 | 2.344 | 3.481 | 8.059 | 0.96 | 0.94 | 1.32 |
| 300 | 10²⁰ | 1.347 | 1.277 | 1.204 | 1.404 | 1.304 | 2.507 | 0.91 | 0.80 | 1.46 |
| 600 | 10¹⁷ | 1.462 | 1.256 | 1.090 | 1.210 | 1.393 | 3.138 | 0.88 | 0.87 | 1.71 |
| 600 | 10¹⁹ | 1.374 | 1.221 | 1.085 | 1.159 | 1.275 | 2.835 | 0.87 | 0.86 | 1.69 |
| 600 | 10²⁰ | 1.042 | 1.070 | 1.058 | 0.9276 | 0.8291 | 1.767 | 0.82 | 0.75 | 1.58 |
| 900 | 10¹⁷ | 0.9020 | 0.9178 | 0.9353 | 0.6853 | 0.6528 | 1.433 | 0.80 | 0.77 | 1.73 |
| 900 | 10¹⁹ | 0.8901 | 0.9117 | 0.9333 | 0.6759 | 0.6369 | 1.396 | 0.79 | 0.77 | 1.72 |
| 900 | 10²⁰ | 0.8141 | 0.8691 | 0.9166 | 0.6083 | 0.5352 | 1.162 | 0.76 | 0.72 | 1.64 |

### The polymorph's means

Each ordering counts by the share that it stands for at 300 K, among those that have the value.

| Ordering | Share | Holes' mass | Electrons' mass |
| --- | --- | --- | --- |
| F2-4 | 0.072 | 0.686 | 0.703 |
| F2-1 | 0.856 | 0.777 | 0.366 |
| Mean | 0.928 | 0.770 | 0.392 |

#### Limits

A mass's error bar is its largest change when a tenth of the k-points is left out of the fit. That covers the sampling alone, and not the functional or the model. Two of the electrons' bands meet within 0.1 eV of the edge. The series rounds such a crossing, which can move the mass by more than its error bar. U − J is 3 eV on Cr d, as fixed by matching half of HSE06's gap in this compound; 9.2 eV on Yb f, as fixed by linear response in this compound; 4.1 eV on uranium f, as fixed by linear response in this compound. For F2-4: In the run that relaxed it, with no Hubbard term, the cell was a metal. The moments were started parallel, which needn't be the lowest order, with a net 36 μB, and the cell ended with 32.0. That state is kept at every temperature. That parts the two spins' edges by 90 meV for holes and 326 meV for electrons. For F2-1: In the run that relaxed it, with no Hubbard term, the cell was a metal. The moments were started parallel, which needn't be the lowest order, with a net 20 μB, and the cell ended with 16.0. That state is kept at every temperature. That parts the two spins' edges by 252 meV for holes and 341 meV for electrons. Once heat disorders the moments both spins would count alike, which can double a band's effective density of states and add up to (k/e) ln 2 to the size of its Seebeck coefficient. In F2-4 the size of Yb's spin moment ends at 1.00, 0.01, 0.01 and 1.00 μB, so that run describes Yb³⁺ on some sites and Yb²⁺ on the rest. The atoms weren't relaxed around this charge order, and no other was tried. In F2-1 the size of Yb's spin moment ends at 1.00 and 1.00 μB, so that run describes Yb³⁺ and U³⁺. So the orderings differ in valence too, and their means mix unlike states. In separate runs on ordering F2-2, HSE06 favours Yb²⁺ with U⁴⁺ and these Hubbard terms favour Yb³⁺ with U³⁺, so the valence is unsettled. An added carrier may change an ion's valence instead of entering a band. Spin–orbit coupling is left out, though it's strong in the open f shell of uranium. So the moments are of spin alone, and wherever f states carry the current these values may be off by far more than their error bars. Any open shell's filling is the one in which the run settled, and wasn't compared with others. No Boltzmann mobility is given. Moments that heat has disordered would scatter the carriers and change their bands, which this calculation leaves out. Whether the crystal can be doped is a question for its defects.

## Molecular dynamics of YbUCr2Se6, polymorph F2

Classical molecular dynamics in the open learned potential PET-OMat (pet-omat-s v1.0.0), which learned PBE and PBE+U, by velocity Verlet with stochastic rescaling of the velocities and of the cell, which sample the constant-temperature, constant-pressure ensemble. It asks whether the structure survives heat, where it melts, and how its atoms move. The nuclei are classical, which overstates the heat capacity and the expansion of light or stiffly bound atoms near room temperature, and understates their motion. The potential has no explicit electrons or spins. The runs last tens of picoseconds in small boxes, so surviving them shows that nothing happens quickly, and says nothing of slow decomposition. PET-OMat has no spin–orbit coupling, and no bar covers that. The atomic mass is taken as 238 for U, and the heat and damage of radioactive decay are left out.

Polymorph F2 has several orderings. Only F2-1 was run, and it stands for orderings that have 86% of the weight at 300 K. No run is long enough for the orderings to come to equilibrium, so each keeps the one that it began with unless atoms are seen to move.

### The box

Relaxed again in the learned potential PET-OMat, the cell has 20 atoms, with a = 3.821, b = 9.317 and c = 12.086 Å, α = 90.0°, β = 90.0° and γ = 90.0°. Its volume is 21.514 Å³ per atom, 0.3% more than in r²SCAN+rVV10. This is the smallest cell with its shortest edges, and all directions below refer to it.

| Atom | Element | x | y | z |
| --- | --- | --- | --- | --- |
| 1 | Cr | 0.4999 | 0.4999 | 0.5001 |
| 2 | Cr | 0.0000 | 0.0001 | 0.0001 |
| 3 | Cr | 0.0000 | 0.5000 | 0.0001 |
| 4 | Cr | 0.4998 | 0.0000 | 0.5000 |
| 5 | Se | 0.5001 | 0.7500 | 0.4194 |
| 6 | Se | 0.5001 | 0.2500 | 0.5807 |
| 7 | Se | 0.9999 | 0.0475 | 0.3585 |
| 8 | Se | 0.5000 | 0.9505 | 0.1406 |
| 9 | Se | 0.5002 | 0.4506 | 0.8594 |
| 10 | Se | 0.9999 | 0.5475 | 0.6416 |
| 11 | Se | 0.0000 | 0.7499 | 0.9197 |
| 12 | Se | 0.0001 | 0.2500 | 0.0804 |
| 13 | Se | 0.4999 | 0.0495 | 0.8594 |
| 14 | Se | 0.0000 | 0.9525 | 0.6415 |
| 15 | Se | 0.0002 | 0.4527 | 0.3584 |
| 16 | Se | 0.4998 | 0.5495 | 0.1406 |
| 17 | Yb | 0.9999 | 0.2499 | 0.7517 |
| 18 | Yb | 0.0000 | 0.7499 | 0.2482 |
| 19 | U | 0.4999 | 0.2500 | 0.2588 |
| 20 | U | 0.4999 | 0.7500 | 0.7409 |

It was repeated 4×2×1 times, which gives 160 atoms and a box 12.1 Å wide at its narrowest. The time step was 3 fs, set by the lightest atom.

### Heating until it flows

Three independent runs began at 100 K and were heated at 20 K/ps at zero pressure, with the cell free to change size and shape. The first run's table has every element. Each row is a mean over 2 ps. An element's order is the projection of its 20 strongest Bragg amplitudes on those of the crystal at rest, Re Σ F(hkl) F₀(hkl)* / Σ |F₀(hkl)|². Vibration lowers it gently, and melting takes it to 0. Its move is the mean squared shift, in Å², of its atoms' mean positions since two rows before. The order counts as lost from where its mean over the atoms stays under 0.25, which sliding layers or turning groups can bring about too. The box flows from where every element's move stays over 1.5 Å².

| T (K) | Enthalpy (meV/atom) | V (Å³/atom) | Cr order | Se order | Yb order | U order | Mean order | Cr move | Se move | Yb move | U move |
| --- | --- | --- | --- | --- | --- | --- | --- | --- | --- | --- | --- |
| 120 | 0.0 | 21.576 | 0.99 | 0.99 | 0.99 | 1.00 | 0.99 | 0.00 | 0.00 | 0.00 | 0.00 |
| 160 | 11.1 | 21.641 | 0.99 | 0.99 | 0.99 | 0.99 | 0.99 | 0.00 | 0.00 | 0.00 | 0.00 |
| 199 | 20.2 | 21.666 | 0.99 | 0.98 | 0.99 | 0.99 | 0.98 | 0.00 | 0.00 | 0.00 | 0.00 |
| 239 | 30.3 | 21.782 | 0.99 | 0.97 | 0.99 | 0.99 | 0.98 | 0.00 | 0.00 | 0.00 | 0.00 |
| 279 | 42.4 | 21.784 | 0.99 | 0.97 | 0.99 | 0.99 | 0.98 | 0.00 | 0.00 | 0.00 | 0.00 |
| 319 | 51.5 | 21.954 | 0.98 | 0.96 | 0.98 | 0.99 | 0.97 | 0.00 | 0.00 | 0.00 | 0.00 |
| 358 | 60.5 | 21.797 | 0.98 | 0.96 | 0.99 | 0.99 | 0.97 | 0.00 | 0.00 | 0.00 | 0.00 |
| 398 | 74.8 | 21.912 | 0.98 | 0.95 | 0.98 | 0.99 | 0.96 | 0.00 | 0.00 | 0.00 | 0.00 |
| 438 | 86.1 | 21.855 | 0.98 | 0.95 | 0.98 | 0.98 | 0.96 | 0.00 | 0.00 | 0.00 | 0.00 |
| 478 | 93.8 | 21.938 | 0.97 | 0.95 | 0.98 | 0.98 | 0.96 | 0.00 | 0.00 | 0.00 | 0.00 |
| 518 | 107.9 | 22.000 | 0.97 | 0.94 | 0.97 | 0.98 | 0.96 | 0.00 | 0.00 | 0.00 | 0.00 |
| 557 | 119.4 | 22.119 | 0.97 | 0.93 | 0.98 | 0.98 | 0.95 | 0.00 | 0.00 | 0.00 | 0.00 |
| 597 | 130.9 | 22.077 | 0.97 | 0.93 | 0.97 | 0.98 | 0.95 | 0.00 | 0.00 | 0.00 | 0.00 |
| 637 | 142.1 | 22.261 | 0.96 | 0.92 | 0.97 | 0.98 | 0.94 | 0.00 | 0.00 | 0.00 | 0.00 |
| 677 | 150.5 | 22.253 | 0.96 | 0.92 | 0.97 | 0.98 | 0.94 | 0.00 | 0.00 | 0.00 | 0.00 |
| 716 | 166.4 | 22.367 | 0.96 | 0.92 | 0.96 | 0.97 | 0.94 | 0.00 | 0.00 | 0.00 | 0.00 |
| 756 | 174.2 | 22.184 | 0.95 | 0.90 | 0.97 | 0.97 | 0.93 | 0.00 | 0.00 | 0.00 | 0.00 |
| 796 | 192.1 | 22.406 | 0.95 | 0.90 | 0.96 | 0.97 | 0.92 | 0.00 | 0.00 | 0.01 | 0.00 |
| 836 | 202.8 | 22.579 | 0.94 | 0.88 | 0.95 | 0.96 | 0.91 | 0.00 | 0.00 | 0.00 | 0.00 |
| 876 | 197.6 | 22.440 | 0.95 | 0.89 | 0.95 | 0.96 | 0.92 | 0.00 | 0.00 | 0.01 | 0.00 |
| 915 | 219.6 | 22.582 | 0.94 | 0.89 | 0.95 | 0.96 | 0.91 | 0.00 | 0.00 | 0.01 | 0.01 |
| 955 | 244.9 | 22.592 | 0.93 | 0.86 | 0.94 | 0.95 | 0.89 | 0.00 | 0.00 | 0.01 | 0.01 |
| 995 | 250.9 | 22.559 | 0.94 | 0.88 | 0.95 | 0.96 | 0.91 | 0.00 | 0.00 | 0.01 | 0.01 |
| 1035 | 246.5 | 22.813 | 0.93 | 0.88 | 0.95 | 0.96 | 0.90 | 0.00 | 0.00 | 0.01 | 0.01 |
| 1074 | 269.7 | 22.829 | 0.92 | 0.87 | 0.93 | 0.95 | 0.89 | 0.00 | 0.00 | 0.01 | 0.01 |
| 1114 | 280.8 | 22.863 | 0.92 | 0.85 | 0.93 | 0.96 | 0.88 | 0.00 | 0.00 | 0.01 | 0.01 |
| 1154 | 285.1 | 22.948 | 0.92 | 0.84 | 0.92 | 0.95 | 0.88 | 0.00 | 0.00 | 0.01 | 0.00 |
| 1194 | 303.4 | 22.742 | 0.91 | 0.83 | 0.93 | 0.95 | 0.87 | 0.00 | 0.00 | 0.01 | 0.01 |
| 1234 | 307.4 | 22.808 | 0.91 | 0.83 | 0.93 | 0.94 | 0.86 | 0.00 | 0.01 | 0.01 | 0.01 |
| 1273 | 332.1 | 22.831 | 0.90 | 0.80 | 0.91 | 0.94 | 0.85 | 0.01 | 0.01 | 0.01 | 0.01 |
| 1313 | 333.3 | 22.792 | 0.89 | 0.81 | 0.92 | 0.93 | 0.85 | 0.01 | 0.01 | 0.01 | 0.01 |
| 1353 | 341.8 | 22.759 | 0.90 | 0.80 | 0.92 | 0.94 | 0.85 | 0.01 | 0.01 | 0.02 | 0.01 |
| 1393 | 361.4 | 23.237 | 0.88 | 0.80 | 0.91 | 0.94 | 0.84 | 0.01 | 0.01 | 0.01 | 0.01 |
| 1433 | 374.1 | 23.156 | 0.89 | 0.80 | 0.91 | 0.93 | 0.84 | 0.01 | 0.01 | 0.02 | 0.01 |
| 1472 | 407.0 | 23.324 | 0.87 | 0.78 | 0.91 | 0.93 | 0.83 | 0.01 | 0.01 | 0.02 | 0.01 |
| 1512 | 396.2 | 23.174 | 0.88 | 0.79 | 0.92 | 0.94 | 0.84 | 0.01 | 0.01 | 0.02 | 0.02 |
| 1552 | 403.4 | 23.422 | 0.86 | 0.77 | 0.90 | 0.92 | 0.81 | 0.06 | 0.02 | 0.02 | 0.02 |
| 1592 | 431.5 | 23.533 | 0.83 | 0.75 | 0.89 | 0.90 | 0.80 | 0.21 | 0.02 | 0.03 | 0.03 |
| 1631 | 452.4 | 23.384 | 0.83 | 0.75 | 0.88 | 0.91 | 0.79 | 0.10 | 0.02 | 0.05 | 0.03 |
| 1671 | 474.3 | 23.480 | 0.80 | 0.74 | 0.88 | 0.90 | 0.78 | 0.04 | 0.02 | 0.03 | 0.02 |
| 1711 | 496.5 | 24.135 | 0.72 | 0.65 | 0.80 | 0.88 | 0.70 | 0.63 | 0.06 | 0.19 | 0.06 |
| 1751 | 516.2 | 24.318 | 0.70 | 0.64 | 0.81 | 0.86 | 0.69 | 0.78 | 0.05 | 0.09 | 0.11 |
| 1791 | 523.3 | 24.636 | 0.67 | 0.63 | 0.78 | 0.85 | 0.68 | 1.25 | 0.08 | 0.24 | 0.09 |
| 1830 | 608.1 | 25.163 | 0.51 | 0.47 | 0.66 | 0.75 | 0.52 | 1.94 | 0.22 | 0.59 | 0.30 |
| 1870 | 632.2 | 26.435 | 0.33 | 0.29 | 0.58 | 0.56 | 0.36 | 3.71 | 1.07 | 1.41 | 1.63 |
| 1910 | 696.4 | 27.279 | 0.10 | 0.04 | 0.25 | 0.27 | 0.10 | 6.62 | 3.02 | 3.98 | 2.91 |
| 1950 | 722.5 | 29.054 | 0.03 | 0.01 | 0.10 | 0.17 | 0.04 | 9.57 | 5.97 | 7.51 | 3.91 |
| 1989 | 755.4 | 28.956 | 0.05 | 0.03 | 0.03 | 0.08 | 0.04 | 12.88 | 8.22 | 7.18 | 3.48 |
| 2029 | 754.2 | 29.436 | 0.00 | 0.00 | -0.01 | 0.06 | 0.00 | 12.02 | 9.41 | 7.28 | 5.64 |
| 2069 | 803.7 | 29.262 | 0.00 | 0.00 | 0.00 | 0.03 | 0.00 | 12.52 | 10.10 | 8.90 | 6.10 |
| 2109 | 810.9 | 30.166 | 0.01 | 0.00 | -0.03 | 0.05 | 0.00 | 14.04 | 12.78 | 15.72 | 11.11 |

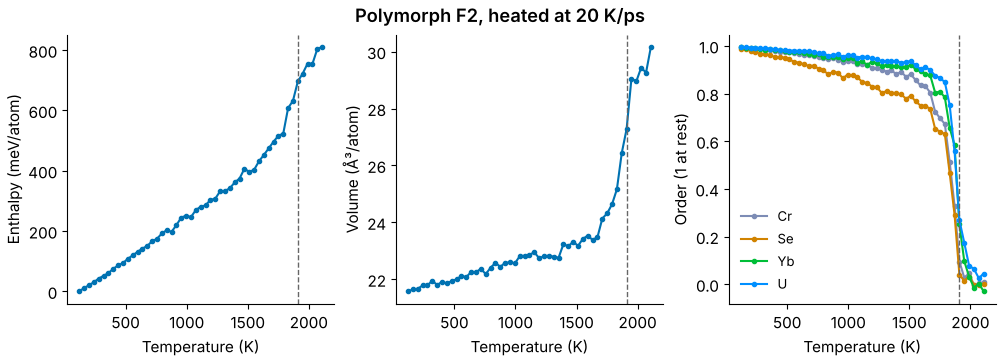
The enthalpy (from the first point), volume and each element's order as polymorph F2 is heated at 20 K/ps in the learned potential PET-OMat. The dashed line, at 1910 K, is where the order's mean over the atoms falls under 0.25 for good.

Heated at 20 K/ps, the crystal lost its order at about 1910 K and flowed from there. A perfect crystal with no surface superheats at this rate, so it would melt below where it flowed.



### The crystal beside its own melt

A second copy of the box was melted, and cooled to 1350 K. That melt and the crystal were each followed there for 4 ps at zero pressure. The enthalpy is from the crystal at rest. Errors are from five blocks, and are doubled, since blocks so short are correlated.

|  | Enthalpy (meV/atom) | V (Å³/atom) |
| --- | --- | --- |
| Crystal | 383.2 ± 17.7 | 23.083 ± 0.105 |
| Melt | 551.4 ± 11.4 | 28.791 ± 0.269 |

So the heat of melting at that temperature is 551.4 − 383.2 = 168 ± 21 meV per atom, and the volume changes by 28.791/23.083 − 1 = 25%. A melt that is thick at that temperature may not have had time to settle, which those errors leave out.

A surface takes away the barrier to melting, so such a melt was stacked on a slab of the crystal 31.3 Å thick, cut across the a axis where that leaves the least dipole. That gave 480 atoms, 52.0 Å long, with two interfaces of 233 Å². Copies settled for 2 ps at each temperature and then ran for 20 ps at zero pressure. Melting takes up heat and freezing gives it out, so the enthalpy shows which side grows. The table has it in meV per atom, from the mean of each run's first three values.

| Time (ps) | 1090 K | 1230 K | 1360 K | 1500 K | 1640 K | 1770 K |
| --- | --- | --- | --- | --- | --- | --- |
| 0.5 | 7.9 | 0.2 | 4.1 | -9.5 | -2.0 | -13.8 |
| 1.5 | -1.8 | 0.7 | -3.0 | -2.2 | -5.6 | -7.5 |
| 2.5 | -6.1 | -0.8 | -1.1 | 11.7 | 7.6 | 21.3 |
| 3.5 | -7.0 | -11.5 | 6.6 | 5.5 | 8.8 | 22.7 |
| 4.5 | -9.4 | -18.4 | 5.1 | 12.1 | 4.5 | 26.6 |
| 5.5 | -11.3 | -18.2 | 14.6 | 13.4 | 4.1 | 39.1 |
| 6.5 | -14.6 | -10.8 | 23.9 | 11.9 | 16.5 | 51.9 |
| 7.5 | -15.6 | -12.7 | 22.8 | -5.4 | 32.2 | 51.3 |
| 8.5 | -6.0 | -11.3 | 12.2 | 12.2 | 34.4 | 48.0 |
| 9.5 | -8.8 | -18.8 | 10.0 | 17.3 | 58.8 | 50.1 |
| 10.5 | -12.6 | -27.5 | 4.4 | 25.2 | 43.5 | 43.7 |
| 11.5 | -13.0 | -30.8 | 19.4 | 19.8 | 48.6 | 50.3 |
| 12.5 | -13.8 | -29.0 | 27.1 | 24.7 | 45.2 | 69.7 |
| 13.5 | -16.5 | -31.1 | 8.8 | 25.0 | 58.8 | 74.7 |
| 14.5 | -18.1 | -26.3 | -6.2 | 23.7 | 66.4 | 49.7 |
| 15.5 | -16.1 | -16.1 | 14.1 | 38.5 | 80.5 | 47.1 |
| 16.5 | -20.1 | -23.8 | 20.0 | 28.3 | 83.6 | 52.2 |
| 17.5 | -13.4 | -27.2 | 14.5 | 40.8 | 84.3 | 67.7 |
| 18.5 | 0.0 | -23.8 | 12.8 | 42.8 | 87.9 | 69.5 |
| 19.5 | -20.3 | -16.8 | 15.7 | 55.7 | 87.8 | 68.7 |

The mean of the last three values, over the heat of melting of 168 meV per atom, is the run's rise, which is about the share of the box that melted between those times. It misses what melted sooner, so it can be small in a hot run whose slab has gone. Its error is from the scatter between successive values, taken 1.6 times since they are correlated. The table also gives the share of each element's atoms in the slab that ended within 1.5 Å of where they began, and the share of the melt's atoms within 0.7 Å of the crystal's lattice, carried on beyond its faces, at the start and at the end. A run melts if its rise is over 6% and over twice its error. If instead no element kept 30% of its places, its slab counts as gone, by melting while it settled, provided that a colder run melted. Otherwise it has only left its places, as sliding would do too. It grows if half the melt ends on the lattice, or if the enthalpy fell by 6% and the share on the lattice rose by 10 points, since a cold melt also gives out heat by relaxing.

| T (K) | Rise (%) | Cr kept (%) | Se kept (%) | Yb kept (%) | U kept (%) | Melt on the lattice (%) | Verdict |
| --- | --- | --- | --- | --- | --- | --- | --- |
| 1090 | -7 ± 4 | 94 | 96 | 97 | 97 | 6 to 6 | steady |
| 1230 | -13 ± 3 | 94 | 97 | 97 | 100 | 5 to 8 | steady |
| 1360 | 9 ± 5 | 84 | 91 | 84 | 84 | 3 to 1 | steady |
| 1500 | 28 ± 5 | 48 | 65 | 59 | 59 | 3 to 1 | melts |
| 1640 | 52 ± 5 | 5 | 9 | 9 | 6 | 2 to 2 | melts |
| 1770 | 41 ± 6 | 2 | 3 | 3 | 3 | 0 to 0 | melts |

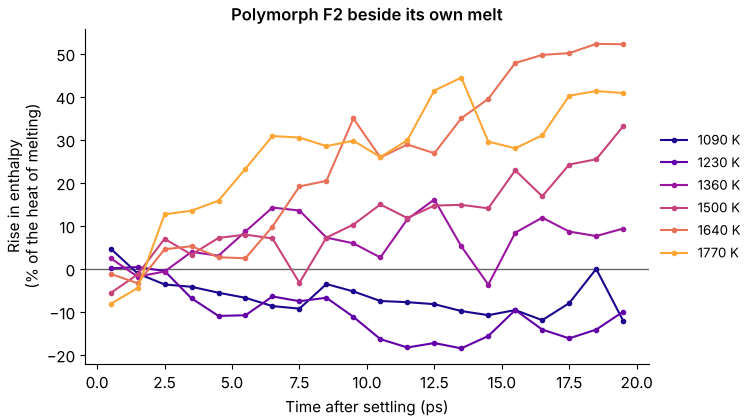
The enthalpy of a box of polymorph F2 and its melt against time, at 6 temperatures, from each run's start and as a share of the heat of melting. A rising line is melting, and a falling one is growth or a relaxing melt. A level line is a slab that neither melts nor grows, or one that has already gone.

Beside its own melt it melted from 1500 K, and at 1360 K did not clearly melt in 20 ps. It was never seen to grow, so the melting point may be well below 1500 K, and below runs in which the slab stood. A complex crystal grows far more slowly than it melts, and a slab this thin can melt a little below the bulk. This is melting to a liquid of the same composition, and a real sample may first split into other compounds, which takes longer than any of these runs.

### Runs at fixed temperatures

Independent runs began from the crystal at rest. Each settled for 5 ps and was measured for 10 ps at zero pressure, and then ran for 10 ps in its mean cell with a weak thermostat, so that the vibrations are undisturbed. The temperatures were chosen from the runs above. The enthalpy is measured from the crystal at rest, and errors are from five blocks, taken 1.5 times since blocks so short are correlated.

| T set (K) | T found (K) | Enthalpy (meV/atom) | V (Å³/atom) | a (Å) | b (Å) | c (Å) | α (°) | β (°) | γ (°) |
| --- | --- | --- | --- | --- | --- | --- | --- | --- | --- |
| 300 | 309 | 81.6 ± 2.9 | 21.843 ± 0.036 | 3.847 ± 0.007 | 9.334 ± 0.017 | 12.168 ± 0.023 | 89.89 ± 0.19 | 89.90 ± 0.11 | 90.06 ± 0.20 |
| 550 | 563 | 150.8 ± 2.3 | 22.107 ± 0.027 | 3.873 ± 0.015 | 9.360 ± 0.007 | 12.197 ± 0.045 | 90.00 ± 0.22 | 89.85 ± 0.16 | 89.75 ± 0.13 |
| 775 | 766 | 207.3 ± 5.9 | 22.305 ± 0.054 | 3.874 ± 0.012 | 9.416 ± 0.026 | 12.231 ± 0.054 | 89.69 ± 0.14 | 89.91 ± 0.31 | 89.99 ± 0.18 |
| 1000 | 969 | 266.1 ± 5.3 | 22.565 ± 0.066 | 3.895 ± 0.014 | 9.409 ± 0.012 | 12.317 ± 0.026 | 90.10 ± 0.51 | 90.20 ± 0.26 | 90.02 ± 0.15 |
| 1250 | 1224 | 341.7 ± 12.0 | 22.819 ± 0.111 | 3.922 ± 0.013 | 9.464 ± 0.039 | 12.299 ± 0.050 | 90.01 ± 0.27 | 89.94 ± 0.44 | 90.54 ± 0.11 |

A run that is still changing shows a drift. These are successive tenths of each measured stretch, as the enthalpy in meV per atom and V in Å³ per atom.

| Tenth | 300 K | 550 K | 775 K | 1000 K | 1250 K |
| --- | --- | --- | --- | --- | --- |
| 1 | 76.9, 21.740 | 153.0, 22.049 | 219.3, 22.408 | 275.4, 22.688 | 364.1, 22.998 |
| 2 | 80.5, 21.807 | 155.3, 22.102 | 210.1, 22.472 | 263.0, 22.577 | 359.7, 23.017 |
| 3 | 85.1, 21.840 | 161.8, 22.306 | 217.1, 22.290 | 260.4, 22.502 | 351.8, 22.996 |
| 4 | 87.6, 21.972 | 148.4, 22.066 | 214.4, 22.259 | 268.9, 22.663 | 343.7, 22.866 |
| 5 | 88.1, 21.845 | 146.9, 22.067 | 211.6, 22.204 | 276.9, 22.524 | 357.1, 22.834 |
| 6 | 79.9, 21.768 | 149.7, 22.041 | 208.2, 22.211 | 278.9, 22.623 | 349.1, 22.899 |
| 7 | 84.0, 21.957 | 151.8, 22.194 | 208.0, 22.268 | 261.9, 22.514 | 316.8, 22.577 |
| 8 | 82.7, 21.878 | 148.1, 22.025 | 196.5, 22.337 | 263.2, 22.774 | 317.3, 22.611 |
| 9 | 76.8, 21.799 | 148.5, 22.095 | 192.3, 22.424 | 261.8, 22.516 | 321.1, 22.826 |
| 10 | 75.7, 21.833 | 144.9, 22.120 | 195.4, 22.213 | 252.3, 22.307 | 338.6, 22.673 |

Straight lines were put through the runs at 300, 550, 775, 1000 and 1250 K. They take the two coldest runs, and further ones for as long as the framework stands, no element diffuses and the relaxed frame stays within 3 meV per atom of the coldest's (below). A line's slope is Σ (T − T̄) y / Σ (T − T̄)², where T is the temperature found and Σ (T − T̄)² = 501031 K². With y = ln V, the volume's expansion is 24.151/501031 = 48 ± 5 × 10⁻⁶/K. The same for a, b and c gives 20 ± 4, 15 ± 4 and 14 ± 4 × 10⁻⁶/K. With y the enthalpy in meV, the heat capacity is 142427/501031 = 0.2843 meV/K per atom, or 3.30 ± 0.13 k. The errors are from the blocks' errors, or from the points' scatter about the line where that is larger. These are means over that range with classical nuclei, and a classical harmonic crystal has exactly 3 k.

### Whether it survives

The last frame of each run was relaxed at 0 K, cell and all. A crystal that only vibrated returns to its starting energy, one that gathered defects ends above it, and an end below it is a lower structure or distortion that this box can hold. The framework counts as standing if the order's mean over the atoms is over 0.2 and some element's is over 0.3.

| T (K) | Cr order | Se order | Yb order | U order | Mean order | Relaxed energy (meV/atom) | Relaxed V (Å³/atom) | Atoms off their sites |
| --- | --- | --- | --- | --- | --- | --- | --- | --- |
| 300 | 0.98 | 0.96 | 0.98 | 0.99 | 0.97 | 0.0 | 21.515 | 0 |
| 550 | 0.97 | 0.93 | 0.97 | 0.98 | 0.95 | 0.0 | 21.516 | 0 |
| 775 | 0.96 | 0.91 | 0.96 | 0.97 | 0.93 | 0.0 | 21.515 | 0 |
| 1000 | 0.93 | 0.87 | 0.95 | 0.96 | 0.90 | 0.0 | 21.515 | 0 |
| 1250 | 0.90 | 0.83 | 0.92 | 0.94 | 0.86 | 0.0 | 21.515 | 0 |

The framework stood for 25 ps at 300, 550, 775, 1000 and 1250 K. Relaxed at 0 K, the last frame from 300, 550, 775, 1000 and 1250 K returned to the starting structure. No element's own diffusion was resolved while the framework stood.

### Thermal motion

The atoms' paths were followed over the last 20 ps of each run.

The mean squared displacement of Cr, in Å²:

| Time (ps) | 300 K | 550 K | 775 K | 1000 K | 1250 K |
| --- | --- | --- | --- | --- | --- |
| 0.05 | 0.028 | 0.054 | 0.073 | 0.100 | 0.121 |
| 0.10 | 0.053 | 0.105 | 0.146 | 0.208 | 0.263 |
| 0.15 | 0.047 | 0.096 | 0.137 | 0.210 | 0.282 |
| 0.20 | 0.050 | 0.096 | 0.137 | 0.207 | 0.280 |
| 0.31 | 0.043 | 0.091 | 0.129 | 0.191 | 0.263 |
| 0.51 | 0.040 | 0.091 | 0.134 | 0.198 | 0.268 |
| 0.82 | 0.040 | 0.084 | 0.114 | 0.168 | 0.239 |
| 1.27 | 0.043 | 0.087 | 0.131 | 0.187 | 0.246 |
| 1.99 | 0.040 | 0.086 | 0.125 | 0.183 | 0.246 |
| 3.01 | 0.040 | 0.081 | 0.118 | 0.174 | 0.252 |
| 3.98 | 0.043 | 0.084 | 0.115 | 0.179 | 0.246 |
| 5.00 | 0.044 | 0.085 | 0.123 | 0.190 | 0.248 |
| 6.02 | 0.042 | 0.086 | 0.126 | 0.186 | 0.239 |
| 6.99 | 0.042 | 0.083 | 0.125 | 0.181 | 0.239 |
| 8.01 | 0.045 | 0.084 | 0.123 | 0.194 | 0.262 |

The mean squared displacement of Se, in Å²:

| Time (ps) | 300 K | 550 K | 775 K | 1000 K | 1250 K |
| --- | --- | --- | --- | --- | --- |
| 0.05 | 0.022 | 0.040 | 0.054 | 0.071 | 0.088 |
| 0.10 | 0.055 | 0.104 | 0.139 | 0.186 | 0.237 |
| 0.15 | 0.063 | 0.121 | 0.166 | 0.229 | 0.301 |
| 0.20 | 0.051 | 0.102 | 0.144 | 0.205 | 0.282 |
| 0.31 | 0.051 | 0.098 | 0.136 | 0.185 | 0.256 |
| 0.51 | 0.047 | 0.096 | 0.136 | 0.190 | 0.266 |
| 0.82 | 0.044 | 0.085 | 0.114 | 0.160 | 0.227 |
| 1.27 | 0.047 | 0.093 | 0.133 | 0.182 | 0.246 |
| 1.99 | 0.044 | 0.090 | 0.131 | 0.178 | 0.243 |
| 3.01 | 0.046 | 0.084 | 0.123 | 0.176 | 0.247 |
| 3.98 | 0.048 | 0.086 | 0.117 | 0.172 | 0.243 |
| 5.00 | 0.049 | 0.092 | 0.126 | 0.179 | 0.239 |
| 6.02 | 0.047 | 0.091 | 0.127 | 0.181 | 0.243 |
| 6.99 | 0.046 | 0.090 | 0.126 | 0.182 | 0.237 |
| 8.01 | 0.047 | 0.091 | 0.131 | 0.177 | 0.243 |

The mean squared displacement of Yb, in Å²:

| Time (ps) | 300 K | 550 K | 775 K | 1000 K | 1250 K |
| --- | --- | --- | --- | --- | --- |
| 0.05 | 0.011 | 0.021 | 0.028 | 0.034 | 0.044 |
| 0.10 | 0.035 | 0.070 | 0.093 | 0.115 | 0.149 |
| 0.15 | 0.062 | 0.124 | 0.166 | 0.206 | 0.269 |
| 0.20 | 0.082 | 0.165 | 0.223 | 0.282 | 0.371 |
| 0.31 | 0.092 | 0.193 | 0.264 | 0.353 | 0.479 |
| 0.51 | 0.045 | 0.099 | 0.150 | 0.226 | 0.352 |
| 0.82 | 0.058 | 0.127 | 0.159 | 0.200 | 0.293 |
| 1.27 | 0.051 | 0.118 | 0.165 | 0.218 | 0.312 |
| 1.99 | 0.049 | 0.132 | 0.185 | 0.236 | 0.318 |
| 3.01 | 0.056 | 0.107 | 0.155 | 0.225 | 0.346 |
| 3.98 | 0.059 | 0.121 | 0.151 | 0.214 | 0.314 |
| 5.00 | 0.061 | 0.118 | 0.154 | 0.243 | 0.333 |
| 6.02 | 0.059 | 0.118 | 0.160 | 0.220 | 0.338 |
| 6.99 | 0.055 | 0.120 | 0.171 | 0.251 | 0.330 |
| 8.01 | 0.058 | 0.115 | 0.164 | 0.244 | 0.303 |

The mean squared displacement of U, in Å²:

| Time (ps) | 300 K | 550 K | 775 K | 1000 K | 1250 K |
| --- | --- | --- | --- | --- | --- |
| 0.05 | 0.008 | 0.015 | 0.021 | 0.025 | 0.035 |
| 0.10 | 0.028 | 0.051 | 0.070 | 0.085 | 0.119 |
| 0.15 | 0.049 | 0.092 | 0.127 | 0.154 | 0.218 |
| 0.20 | 0.067 | 0.126 | 0.176 | 0.215 | 0.309 |
| 0.31 | 0.082 | 0.158 | 0.228 | 0.282 | 0.418 |
| 0.51 | 0.043 | 0.090 | 0.143 | 0.191 | 0.319 |
| 0.82 | 0.046 | 0.089 | 0.114 | 0.147 | 0.229 |
| 1.27 | 0.045 | 0.092 | 0.149 | 0.190 | 0.281 |
| 1.99 | 0.042 | 0.094 | 0.156 | 0.188 | 0.273 |
| 3.01 | 0.049 | 0.095 | 0.134 | 0.178 | 0.295 |
| 3.98 | 0.052 | 0.082 | 0.124 | 0.171 | 0.271 |
| 5.00 | 0.052 | 0.109 | 0.152 | 0.170 | 0.255 |
| 6.02 | 0.055 | 0.101 | 0.139 | 0.179 | 0.269 |
| 6.99 | 0.046 | 0.099 | 0.141 | 0.180 | 0.268 |
| 8.01 | 0.052 | 0.098 | 0.144 | 0.173 | 0.269 |

The column U has the variance of an atom's position along one direction, for the atoms that kept to one site, with their mean position over each picosecond within 1 Å of it, and B = 8π²U is the thermal factor that diffraction would measure. Their errors are from the scatter among copies of one site, and from how far the run was off its temperature, and are doubled, since the copies don't move independently. The counts and the furthest move compare an atom's mean position in the last picosecond with that in the first, so they leave out vibration and fast turning. D is a sixth of the slope of the mean squared displacement, between a tenth and four tenths of the run. It is resolved if it's over three times its error, from resampling the atoms, and ten atoms went beyond 2 Å, or if it's over twice its error and five went beyond 6 Å. The element then diffuses if two went beyond 6 Å, and otherwise D is an upper limit. Short of that, it changes place if any atom went beyond 2 Å, and strays if over a quarter of its atoms didn't keep to one site. Otherwise it vibrates, off its site if half its atoms ended over 0.5 Å from any.

| T (K) | Element | Atoms | Kept one site | Median from a site (Å) | U (Å²) | B (Å²) | Over 2 Å | Over 6 Å | Furthest (Å) | D (cm²/s) | Verdict |
| --- | --- | --- | --- | --- | --- | --- | --- | --- | --- | --- | --- |
| 300 | Cr | 32 | 32 | 0.02 | 0.0071 ± 0.0005 | 0.56 ± 0.04 | 0 | 0 | 0.1 | not resolved | vibrates |
| 300 | Se | 96 | 96 | 0.02 | 0.0077 ± 0.0005 | 0.61 ± 0.04 | 0 | 0 | 0.1 | not resolved | vibrates |
| 300 | Yb | 16 | 16 | 0.03 | 0.0095 ± 0.0008 | 0.75 ± 0.06 | 0 | 0 | 0.1 | not resolved | vibrates |
| 300 | U | 16 | 16 | 0.03 | 0.0081 ± 0.0007 | 0.64 ± 0.06 | 0 | 0 | 0.1 | not resolved | vibrates |
| 550 | Cr | 32 | 32 | 0.03 | 0.0143 ± 0.0008 | 1.13 ± 0.07 | 0 | 0 | 0.1 | not resolved | vibrates |
| 550 | Se | 96 | 96 | 0.04 | 0.0151 ± 0.0008 | 1.19 ± 0.06 | 0 | 0 | 0.1 | not resolved | vibrates |
| 550 | Yb | 16 | 16 | 0.04 | 0.0199 ± 0.0016 | 1.57 ± 0.13 | 0 | 0 | 0.1 | not resolved | vibrates |
| 550 | U | 16 | 16 | 0.03 | 0.0160 ± 0.0012 | 1.26 ± 0.09 | 0 | 0 | 0.1 | not resolved | vibrates |
| 775 | Cr | 32 | 32 | 0.03 | 0.0204 ± 0.0008 | 1.61 ± 0.06 | 0 | 0 | 0.1 | not resolved | vibrates |
| 775 | Se | 96 | 96 | 0.05 | 0.0211 ± 0.0006 | 1.67 ± 0.05 | 0 | 0 | 0.1 | not resolved | vibrates |
| 775 | Yb | 16 | 16 | 0.05 | 0.0278 ± 0.0020 | 2.20 ± 0.16 | 0 | 0 | 0.2 | not resolved | vibrates |
| 775 | U | 16 | 16 | 0.04 | 0.0233 ± 0.0016 | 1.84 ± 0.12 | 0 | 0 | 0.1 | not resolved | vibrates |
| 1000 | Cr | 32 | 32 | 0.04 | 0.0302 ± 0.0020 | 2.38 ± 0.16 | 0 | 0 | 0.1 | not resolved | vibrates |
| 1000 | Se | 96 | 96 | 0.06 | 0.0294 ± 0.0019 | 2.32 ± 0.15 | 0 | 0 | 0.2 | not resolved | vibrates |
| 1000 | Yb | 16 | 16 | 0.07 | 0.0379 ± 0.0035 | 2.99 ± 0.28 | 0 | 0 | 0.3 | not resolved | vibrates |
| 1000 | U | 16 | 16 | 0.06 | 0.0298 ± 0.0027 | 2.35 ± 0.22 | 0 | 0 | 0.2 | not resolved | vibrates |
| 1250 | Cr | 32 | 32 | 0.07 | 0.0414 ± 0.0022 | 3.26 ± 0.18 | 0 | 0 | 0.2 | not resolved | vibrates |
| 1250 | Se | 96 | 96 | 0.07 | 0.0407 ± 0.0018 | 3.21 ± 0.14 | 0 | 0 | 0.2 | not resolved | vibrates |
| 1250 | Yb | 16 | 16 | 0.10 | 0.0543 ± 0.0045 | 4.29 ± 0.36 | 0 | 0 | 0.3 | not resolved | vibrates |
| 1250 | U | 16 | 16 | 0.06 | 0.0462 ± 0.0029 | 3.65 ± 0.23 | 0 | 0 | 0.2 | not resolved | vibrates |

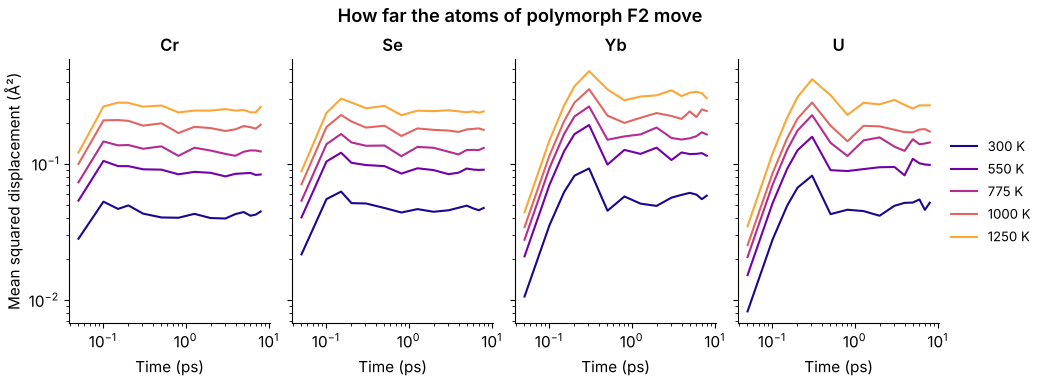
Each element's mean squared displacement against time in polymorph F2, with no defects put in. A level line is bounded motion, such as vibration or a group's turning, and one that keeps rising is hopping, diffusion or the sliding of layers or chains.

### Radial distributions

g(r) is the density of one element's atoms at a distance r from another's, over their mean density. It was gathered in the mean cell in steps of 0.05 Å, and is printed in steps of 0.1 Å from the first that isn't empty.

At 300 K:

| r (Å) | Cr–Cr | Cr–Se | Cr–Yb | Cr–U | Se–Se | Se–Yb | Se–U | Yb–Yb | Yb–U | U–U |
| --- | --- | --- | --- | --- | --- | --- | --- | --- | --- | --- |
| 2.35 | 0 | 0.25 | 0 | 0 | 0 | 0 | 0 | 0 | 0 | 0 |
| 2.45 | 0 | 4.41 | 0 | 0 | 0 | 0 | 0 | 0 | 0 | 0 |
| 2.55 | 0 | 10.48 | 0 | 0 | 0 | 0 | 0 | 0 | 0 | 0 |
| 2.65 | 0 | 7.92 | 0 | 0 | 0 | 0.23 | 0.04 | 0 | 0 | 0 |
| 2.75 | 0 | 2.39 | 0 | 0 | 0 | 2.91 | 1.30 | 0 | 0 | 0 |
| 2.85 | 0 | 0.46 | 0 | 0 | 0 | 6.10 | 6.41 | 0 | 0 | 0 |
| 2.95 | 0 | 0.04 | 0 | 0 | 0 | 6.79 | 8.84 | 0 | 0 | 0 |
| 3.05 | 0 | 0 | 0 | 0 | 0 | 5.72 | 4.84 | 0 | 0 | 0 |
| 3.15 | 0 | 0 | 0 | 0 | 0.09 | 3.06 | 2.81 | 0 | 0 | 0 |
| 3.25 | 0 | 0 | 0 | 0 | 0.78 | 1.07 | 1.36 | 0 | 0 | 0 |
| 3.35 | 0 | 0 | 0 | 0 | 2.50 | 0.30 | 0.42 | 0 | 0 | 0 |
| 3.45 | 0.02 | 0 | 0.04 | 0.18 | 3.74 | 0.09 | 0.06 | 0 | 0 | 0 |
| 3.55 | 0.10 | 0 | 0.26 | 0.84 | 3.34 | 0.02 | 0.02 | 0.07 | 0 | 0 |
| 3.65 | 0.86 | 0 | 1.95 | 2.94 | 2.68 | 0.02 | 0.12 | 1.36 | 0 | 1.68 |
| 3.75 | 3.11 | 0 | 3.29 | 4.50 | 3.95 | 0.14 | 0.22 | 6.27 | 0 | 5.48 |
| 3.85 | 4.12 | 0 | 3.24 | 2.82 | 4.16 | 0.26 | 0.48 | 9.27 | 0 | 9.74 |
| 3.95 | 2.71 | 0 | 2.41 | 0.91 | 2.33 | 0.50 | 0.52 | 4.97 | 0 | 5.04 |
| 4.05 | 0.68 | 0.03 | 1.15 | 0.36 | 0.77 | 0.49 | 0.33 | 1.44 | 0 | 1.50 |
| 4.15 | 0.15 | 0.12 | 2.81 | 1.04 | 0.14 | 0.27 | 0.15 | 0.10 | 0 | 0.05 |
| 4.25 | 0 | 0.51 | 6.55 | 4.09 | 0.01 | 0.11 | 0.04 | 0 | 0 | 0 |
| 4.35 | 0.01 | 1.21 | 5.49 | 6.42 | 0 | 0.02 | 0 | 0 | 0 | 0 |
| 4.45 | 0.41 | 1.66 | 2.77 | 4.64 | 0 | 0 | 0 | 0 | 0 | 0 |
| 4.55 | 1.62 | 2.07 | 0.66 | 1.65 | 0 | 0.01 | 0.01 | 0 | 0 | 0 |
| 4.65 | 3.11 | 1.93 | 0.08 | 0.23 | 0 | 0.11 | 0.04 | 0 | 0.04 | 0 |
| 4.75 | 2.07 | 1.40 | 0.01 | 0 | 0 | 0.53 | 0.34 | 0 | 0.57 | 0 |
| 4.85 | 0.66 | 1.51 | 0 | 0 | 0.01 | 1.43 | 1.14 | 0 | 2.49 | 0 |
| 4.95 | 0.10 | 1.52 | 0 | 0 | 0.17 | 2.09 | 2.09 | 0 | 6.24 | 0 |
| 5.05 | 0.01 | 0.94 | 0.02 | 0.02 | 0.48 | 2.15 | 2.48 | 0 | 8.90 | 0 |
| 5.15 | 0 | 0.30 | 0.32 | 0.59 | 0.75 | 1.73 | 1.68 | 0 | 6.35 | 0 |
| 5.25 | 0 | 0.05 | 1.64 | 2.37 | 1.00 | 0.87 | 1.00 | 0 | 2.15 | 0 |
| 5.35 | 0 | 0.01 | 3.35 | 4.40 | 1.35 | 0.46 | 0.61 | 0 | 0.49 | 0 |
| 5.45 | 0 | 0.05 | 3.69 | 3.22 | 1.55 | 0.50 | 0.73 | 0 | 0.06 | 0 |
| 5.55 | 0 | 0.38 | 1.96 | 1.20 | 1.43 | 0.65 | 0.87 | 0 | 0 | 0 |
| 5.65 | 0.02 | 1.35 | 0.73 | 0.22 | 1.27 | 0.90 | 1.00 | 0 | 0 | 0 |
| 5.75 | 0.20 | 2.56 | 0.10 | 0.02 | 1.19 | 1.06 | 1.24 | 0 | 0 | 0 |
| 5.85 | 0.84 | 3.09 | 0.03 | 0 | 0.83 | 1.14 | 0.88 | 0 | 0.05 | 0 |
| 5.95 | 2.33 | 3.21 | 0.01 | 0 | 0.57 | 0.91 | 0.59 | 0 | 0.12 | 0 |

At 550 K:

| r (Å) | Cr–Cr | Cr–Se | Cr–Yb | Cr–U | Se–Se | Se–Yb | Se–U | Yb–Yb | Yb–U | U–U |
| --- | --- | --- | --- | --- | --- | --- | --- | --- | --- | --- |
| 2.25 | 0 | 0.02 | 0 | 0 | 0 | 0 | 0 | 0 | 0 | 0 |
| 2.35 | 0 | 1.11 | 0 | 0 | 0 | 0 | 0 | 0 | 0 | 0 |
| 2.45 | 0 | 4.89 | 0 | 0 | 0 | 0 | 0 | 0 | 0 | 0 |
| 2.55 | 0 | 8.33 | 0 | 0 | 0 | 0.06 | 0.01 | 0 | 0 | 0 |
| 2.65 | 0 | 6.45 | 0 | 0 | 0 | 1.05 | 0.36 | 0 | 0 | 0 |
| 2.75 | 0 | 3.36 | 0 | 0 | 0 | 3.14 | 2.32 | 0 | 0 | 0 |
| 2.85 | 0 | 1.28 | 0 | 0 | 0 | 5.60 | 6.09 | 0 | 0 | 0 |
| 2.95 | 0 | 0.45 | 0 | 0 | 0.01 | 5.79 | 6.73 | 0 | 0 | 0 |
| 3.05 | 0 | 0.10 | 0 | 0 | 0.05 | 4.75 | 5.00 | 0 | 0 | 0 |
| 3.15 | 0 | 0.02 | 0 | 0 | 0.28 | 3.05 | 3.04 | 0 | 0 | 0 |
| 3.25 | 0 | 0.02 | 0 | 0.04 | 0.98 | 1.68 | 1.66 | 0 | 0 | 0 |
| 3.35 | 0 | 0 | 0.08 | 0.17 | 2.16 | 0.73 | 0.69 | 0 | 0 | 0 |
| 3.45 | 0.04 | 0 | 0.30 | 0.42 | 3.16 | 0.32 | 0.30 | 0 | 0 | 0.07 |
| 3.55 | 0.40 | 0 | 0.82 | 1.34 | 3.39 | 0.17 | 0.12 | 0.28 | 0 | 0.28 |
| 3.65 | 1.30 | 0 | 1.60 | 2.55 | 3.38 | 0.10 | 0.10 | 1.64 | 0 | 1.65 |
| 3.75 | 2.37 | 0 | 2.51 | 2.86 | 3.47 | 0.16 | 0.23 | 4.75 | 0 | 3.87 |
| 3.85 | 3.00 | 0 | 2.91 | 2.40 | 3.30 | 0.29 | 0.40 | 6.78 | 0 | 7.71 |
| 3.95 | 2.17 | 0.03 | 2.69 | 1.64 | 2.39 | 0.41 | 0.38 | 5.42 | 0 | 6.66 |
| 4.05 | 1.61 | 0.10 | 2.46 | 1.66 | 1.32 | 0.42 | 0.42 | 3.50 | 0 | 2.53 |
| 4.15 | 0.63 | 0.25 | 3.43 | 2.09 | 0.51 | 0.29 | 0.18 | 0.82 | 0 | 0.57 |
| 4.25 | 0.17 | 0.61 | 4.13 | 3.36 | 0.15 | 0.14 | 0.08 | 0.20 | 0 | 0.10 |
| 4.35 | 0.16 | 1.05 | 4.46 | 4.54 | 0.03 | 0.09 | 0.03 | 0 | 0 | 0 |
| 4.45 | 0.80 | 1.49 | 3.07 | 4.19 | 0 | 0.04 | 0.01 | 0 | 0.02 | 0 |
| 4.55 | 1.47 | 1.75 | 1.70 | 2.39 | 0 | 0.10 | 0.05 | 0 | 0.25 | 0 |
| 4.65 | 2.10 | 1.77 | 0.56 | 0.84 | 0 | 0.30 | 0.18 | 0 | 0.59 | 0 |
| 4.75 | 1.92 | 1.66 | 0.12 | 0.27 | 0.01 | 0.60 | 0.53 | 0 | 1.30 | 0 |
| 4.85 | 1.16 | 1.55 | 0.06 | 0.07 | 0.07 | 1.19 | 1.01 | 0 | 3.58 | 0 |
| 4.95 | 0.38 | 1.32 | 0.05 | 0.04 | 0.21 | 1.62 | 1.69 | 0 | 5.10 | 0 |
| 5.05 | 0.06 | 0.93 | 0.17 | 0.26 | 0.48 | 1.90 | 1.96 | 0 | 5.47 | 0 |
| 5.15 | 0.02 | 0.50 | 0.65 | 0.97 | 0.71 | 1.59 | 1.73 | 0 | 4.82 | 0 |
| 5.25 | 0.01 | 0.24 | 1.54 | 1.97 | 0.93 | 1.13 | 1.29 | 0 | 3.32 | 0 |
| 5.35 | 0 | 0.09 | 2.28 | 2.70 | 1.23 | 0.71 | 0.88 | 0 | 2.02 | 0 |
| 5.45 | 0 | 0.19 | 2.87 | 2.87 | 1.40 | 0.65 | 0.77 | 0 | 0.67 | 0 |
| 5.55 | 0.02 | 0.55 | 2.21 | 2.07 | 1.42 | 0.65 | 0.73 | 0 | 0.30 | 0 |
| 5.65 | 0.08 | 1.32 | 1.29 | 0.83 | 1.30 | 0.82 | 0.97 | 0 | 0.04 | 0 |
| 5.75 | 0.41 | 2.15 | 0.55 | 0.21 | 1.11 | 1.02 | 1.03 | 0 | 0.01 | 0 |
| 5.85 | 0.95 | 2.68 | 0.17 | 0.10 | 0.90 | 1.05 | 0.94 | 0 | 0.08 | 0 |
| 5.95 | 1.97 | 2.79 | 0.06 | 0.02 | 0.68 | 1.07 | 0.90 | 0 | 0.29 | 0 |

At 775 K:

| r (Å) | Cr–Cr | Cr–Se | Cr–Yb | Cr–U | Se–Se | Se–Yb | Se–U | Yb–Yb | Yb–U | U–U |
| --- | --- | --- | --- | --- | --- | --- | --- | --- | --- | --- |
| 2.25 | 0 | 0.09 | 0 | 0 | 0 | 0 | 0 | 0 | 0 | 0 |
| 2.35 | 0 | 1.29 | 0 | 0 | 0 | 0 | 0 | 0 | 0 | 0 |
| 2.45 | 0 | 4.88 | 0 | 0 | 0 | 0.01 | 0 | 0 | 0 | 0 |
| 2.55 | 0 | 7.33 | 0 | 0 | 0 | 0.16 | 0.03 | 0 | 0 | 0 |
| 2.65 | 0 | 6.20 | 0 | 0 | 0 | 1.17 | 0.80 | 0 | 0 | 0 |
| 2.75 | 0 | 3.51 | 0 | 0 | 0 | 3.57 | 2.75 | 0 | 0 | 0 |
| 2.85 | 0 | 1.67 | 0 | 0 | 0.01 | 5.15 | 5.58 | 0 | 0 | 0 |
| 2.95 | 0 | 0.69 | 0 | 0 | 0.02 | 5.51 | 6.00 | 0 | 0 | 0 |
| 3.05 | 0 | 0.26 | 0 | 0 | 0.14 | 4.45 | 4.67 | 0 | 0 | 0 |
| 3.15 | 0 | 0.05 | 0 | 0 | 0.46 | 2.87 | 3.23 | 0 | 0 | 0 |
| 3.25 | 0 | 0.03 | 0.02 | 0.08 | 1.11 | 1.74 | 1.76 | 0 | 0 | 0 |
| 3.35 | 0.04 | 0 | 0.20 | 0.23 | 1.87 | 0.99 | 0.99 | 0 | 0 | 0 |
| 3.45 | 0.19 | 0 | 0.33 | 0.59 | 2.80 | 0.49 | 0.44 | 0.22 | 0 | 0.15 |
| 3.55 | 0.81 | 0 | 0.97 | 1.25 | 3.26 | 0.27 | 0.24 | 0.63 | 0 | 0.42 |
| 3.65 | 1.26 | 0 | 1.73 | 2.08 | 3.46 | 0.21 | 0.18 | 2.45 | 0 | 2.27 |
| 3.75 | 2.01 | 0.01 | 2.35 | 2.67 | 3.49 | 0.23 | 0.22 | 4.10 | 0 | 4.79 |
| 3.85 | 2.66 | 0.01 | 2.20 | 2.25 | 3.02 | 0.23 | 0.28 | 5.88 | 0 | 5.08 |
| 3.95 | 1.96 | 0.03 | 2.31 | 1.85 | 2.43 | 0.31 | 0.34 | 5.12 | 0 | 6.15 |
| 4.05 | 1.67 | 0.13 | 2.95 | 2.10 | 1.53 | 0.29 | 0.28 | 2.87 | 0 | 3.42 |
| 4.15 | 0.78 | 0.31 | 3.30 | 2.37 | 0.70 | 0.23 | 0.21 | 1.85 | 0 | 1.09 |
| 4.25 | 0.49 | 0.64 | 4.49 | 3.50 | 0.29 | 0.23 | 0.15 | 0.29 | 0.02 | 0.20 |
| 4.35 | 0.27 | 1.01 | 3.87 | 3.54 | 0.08 | 0.11 | 0.09 | 0.14 | 0.05 | 0.05 |
| 4.45 | 0.66 | 1.44 | 2.98 | 3.91 | 0.02 | 0.12 | 0.05 | 0 | 0 | 0 |
| 4.55 | 1.24 | 1.67 | 1.89 | 2.46 | 0 | 0.20 | 0.07 | 0 | 0.21 | 0 |
| 4.65 | 1.90 | 1.69 | 1.00 | 1.25 | 0 | 0.38 | 0.24 | 0 | 0.59 | 0 |
| 4.75 | 1.66 | 1.58 | 0.34 | 0.58 | 0.01 | 0.73 | 0.58 | 0 | 1.69 | 0 |
| 4.85 | 1.16 | 1.49 | 0.08 | 0.19 | 0.07 | 1.07 | 1.04 | 0 | 2.62 | 0 |
| 4.95 | 0.71 | 1.30 | 0.08 | 0.09 | 0.20 | 1.43 | 1.48 | 0 | 4.63 | 0 |
| 5.05 | 0.28 | 0.90 | 0.29 | 0.32 | 0.49 | 1.61 | 1.75 | 0 | 4.67 | 0 |
| 5.15 | 0.09 | 0.59 | 0.78 | 0.82 | 0.71 | 1.51 | 1.67 | 0 | 5.09 | 0 |
| 5.25 | 0.02 | 0.39 | 1.46 | 2.02 | 0.94 | 1.19 | 1.22 | 0 | 3.74 | 0 |
| 5.35 | 0.01 | 0.23 | 2.16 | 2.62 | 1.20 | 0.88 | 0.98 | 0 | 2.08 | 0 |
| 5.45 | 0.01 | 0.28 | 2.41 | 2.51 | 1.33 | 0.77 | 0.90 | 0 | 1.29 | 0 |
| 5.55 | 0.05 | 0.62 | 1.95 | 1.91 | 1.32 | 0.72 | 0.86 | 0 | 0.53 | 0 |
| 5.65 | 0.13 | 1.27 | 1.46 | 1.08 | 1.25 | 0.81 | 0.83 | 0 | 0.21 | 0 |
| 5.75 | 0.48 | 1.92 | 0.69 | 0.50 | 1.08 | 0.93 | 0.91 | 0 | 0.15 | 0 |
| 5.85 | 0.91 | 2.47 | 0.40 | 0.16 | 0.92 | 1.01 | 0.96 | 0 | 0.25 | 0 |
| 5.95 | 1.53 | 2.66 | 0.18 | 0.07 | 0.76 | 1.14 | 0.98 | 0 | 0.63 | 0 |

At 1000 K:

| r (Å) | Cr–Cr | Cr–Se | Cr–Yb | Cr–U | Se–Se | Se–Yb | Se–U | Yb–Yb | Yb–U | U–U |
| --- | --- | --- | --- | --- | --- | --- | --- | --- | --- | --- |
| 2.15 | 0 | 0.01 | 0 | 0 | 0 | 0 | 0 | 0 | 0 | 0 |
| 2.25 | 0 | 0.32 | 0 | 0 | 0 | 0 | 0 | 0 | 0 | 0 |
| 2.35 | 0 | 2.08 | 0 | 0 | 0 | 0 | 0 | 0 | 0 | 0 |
| 2.45 | 0 | 4.90 | 0 | 0 | 0 | 0.01 | 0 | 0 | 0 | 0 |
| 2.55 | 0 | 6.39 | 0 | 0 | 0 | 0.33 | 0.16 | 0 | 0 | 0 |
| 2.65 | 0 | 5.22 | 0 | 0 | 0 | 1.65 | 0.98 | 0 | 0 | 0 |
| 2.75 | 0 | 3.47 | 0 | 0 | 0.01 | 3.45 | 2.92 | 0 | 0 | 0 |
| 2.85 | 0 | 2.07 | 0 | 0 | 0.01 | 4.72 | 5.09 | 0 | 0 | 0 |
| 2.95 | 0 | 0.89 | 0 | 0 | 0.05 | 4.74 | 5.36 | 0 | 0 | 0 |
| 3.05 | 0 | 0.40 | 0 | 0 | 0.18 | 4.11 | 4.77 | 0 | 0 | 0 |
| 3.15 | 0.02 | 0.28 | 0.05 | 0.02 | 0.52 | 3.02 | 3.32 | 0 | 0 | 0 |
| 3.25 | 0.02 | 0.07 | 0.15 | 0.09 | 1.18 | 1.97 | 1.82 | 0 | 0 | 0 |
| 3.35 | 0.20 | 0.04 | 0.36 | 0.18 | 1.97 | 1.10 | 1.08 | 0 | 0 | 0 |
| 3.45 | 0.47 | 0.01 | 0.58 | 0.77 | 2.55 | 0.74 | 0.58 | 0.46 | 0 | 0.30 |
| 3.55 | 0.78 | 0 | 0.80 | 1.33 | 3.23 | 0.46 | 0.40 | 1.13 | 0 | 0.78 |
| 3.65 | 1.45 | 0.01 | 1.50 | 1.47 | 3.15 | 0.29 | 0.28 | 2.35 | 0 | 2.41 |
| 3.75 | 1.72 | 0.01 | 1.96 | 2.27 | 3.28 | 0.26 | 0.23 | 3.51 | 0 | 3.32 |
| 3.85 | 1.70 | 0.02 | 2.24 | 2.17 | 2.91 | 0.22 | 0.20 | 4.78 | 0 | 5.15 |
| 3.95 | 1.74 | 0.10 | 2.73 | 2.52 | 2.31 | 0.24 | 0.23 | 4.09 | 0 | 5.07 |
| 4.05 | 1.53 | 0.18 | 2.93 | 2.37 | 1.59 | 0.31 | 0.32 | 2.86 | 0 | 3.51 |
| 4.15 | 1.21 | 0.37 | 3.03 | 2.68 | 1.00 | 0.24 | 0.24 | 3.02 | 0 | 2.09 |
| 4.25 | 0.64 | 0.68 | 3.75 | 3.11 | 0.48 | 0.19 | 0.19 | 0.94 | 0.03 | 0.80 |
| 4.35 | 0.81 | 0.93 | 3.76 | 3.20 | 0.22 | 0.21 | 0.13 | 0.33 | 0.02 | 0.10 |
| 4.45 | 1.09 | 1.26 | 2.79 | 3.36 | 0.08 | 0.15 | 0.11 | 0.09 | 0.16 | 0.09 |
| 4.55 | 1.08 | 1.49 | 1.93 | 2.46 | 0.03 | 0.24 | 0.17 | 0 | 0.45 | 0 |
| 4.65 | 1.46 | 1.57 | 1.32 | 1.68 | 0.01 | 0.44 | 0.33 | 0 | 1.03 | 0 |
| 4.75 | 1.47 | 1.63 | 0.70 | 0.89 | 0.03 | 0.72 | 0.64 | 0 | 1.69 | 0 |
| 4.85 | 1.13 | 1.48 | 0.33 | 0.33 | 0.13 | 0.99 | 1.05 | 0 | 3.00 | 0 |
| 4.95 | 0.86 | 1.27 | 0.39 | 0.26 | 0.28 | 1.30 | 1.17 | 0 | 4.01 | 0 |
| 5.05 | 0.35 | 1.01 | 0.44 | 0.54 | 0.47 | 1.51 | 1.57 | 0 | 4.61 | 0 |
| 5.15 | 0.17 | 0.70 | 0.88 | 0.93 | 0.72 | 1.40 | 1.54 | 0 | 4.11 | 0 |
| 5.25 | 0.07 | 0.43 | 1.48 | 1.53 | 0.90 | 1.22 | 1.35 | 0 | 3.50 | 0 |
| 5.35 | 0.03 | 0.37 | 1.79 | 2.01 | 1.04 | 1.00 | 1.06 | 0 | 2.26 | 0 |
| 5.45 | 0.05 | 0.42 | 1.81 | 2.06 | 1.21 | 0.88 | 0.88 | 0 | 1.50 | 0 |
| 5.55 | 0.12 | 0.73 | 1.85 | 1.95 | 1.29 | 0.65 | 0.85 | 0 | 0.94 | 0 |
| 5.65 | 0.27 | 1.21 | 1.30 | 1.35 | 1.19 | 0.86 | 0.73 | 0 | 0.32 | 0 |
| 5.75 | 0.54 | 1.68 | 1.07 | 0.86 | 1.11 | 0.91 | 0.96 | 0 | 0.37 | 0 |
| 5.85 | 0.98 | 2.09 | 0.53 | 0.49 | 0.89 | 1.02 | 0.98 | 0 | 0.30 | 0 |
| 5.95 | 1.52 | 2.26 | 0.36 | 0.14 | 0.84 | 1.15 | 1.00 | 0 | 0.62 | 0 |

At 1250 K:

| r (Å) | Cr–Cr | Cr–Se | Cr–Yb | Cr–U | Se–Se | Se–Yb | Se–U | Yb–Yb | Yb–U | U–U |
| --- | --- | --- | --- | --- | --- | --- | --- | --- | --- | --- |
| 2.15 | 0 | 0.03 | 0 | 0 | 0 | 0 | 0 | 0 | 0 | 0 |
| 2.25 | 0 | 0.50 | 0 | 0 | 0 | 0 | 0 | 0 | 0 | 0 |
| 2.35 | 0 | 2.07 | 0 | 0 | 0 | 0 | 0 | 0 | 0 | 0 |
| 2.45 | 0 | 4.72 | 0 | 0 | 0 | 0.24 | 0.03 | 0 | 0 | 0 |
| 2.55 | 0 | 5.94 | 0 | 0 | 0 | 0.66 | 0.31 | 0 | 0 | 0 |
| 2.65 | 0 | 5.20 | 0 | 0 | 0 | 1.91 | 1.41 | 0 | 0 | 0 |
| 2.75 | 0 | 3.24 | 0 | 0 | 0 | 3.62 | 3.18 | 0 | 0 | 0 |
| 2.85 | 0 | 2.14 | 0 | 0 | 0.02 | 4.23 | 4.61 | 0 | 0 | 0 |
| 2.95 | 0 | 1.08 | 0.03 | 0.03 | 0.11 | 4.26 | 5.19 | 0 | 0 | 0 |
| 3.05 | 0 | 0.63 | 0 | 0 | 0.27 | 3.58 | 4.17 | 0 | 0 | 0 |
| 3.15 | 0.02 | 0.34 | 0.09 | 0.05 | 0.56 | 2.75 | 2.79 | 0 | 0 | 0 |
| 3.25 | 0.06 | 0.16 | 0.13 | 0.13 | 1.25 | 1.98 | 2.11 | 0 | 0 | 0 |
| 3.35 | 0.16 | 0.07 | 0.26 | 0.32 | 1.82 | 1.18 | 1.39 | 0.16 | 0 | 0.16 |
| 3.45 | 0.33 | 0.05 | 0.72 | 0.84 | 2.56 | 0.93 | 0.73 | 0.68 | 0 | 0.38 |
| 3.55 | 0.90 | 0.02 | 1.22 | 1.44 | 2.96 | 0.66 | 0.62 | 0.66 | 0 | 1.22 |
| 3.65 | 1.26 | 0.03 | 1.40 | 1.77 | 3.08 | 0.44 | 0.26 | 0.95 | 0 | 1.90 |
| 3.75 | 1.56 | 0.03 | 2.08 | 2.04 | 3.11 | 0.38 | 0.31 | 3.15 | 0 | 3.03 |
| 3.85 | 1.77 | 0.08 | 2.25 | 2.05 | 2.79 | 0.29 | 0.26 | 4.85 | 0 | 4.29 |
| 3.95 | 1.79 | 0.13 | 2.39 | 2.50 | 2.26 | 0.28 | 0.23 | 4.07 | 0 | 4.19 |
| 4.05 | 1.42 | 0.22 | 3.00 | 2.45 | 1.67 | 0.27 | 0.29 | 3.77 | 0.03 | 3.21 |
| 4.15 | 1.18 | 0.43 | 3.31 | 2.31 | 1.14 | 0.31 | 0.18 | 3.17 | 0 | 2.44 |
| 4.25 | 0.85 | 0.67 | 3.39 | 3.27 | 0.63 | 0.22 | 0.23 | 1.11 | 0.05 | 1.31 |
| 4.35 | 0.79 | 0.87 | 2.98 | 3.25 | 0.36 | 0.22 | 0.13 | 0.58 | 0.24 | 0.67 |
| 4.45 | 0.77 | 1.22 | 2.83 | 2.48 | 0.15 | 0.20 | 0.19 | 0.09 | 0.34 | 0.65 |
| 4.55 | 1.31 | 1.45 | 2.07 | 2.61 | 0.09 | 0.36 | 0.27 | 0.04 | 0.57 | 0.04 |
| 4.65 | 1.40 | 1.49 | 1.53 | 1.61 | 0.04 | 0.47 | 0.36 | 0.13 | 0.94 | 0 |
| 4.75 | 1.47 | 1.39 | 0.93 | 1.03 | 0.06 | 0.70 | 0.66 | 0 | 1.87 | 0 |
| 4.85 | 1.22 | 1.44 | 0.56 | 0.64 | 0.17 | 0.97 | 0.99 | 0 | 2.64 | 0 |
| 4.95 | 0.74 | 1.27 | 0.33 | 0.66 | 0.32 | 1.15 | 1.12 | 0 | 3.48 | 0 |
| 5.05 | 0.42 | 1.01 | 0.75 | 0.67 | 0.49 | 1.26 | 1.23 | 0 | 3.54 | 0 |
| 5.15 | 0.28 | 0.76 | 0.89 | 1.04 | 0.69 | 1.27 | 1.43 | 0 | 3.85 | 0 |
| 5.25 | 0.19 | 0.57 | 1.34 | 1.47 | 0.85 | 1.17 | 1.29 | 0 | 3.38 | 0 |
| 5.35 | 0.10 | 0.46 | 1.39 | 1.67 | 1.01 | 1.07 | 1.17 | 0 | 2.47 | 0 |
| 5.45 | 0.12 | 0.50 | 1.71 | 1.90 | 1.14 | 0.98 | 1.02 | 0 | 1.76 | 0 |
| 5.55 | 0.13 | 0.83 | 1.45 | 1.68 | 1.14 | 0.86 | 0.98 | 0 | 1.36 | 0 |
| 5.65 | 0.36 | 1.12 | 1.39 | 1.24 | 1.13 | 0.83 | 0.89 | 0 | 0.91 | 0 |
| 5.75 | 0.52 | 1.58 | 1.13 | 0.93 | 1.09 | 0.97 | 0.91 | 0 | 0.56 | 0 |
| 5.85 | 0.92 | 2.00 | 0.74 | 0.64 | 0.99 | 1.03 | 0.92 | 0 | 0.88 | 0 |
| 5.95 | 1.42 | 2.05 | 0.47 | 0.36 | 0.91 | 1.10 | 1.19 | 0 | 0.82 | 0 |

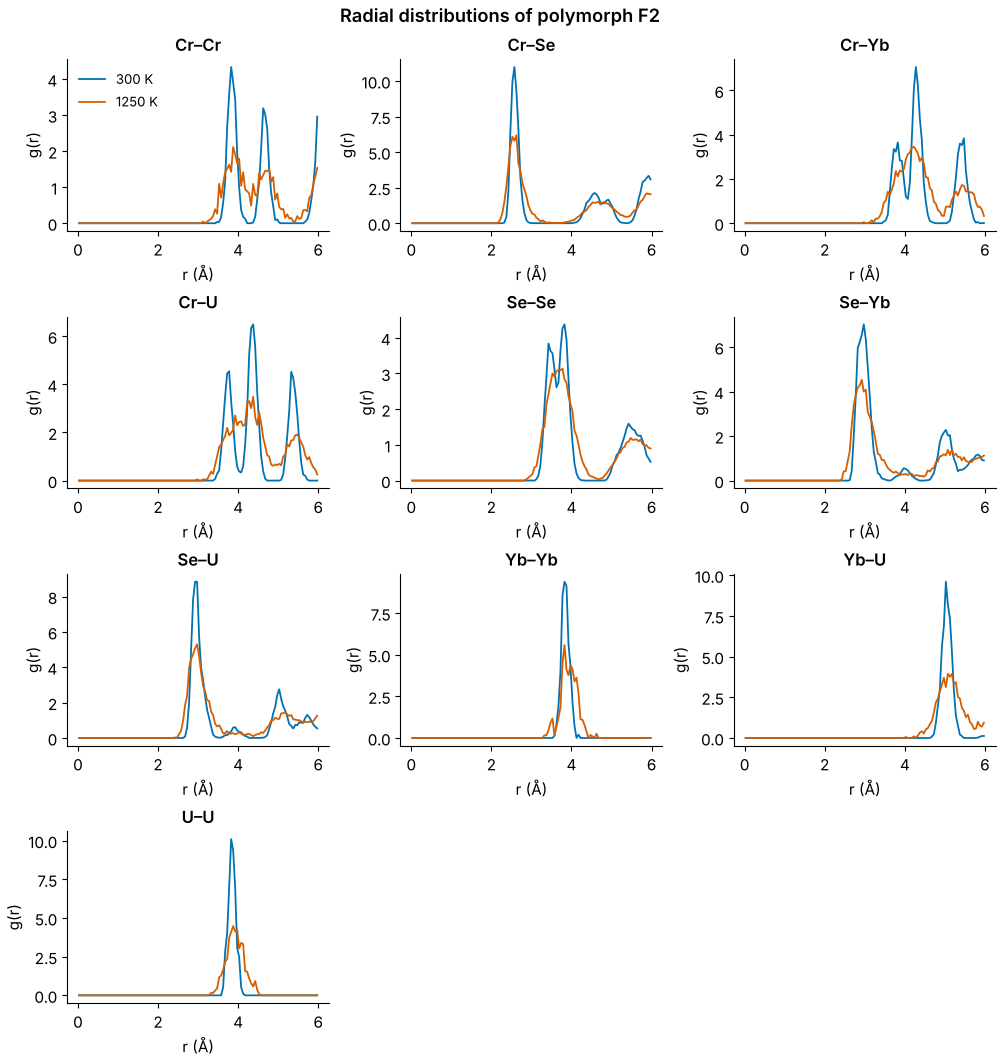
The radial distribution of each pair of elements in polymorph F2, at 300 and 1250 K.

The number of neighbours is the integral of 4πr²ρ g(r) out to the minimum after the first peak, on the finer steps. A peak under 0.8 doesn't count, and a pair is left out unless g(r), smoothed, then falls to under 1 and under 0.6 of the peak within the range gathered.

| T (K) | Pair | Peak (Å) | Height | Minimum (Å) | Of the second round the first | Of the first round the second |
| --- | --- | --- | --- | --- | --- | --- |
| 300 | Cr–Cr | 3.83 | 4.3 | 4.30 | 2.00 | 2.00 |
| 550 | Cr–Cr | 3.83 | 3.2 | 4.30 | 1.99 | 1.99 |
| 775 | Cr–Cr | 3.88 | 2.8 | 4.35 | 2.04 | 2.04 |
| 1000 | Cr–Cr | 3.83 | 2.0 | 4.30 | 1.91 | 1.91 |
| 1250 | Cr–Cr | 3.88 | 2.1 | 4.35 | 1.92 | 1.92 |
| 300 | Cr–Se | 2.58 | 11.0 | 3.30 | 6.00 | 2.00 |
| 550 | Cr–Se | 2.58 | 8.6 | 3.40 | 6.00 | 2.00 |
| 775 | Cr–Se | 2.58 | 7.5 | 3.55 | 6.00 | 2.00 |
| 1000 | Cr–Se | 2.58 | 6.6 | 3.60 | 6.00 | 2.00 |
| 1250 | Cr–Se | 2.62 | 6.2 | 3.60 | 5.99 | 2.00 |
| 550 | Cr–Yb | 4.33 | 4.5 | 4.90 | 3.00 | 5.99 |
| 775 | Cr–Yb | 4.23 | 4.7 | 4.95 | 3.00 | 6.00 |
| 1000 | Cr–Yb | 4.38 | 3.8 | 4.95 | 3.00 | 6.00 |
| 1250 | Cr–Yb | 4.23 | 3.5 | 4.95 | 2.98 | 5.97 |
| 300 | Cr–U | 3.78 | 4.5 | 4.05 | 1.00 | 2.00 |
| 1000 | Cr–U | 4.42 | 3.6 | 4.95 | 2.99 | 5.99 |
| 1250 | Cr–U | 4.38 | 3.5 | 4.95 | 2.97 | 5.95 |
| 300 | Se–Se | 3.83 | 4.4 | 4.50 | 11.33 | 11.33 |
| 550 | Se–Se | 3.78 | 3.6 | 4.60 | 11.33 | 11.33 |
| 775 | Se–Se | 3.73 | 3.6 | 4.60 | 11.33 | 11.33 |
| 1000 | Se–Se | 3.58 | 3.3 | 4.65 | 11.32 | 11.32 |
| 1250 | Se–Se | 3.78 | 3.1 | 4.70 | 11.33 | 11.33 |
| 300 | Se–Yb | 2.98 | 7.0 | 4.50 | 1.50 | 9.00 |
| 550 | Se–Yb | 2.88 | 6.2 | 4.45 | 1.50 | 9.01 |
| 775 | Se–Yb | 2.98 | 5.6 | 4.40 | 1.49 | 8.93 |
| 1000 | Se–Yb | 2.88 | 4.9 | 4.45 | 1.49 | 8.95 |
| 1250 | Se–Yb | 2.93 | 4.5 | 4.45 | 1.50 | 8.98 |
| 300 | Se–U | 2.98 | 8.8 | 4.45 | 1.50 | 9.00 |
| 550 | Se–U | 2.93 | 6.9 | 4.45 | 1.50 | 9.00 |
| 775 | Se–U | 2.98 | 6.1 | 4.50 | 1.50 | 9.01 |
| 1000 | Se–U | 2.93 | 5.6 | 4.45 | 1.49 | 8.97 |
| 1250 | Se–U | 2.98 | 5.3 | 4.40 | 1.48 | 8.90 |
| 300 | Yb–Yb | 3.83 | 9.4 | 4.35 | 2.00 | 2.00 |
| 550 | Yb–Yb | 3.83 | 7.8 | 4.45 | 2.00 | 2.00 |
| 775 | Yb–Yb | 3.83 | 6.8 | 4.55 | 2.00 | 2.00 |
| 1000 | Yb–Yb | 3.88 | 4.9 | 4.65 | 2.00 | 2.00 |
| 1250 | Yb–Yb | 3.83 | 5.6 | 4.80 | 2.00 | 2.00 |
| 300 | Yb–U | 5.03 | 9.6 | 5.60 | 4.00 | 4.00 |
| 550 | Yb–U | 5.08 | 5.6 | 5.75 | 4.00 | 4.00 |
| 775 | Yb–U | 5.12 | 5.2 | 5.75 | 4.01 | 4.01 |
| 1000 | Yb–U | 5.08 | 4.7 | 5.80 | 4.05 | 4.05 |
| 1250 | Yb–U | 5.08 | 3.9 | 5.80 | 4.03 | 4.03 |
| 300 | U–U | 3.83 | 10.1 | 4.30 | 2.00 | 2.00 |
| 550 | U–U | 3.88 | 8.2 | 4.45 | 2.00 | 2.00 |
| 775 | U–U | 3.93 | 7.0 | 4.50 | 2.00 | 2.00 |
| 1000 | U–U | 3.88 | 5.3 | 4.65 | 2.00 | 2.00 |
| 1250 | U–U | 3.88 | 4.5 | 4.70 | 2.00 | 2.00 |

### Vibrational spectra

Each element's spectrum is the power of the Fourier transform of its velocities, in overlapping windows of 4 ps, with the frequencies corrected for the time step. For comparison the 480 harmonic modes of the same box were found at 0 K by finite displacements, up to 7.8 THz, and none is imaginary beyond 0.3i THz. The difference between the two is from expansion and anharmonic motion.

The spectrum of Cr in 1/THz, smoothed by a Gaussian of σ = 0.15 THz, up to 8.9 THz and without the empty rows:

| THz | Harmonic | 300 K | 550 K | 775 K | 1000 K | 1250 K |
| --- | --- | --- | --- | --- | --- | --- |
| 0.12 | 0.006 | 0.000 | 0.000 | 0.000 | 0.000 | 0.000 |
| 0.38 | 0.000 | 0.000 | 0.000 | 0.000 | 0.001 | 0.002 |
| 0.62 | 0.000 | 0.001 | 0.002 | 0.002 | 0.004 | 0.008 |
| 0.88 | 0.003 | 0.005 | 0.009 | 0.007 | 0.012 | 0.018 |
| 1.12 | 0.013 | 0.015 | 0.018 | 0.020 | 0.023 | 0.027 |
| 1.38 | 0.021 | 0.026 | 0.024 | 0.030 | 0.030 | 0.034 |
| 1.62 | 0.023 | 0.028 | 0.029 | 0.031 | 0.037 | 0.044 |
| 1.88 | 0.022 | 0.032 | 0.040 | 0.038 | 0.055 | 0.061 |
| 2.12 | 0.043 | 0.047 | 0.053 | 0.053 | 0.083 | 0.081 |
| 2.38 | 0.051 | 0.064 | 0.062 | 0.079 | 0.106 | 0.103 |
| 2.62 | 0.062 | 0.087 | 0.084 | 0.109 | 0.114 | 0.124 |
| 2.88 | 0.099 | 0.106 | 0.110 | 0.122 | 0.114 | 0.149 |
| 3.12 | 0.138 | 0.127 | 0.123 | 0.133 | 0.132 | 0.175 |
| 3.38 | 0.111 | 0.147 | 0.146 | 0.157 | 0.158 | 0.178 |
| 3.62 | 0.137 | 0.143 | 0.165 | 0.161 | 0.164 | 0.166 |
| 3.88 | 0.124 | 0.129 | 0.156 | 0.133 | 0.146 | 0.159 |
| 4.12 | 0.103 | 0.113 | 0.126 | 0.106 | 0.128 | 0.160 |
| 4.38 | 0.086 | 0.092 | 0.104 | 0.107 | 0.139 | 0.169 |
| 4.62 | 0.070 | 0.078 | 0.102 | 0.127 | 0.175 | 0.193 |
| 4.88 | 0.073 | 0.073 | 0.133 | 0.171 | 0.230 | 0.222 |
| 5.12 | 0.043 | 0.119 | 0.258 | 0.277 | 0.272 | 0.234 |
| 5.38 | 0.030 | 0.312 | 0.418 | 0.366 | 0.252 | 0.211 |
| 5.62 | 0.146 | 0.501 | 0.399 | 0.310 | 0.194 | 0.186 |
| 5.88 | 0.648 | 0.441 | 0.232 | 0.201 | 0.165 | 0.190 |
| 6.12 | 0.764 | 0.238 | 0.122 | 0.170 | 0.186 | 0.206 |
| 6.38 | 0.228 | 0.108 | 0.124 | 0.204 | 0.233 | 0.200 |
| 6.62 | 0.080 | 0.096 | 0.180 | 0.250 | 0.242 | 0.155 |
| 6.88 | 0.089 | 0.159 | 0.229 | 0.222 | 0.168 | 0.103 |
| 7.12 | 0.199 | 0.218 | 0.208 | 0.122 | 0.089 | 0.068 |
| 7.38 | 0.245 | 0.219 | 0.117 | 0.052 | 0.056 | 0.051 |
| 7.62 | 0.248 | 0.138 | 0.045 | 0.031 | 0.044 | 0.043 |
| 7.88 | 0.085 | 0.043 | 0.022 | 0.025 | 0.035 | 0.036 |
| 8.12 | 0.004 | 0.011 | 0.019 | 0.020 | 0.027 | 0.029 |
| 8.38 | 0.000 | 0.008 | 0.017 | 0.018 | 0.021 | 0.024 |
| 8.62 | 0.000 | 0.007 | 0.015 | 0.017 | 0.019 | 0.021 |
| 8.88 | 0.000 | 0.008 | 0.014 | 0.016 | 0.017 | 0.019 |

The spectrum of Se in 1/THz, smoothed by a Gaussian of σ = 0.15 THz, up to 8.9 THz and without the empty rows:

| THz | Harmonic | 300 K | 550 K | 775 K | 1000 K | 1250 K |
| --- | --- | --- | --- | --- | --- | --- |
| 0.12 | 0.010 | 0.000 | 0.000 | 0.000 | 0.000 | 0.001 |
| 0.38 | 0.001 | 0.000 | 0.001 | 0.001 | 0.002 | 0.003 |
| 0.62 | 0.000 | 0.002 | 0.004 | 0.003 | 0.007 | 0.012 |
| 0.88 | 0.005 | 0.010 | 0.016 | 0.013 | 0.021 | 0.030 |
| 1.12 | 0.024 | 0.031 | 0.035 | 0.041 | 0.046 | 0.053 |
| 1.38 | 0.053 | 0.060 | 0.053 | 0.063 | 0.064 | 0.071 |
| 1.62 | 0.070 | 0.068 | 0.065 | 0.064 | 0.068 | 0.082 |
| 1.88 | 0.058 | 0.061 | 0.069 | 0.067 | 0.080 | 0.093 |
| 2.12 | 0.059 | 0.066 | 0.073 | 0.078 | 0.110 | 0.116 |
| 2.38 | 0.058 | 0.077 | 0.089 | 0.110 | 0.155 | 0.159 |
| 2.62 | 0.066 | 0.124 | 0.148 | 0.168 | 0.198 | 0.203 |
| 2.88 | 0.165 | 0.203 | 0.217 | 0.218 | 0.224 | 0.234 |
| 3.12 | 0.252 | 0.280 | 0.260 | 0.260 | 0.258 | 0.272 |
| 3.38 | 0.261 | 0.316 | 0.306 | 0.311 | 0.302 | 0.309 |
| 3.62 | 0.301 | 0.328 | 0.347 | 0.337 | 0.337 | 0.334 |
| 3.88 | 0.326 | 0.346 | 0.357 | 0.338 | 0.346 | 0.343 |
| 4.12 | 0.331 | 0.356 | 0.337 | 0.331 | 0.316 | 0.319 |
| 4.38 | 0.370 | 0.328 | 0.309 | 0.323 | 0.282 | 0.275 |
| 4.62 | 0.388 | 0.281 | 0.282 | 0.306 | 0.254 | 0.227 |
| 4.88 | 0.315 | 0.249 | 0.236 | 0.237 | 0.208 | 0.185 |
| 5.12 | 0.218 | 0.196 | 0.188 | 0.169 | 0.162 | 0.143 |
| 5.38 | 0.149 | 0.151 | 0.165 | 0.136 | 0.121 | 0.100 |
| 5.62 | 0.082 | 0.131 | 0.124 | 0.093 | 0.077 | 0.072 |
| 5.88 | 0.138 | 0.091 | 0.064 | 0.053 | 0.049 | 0.057 |
| 6.12 | 0.121 | 0.045 | 0.030 | 0.036 | 0.043 | 0.053 |
| 6.38 | 0.030 | 0.020 | 0.022 | 0.037 | 0.049 | 0.049 |
| 6.62 | 0.007 | 0.014 | 0.027 | 0.047 | 0.052 | 0.040 |
| 6.88 | 0.008 | 0.022 | 0.039 | 0.046 | 0.040 | 0.029 |
| 7.12 | 0.029 | 0.035 | 0.042 | 0.029 | 0.024 | 0.021 |
| 7.38 | 0.035 | 0.042 | 0.028 | 0.015 | 0.016 | 0.017 |
| 7.62 | 0.043 | 0.030 | 0.013 | 0.010 | 0.013 | 0.014 |
| 7.88 | 0.017 | 0.011 | 0.008 | 0.008 | 0.011 | 0.012 |
| 8.12 | 0.001 | 0.003 | 0.006 | 0.007 | 0.008 | 0.010 |
| 8.38 | 0.000 | 0.002 | 0.005 | 0.005 | 0.007 | 0.008 |
| 8.62 | 0.000 | 0.002 | 0.004 | 0.004 | 0.006 | 0.006 |
| 8.88 | 0.000 | 0.002 | 0.003 | 0.004 | 0.005 | 0.005 |

The spectrum of Yb in 1/THz, smoothed by a Gaussian of σ = 0.15 THz, up to 8.9 THz and without the empty rows:

| THz | Harmonic | 300 K | 550 K | 775 K | 1000 K | 1250 K |
| --- | --- | --- | --- | --- | --- | --- |
| 0.12 | 0.021 | 0.000 | 0.001 | 0.001 | 0.002 | 0.003 |
| 0.38 | 0.001 | 0.001 | 0.003 | 0.004 | 0.007 | 0.013 |
| 0.62 | 0.000 | 0.006 | 0.015 | 0.014 | 0.029 | 0.054 |
| 0.88 | 0.013 | 0.034 | 0.058 | 0.058 | 0.092 | 0.154 |
| 1.12 | 0.079 | 0.156 | 0.167 | 0.215 | 0.268 | 0.345 |
| 1.38 | 0.267 | 0.410 | 0.361 | 0.454 | 0.502 | 0.582 |
| 1.62 | 0.570 | 0.569 | 0.576 | 0.650 | 0.549 | 0.620 |
| 1.88 | 0.649 | 0.548 | 0.619 | 0.619 | 0.453 | 0.441 |
| 2.12 | 0.525 | 0.479 | 0.473 | 0.420 | 0.396 | 0.293 |
| 2.38 | 0.370 | 0.381 | 0.320 | 0.288 | 0.319 | 0.229 |
| 2.62 | 0.259 | 0.270 | 0.223 | 0.221 | 0.228 | 0.187 |
| 2.88 | 0.225 | 0.182 | 0.164 | 0.160 | 0.164 | 0.146 |
| 3.12 | 0.147 | 0.141 | 0.138 | 0.113 | 0.119 | 0.122 |
| 3.38 | 0.113 | 0.125 | 0.126 | 0.098 | 0.113 | 0.120 |
| 3.62 | 0.109 | 0.113 | 0.128 | 0.104 | 0.120 | 0.117 |
| 3.88 | 0.112 | 0.115 | 0.131 | 0.095 | 0.115 | 0.100 |
| 4.12 | 0.131 | 0.109 | 0.110 | 0.083 | 0.105 | 0.087 |
| 4.38 | 0.096 | 0.087 | 0.094 | 0.094 | 0.108 | 0.086 |
| 4.62 | 0.080 | 0.081 | 0.091 | 0.095 | 0.092 | 0.070 |
| 4.88 | 0.085 | 0.070 | 0.066 | 0.066 | 0.057 | 0.050 |
| 5.12 | 0.064 | 0.045 | 0.037 | 0.038 | 0.036 | 0.038 |
| 5.38 | 0.037 | 0.023 | 0.023 | 0.025 | 0.026 | 0.026 |
| 5.62 | 0.008 | 0.013 | 0.016 | 0.018 | 0.018 | 0.018 |
| 5.88 | 0.004 | 0.010 | 0.011 | 0.012 | 0.012 | 0.013 |
| 6.12 | 0.007 | 0.007 | 0.006 | 0.008 | 0.009 | 0.011 |
| 6.38 | 0.003 | 0.004 | 0.005 | 0.006 | 0.007 | 0.009 |
| 6.62 | 0.001 | 0.002 | 0.004 | 0.005 | 0.006 | 0.008 |
| 6.88 | 0.000 | 0.002 | 0.004 | 0.004 | 0.005 | 0.007 |
| 7.12 | 0.000 | 0.002 | 0.004 | 0.004 | 0.005 | 0.006 |
| 7.38 | 0.000 | 0.002 | 0.003 | 0.003 | 0.004 | 0.005 |
| 7.62 | 0.000 | 0.001 | 0.003 | 0.003 | 0.004 | 0.005 |
| 7.88 | 0.000 | 0.001 | 0.002 | 0.002 | 0.003 | 0.004 |
| 8.12 | 0.000 | 0.001 | 0.002 | 0.002 | 0.003 | 0.003 |
| 8.38 | 0.000 | 0.001 | 0.002 | 0.002 | 0.002 | 0.003 |
| 8.62 | 0.000 | 0.001 | 0.002 | 0.002 | 0.002 | 0.003 |
| 8.88 | 0.000 | 0.001 | 0.001 | 0.001 | 0.002 | 0.002 |

The spectrum of U in 1/THz, smoothed by a Gaussian of σ = 0.15 THz, up to 8.9 THz and without the empty rows:

| THz | Harmonic | 300 K | 550 K | 775 K | 1000 K | 1250 K |
| --- | --- | --- | --- | --- | --- | --- |
| 0.12 | 0.029 | 0.000 | 0.001 | 0.001 | 0.002 | 0.003 |
| 0.38 | 0.002 | 0.001 | 0.003 | 0.004 | 0.007 | 0.012 |
| 0.62 | 0.000 | 0.007 | 0.019 | 0.018 | 0.031 | 0.061 |
| 0.88 | 0.023 | 0.049 | 0.090 | 0.098 | 0.137 | 0.183 |
| 1.12 | 0.148 | 0.198 | 0.239 | 0.352 | 0.379 | 0.418 |
| 1.38 | 0.465 | 0.494 | 0.489 | 0.584 | 0.587 | 0.642 |
| 1.62 | 0.716 | 0.676 | 0.686 | 0.590 | 0.600 | 0.635 |
| 1.88 | 0.659 | 0.571 | 0.606 | 0.476 | 0.509 | 0.452 |
| 2.12 | 0.401 | 0.385 | 0.374 | 0.332 | 0.362 | 0.287 |
| 2.38 | 0.246 | 0.300 | 0.229 | 0.222 | 0.211 | 0.194 |
| 2.62 | 0.223 | 0.232 | 0.155 | 0.149 | 0.132 | 0.142 |
| 2.88 | 0.119 | 0.130 | 0.109 | 0.109 | 0.098 | 0.111 |
| 3.12 | 0.092 | 0.095 | 0.102 | 0.113 | 0.103 | 0.104 |
| 3.38 | 0.081 | 0.103 | 0.126 | 0.151 | 0.129 | 0.107 |
| 3.62 | 0.124 | 0.132 | 0.152 | 0.161 | 0.129 | 0.105 |
| 3.88 | 0.153 | 0.137 | 0.129 | 0.129 | 0.110 | 0.103 |
| 4.12 | 0.112 | 0.104 | 0.096 | 0.103 | 0.094 | 0.092 |
| 4.38 | 0.071 | 0.081 | 0.088 | 0.098 | 0.083 | 0.078 |
| 4.62 | 0.081 | 0.077 | 0.087 | 0.098 | 0.079 | 0.067 |
| 4.88 | 0.078 | 0.086 | 0.075 | 0.073 | 0.065 | 0.050 |
| 5.12 | 0.093 | 0.066 | 0.047 | 0.040 | 0.041 | 0.034 |
| 5.38 | 0.037 | 0.027 | 0.027 | 0.023 | 0.024 | 0.024 |
| 5.62 | 0.004 | 0.012 | 0.016 | 0.014 | 0.015 | 0.017 |
| 5.88 | 0.006 | 0.008 | 0.009 | 0.010 | 0.010 | 0.012 |
| 6.12 | 0.006 | 0.005 | 0.006 | 0.008 | 0.008 | 0.009 |
| 6.38 | 0.001 | 0.003 | 0.005 | 0.006 | 0.007 | 0.008 |
| 6.62 | 0.000 | 0.002 | 0.004 | 0.005 | 0.007 | 0.007 |
| 6.88 | 0.000 | 0.002 | 0.004 | 0.004 | 0.006 | 0.006 |
| 7.12 | 0.000 | 0.002 | 0.003 | 0.004 | 0.005 | 0.005 |
| 7.38 | 0.000 | 0.002 | 0.003 | 0.003 | 0.004 | 0.004 |
| 7.62 | 0.000 | 0.001 | 0.002 | 0.003 | 0.003 | 0.004 |
| 7.88 | 0.000 | 0.001 | 0.002 | 0.003 | 0.003 | 0.003 |
| 8.12 | 0.000 | 0.001 | 0.002 | 0.002 | 0.002 | 0.003 |
| 8.38 | 0.000 | 0.001 | 0.002 | 0.002 | 0.002 | 0.002 |
| 8.62 | 0.000 | 0.001 | 0.001 | 0.002 | 0.002 | 0.002 |
| 8.88 | 0.000 | 0.001 | 0.001 | 0.001 | 0.001 | 0.002 |

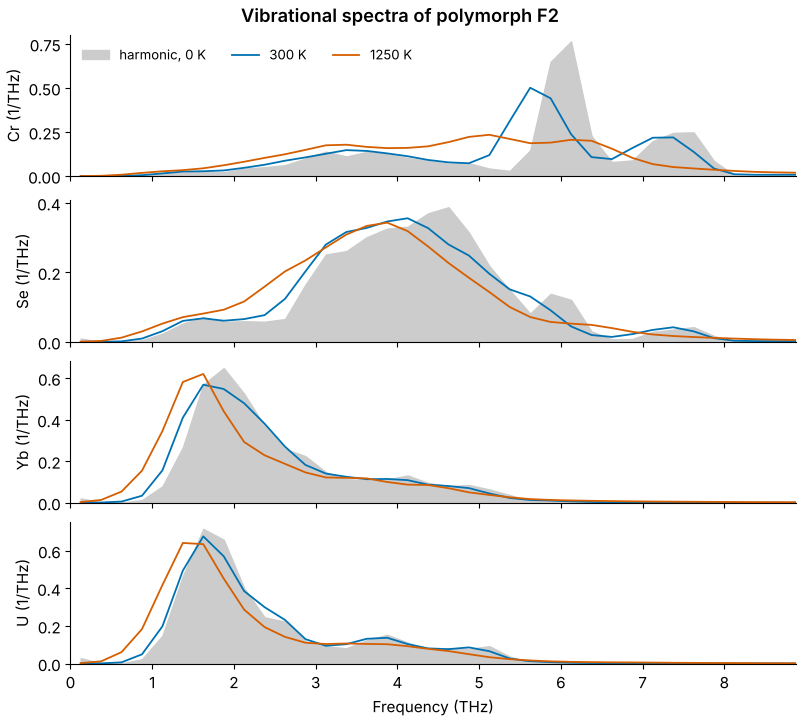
Each element's vibrational spectrum in polymorph F2, from its velocities at 300 and 1250 K, over the harmonic spectrum of the same box at 0 K (grey). Each curve has an area of 1.

Each element's mean frequency is the first moment of its spectrum before smoothing, from 0.2 THz to a quarter above the highest harmonic mode. Broad tails count in it, so it can rise while the peaks fall. The table has it in THz, with the error from the scatter between parts of the run, as a root mean square over the temperatures, and its change from the harmonic one.

| Element | Harmonic | 300 K | 550 K | 775 K | 1000 K | 1250 K |
| --- | --- | --- | --- | --- | --- | --- |
| Cr | 5.54 | 5.31 ± 0.02 (−4.0%) | 5.16 ± 0.02 (−6.7%) | 5.08 ± 0.02 (−8.2%) | 4.95 ± 0.02 (−10.5%) | 4.78 ± 0.02 (−13.6%) |
| Se | 4.18 | 4.06 ± 0.02 (−2.9%) | 4.02 ± 0.02 (−3.9%) | 3.98 ± 0.02 (−4.9%) | 3.90 ± 0.02 (−6.8%) | 3.82 ± 0.02 (−8.6%) |
| Yb | 2.51 | 2.45 ± 0.05 (−2.0%) | 2.47 ± 0.05 (−1.5%) | 2.39 ± 0.05 (−4.6%) | 2.42 ± 0.05 (−3.4%) | 2.31 ± 0.05 (−7.9%) |
| U | 2.38 | 2.40 ± 0.03 (+1.1%) | 2.38 ± 0.03 (−0.1%) | 2.37 ± 0.03 (−0.1%) | 2.29 ± 0.03 (−3.6%) | 2.21 ± 0.03 (−7.0%) |

